# Simulated properties of CsAlSnAs2, polymorph F2

The nominal charges in CsAlSnAs2 are Cs +1, Al +3, Sn +2 and As -3. A structure search gave the polymorphs and their orderings their names. “The learned potential” is the interatomic potential of that search. Our DFT code, like VASP, is a plane-wave DFT code. These logs supplement a report on the compound, whose other calculations supply the inputs that aren't derived here.

F2-5, an ordering of polymorph F2, as relaxed in r²SCAN+rVV10 with no U, in fractional coordinates:
P-1; a 8.181, b 11.050, c 14.164, α 93.5, β 106.1, γ 90.0
Cs 2i 0.560 0.434 0.360
Cs 2i 0.824 0.838 0.907
Cs 2i 0.059 0.426 0.360
Cs 2i 0.323 0.839 0.907
Al 2i 0.164 0.548 0.077
Al 2i 0.547 0.027 0.337
Al 2i 0.663 0.549 0.078
Al 2i 0.892 0.185 0.542
Sn 2i 0.402 0.161 0.548
Sn 2i 0.231 0.754 0.203
Sn 2i 0.051 0.010 0.352
Sn 2i 0.731 0.753 0.204
As 2i 0.309 0.159 0.354
As 2i 0.426 0.426 0.102
As 2i 0.470 0.906 0.178
As 2i 0.318 0.699 0.393
As 2i 0.801 0.160 0.360
As 2i 0.926 0.428 0.103
As 2i 0.966 0.903 0.171
As 2i 0.830 0.703 0.396
Cs has 6 As at 3.49–3.75 Å; Al has 3 As at 2.47–2.50 Å; Sn has 3 As at 2.64–2.70 Å.
By those neighbours, the Cs polyhedra share edges with one another and form sheets; the Al polyhedra share corners and edges with one another and form isolated groups and chains; the Sn polyhedra share corners with one another and form chains. All the bonds between cations and anions together form a three-dimensional network.

F2-1, one ordering of polymorph F2, as relaxed in r²SCAN+rVV10 with no U, in fractional coordinates:
P21/m; a 11.056, b 4.087, c 13.642, α 90.0, β 93.8, γ 90.0
Cs 2e 0.076 0.250 0.639
Cs 2e 0.662 0.250 0.089
Al 2e 0.950 0.750 0.923
Al 2e 0.473 0.250 0.666
Sn 2e 0.342 0.750 0.452
Sn 2e 0.743 0.750 0.798
As 2e 0.346 0.750 0.646
As 2e 0.071 0.250 0.897
As 2e 0.592 0.250 0.824
As 2e 0.800 0.750 0.608
Cs has 6 As at 3.52–3.74 Å; Al has 3 As at 2.46–2.49 Å; Sn has 3 As at 2.64–2.70 Å.
By those neighbours, the Cs polyhedra share edges with one another and form sheets; the Al polyhedra share corners and edges with one another and form chains; the Sn polyhedra share corners with one another and form chains. All the bonds between cations and anions together form a three-dimensional network.

A calculation below may use another cell or other axes, or relax the structure again.

## Charges and bonding of CsAlSnAs2 in polymorph F2

Values are weighted means over 2 orderings of this polymorph, ordering F2-5 (P-1) (52%) and ordering F2-1 (P21/m) (44%), which together stand for 96% of its weight at 300 K. Each one's share includes the orderings that it stands for, which have no DFT of their own.

Bader's analysis divides space at the surfaces across which the electron density has no gradient, so that each nucleus has a basin. The basins were found in the density of all electrons, rebuilt from the projector-augmented waves, with the weights of Yu and Trinkle in critic2. The smooth valence density was then added up in them, since a grid can't resolve the cusps at the nuclei.

### Ordering F2-5 (P-1)

The cell has 40 atoms, and these vectors in Å, which fix the axes x, y and z and all fractional coordinates: a₁ = (8.1810, -0.0009, 0.0492); a₂ = (-0.0016, 11.0500, -0.0079); a₃ = (-3.9977, -0.8435, 13.5616). The density is that of r²SCAN+rVV10 in VASP at 600 eV, on a 2×2×2 mesh of k-points, and is tabulated on a grid of 144×192×240 points.

```
       N       E                     dE             d eps       ncg     rms          rms(c)
DAV:   1    -0.708217171969E+03   -0.70822E+03   -0.13491E+01  6304   0.158E+01    0.707E+00
DAV:   2    -0.708160404706E+03    0.56767E-01   -0.90136E-01  7248   0.703E+00    0.446E+00
DAV:   3    -0.708189963548E+03   -0.29559E-01   -0.53687E-01  7304   0.239E+00    0.142E+00
DAV:   4    -0.708179504824E+03    0.10459E-01   -0.88347E-02  7248   0.172E+00    0.134E+00
DAV:   5    -0.708180805738E+03   -0.13009E-02   -0.98279E-03  8040   0.532E-01    0.812E-01
DAV:   6    -0.708180467611E+03    0.33813E-03   -0.23176E-03  6712   0.281E-01    0.147E-01
DAV:   7    -0.708180430859E+03    0.36752E-04   -0.10224E-03  7312   0.172E-01    0.583E-02
DAV:   8    -0.708180407762E+03    0.23097E-04   -0.34368E-05  3504   0.570E-02    0.385E-02
DAV:   9    -0.708180348412E+03    0.59350E-04   -0.18830E-05  3072   0.648E-02    0.636E-03
DAV:  10    -0.708180352023E+03   -0.36111E-05   -0.29319E-05  3136   0.626E-02
   1 F= -.70818035E+03 E0= -.70818035E+03  d E =-.270373E-19
```

This is critic2's table, with the atoms in order of atomic number. Volumes are in bohr³, each of 0.14818 Å³. The last column has the valence electrons in each basin, and the columns cp, ncp and mult, which label the sites, aren't used. Nor are Pop and Lap, the sums of the whole density and its Laplacian, which the cusps spoil.

```
* Integrated atomic properties
# Integrable properties 1 to 4
# Id   cp   ncp   Name  Z   mult     Volume            Pop             Lap          electrons
  1    1    1      Al   13  --   6.40464058E+01  1.09830353E+01  9.23392362E-02  1.14007879E+00
  2    2    1      Al   13  --   6.40464058E+01  1.09830353E+01  9.23392362E-02  1.14007879E+00
  3    3    2      Al   13  --   6.06837963E+01  1.11777390E+01  6.70732999E-03  1.14181508E+00
  4    4    2      Al   13  --   6.06837963E+01  1.11777390E+01  6.70732999E-03  1.14181508E+00
  5    5    3      Al   13  --   6.40161047E+01  1.09855288E+01  4.04977412E-02  1.13935113E+00
  6    6    3      Al   13  --   6.40161047E+01  1.09855288E+01  4.04977412E-02  1.13935113E+00
  7    7    4      Al   13  --   5.99848672E+01  1.10108117E+01  3.74845635E-02  1.13297887E+00
  8    8    4      Al   13  --   5.99848672E+01  1.10108117E+01  3.74845635E-02  1.13297887E+00
  9    9    5      As   33  --   2.40701920E+02  3.30448916E+01  3.05935262E-02  1.62126767E+01
  10   10   5      As   33  --   2.40701920E+02  3.30448916E+01  3.05935263E-02  1.62126767E+01
  11   11   6      As   33  --   2.87517988E+02  3.37684602E+01 -4.96694073E-01  1.69792944E+01
  12   12   6      As   33  --   2.87517988E+02  3.37684602E+01 -4.96694073E-01  1.69792944E+01
  13   13   7      As   33  --   2.47981942E+02  3.38736346E+01 -1.01721858E-01  1.62233299E+01
  14   14   7      As   33  --   2.47981942E+02  3.38736346E+01 -1.01721858E-01  1.62233299E+01
  15   15   8      As   33  --   2.44293955E+02  3.31334864E+01  2.10068449E-02  1.62297538E+01
  16   16   8      As   33  --   2.44293955E+02  3.31334864E+01  2.10068449E-02  1.62297538E+01
  17   17   9      As   33  --   2.59337161E+02  3.32417069E+01 -4.77503877E-02  1.65824601E+01
  18   18   9      As   33  --   2.59337161E+02  3.32417069E+01 -4.77503878E-02  1.65824601E+01
  19   19   10     As   33  --   2.87539712E+02  3.43850565E+01 -2.20450239E-01  1.69782176E+01
  20   20   10     As   33  --   2.87539712E+02  3.43850565E+01 -2.20450239E-01  1.69782176E+01
  21   21   11     As   33  --   2.32147458E+02  3.32977908E+01  8.89418947E-02  1.58913620E+01
  22   22   11     As   33  --   2.32147458E+02  3.32977908E+01  8.89418947E-02  1.58913620E+01
  23   23   12     As   33  --   2.44495738E+02  3.38415401E+01  2.17710110E-02  1.62271356E+01
  24   24   12     As   33  --   2.44495738E+02  3.38415401E+01  2.17710110E-02  1.62271356E+01
  25   25   13     Sn   50  --   1.89206214E+02  4.86195858E+01  1.72968265E-01  1.37617149E+01
  26   26   13     Sn   50  --   1.89206214E+02  4.86195858E+01  1.72968265E-01  1.37617149E+01
  27   27   14     Sn   50  --   2.13969680E+02  4.81913023E+01  2.24055697E-01  1.37966955E+01
  28   28   14     Sn   50  --   2.13969680E+02  4.81913023E+01  2.24055697E-01  1.37966955E+01
  29   29   15     Sn   50  --   1.90788855E+02  4.84016092E+01  5.27199922E-02  1.37709152E+01
  30   30   15     Sn   50  --   1.90788855E+02  4.84016092E+01  5.27199924E-02  1.37709152E+01
  31   31   16     Sn   50  --   2.14117493E+02  4.84382638E+01  4.68574895E-01  1.37975986E+01
  32   32   16     Sn   50  --   2.14117493E+02  4.84382638E+01  4.68574895E-01  1.37975986E+01
  33   33   17     Cs   55  --   2.59390781E+02  5.24388903E+01  7.22353527E-02  8.24970926E+00
  34   34   17     Cs   55  --   2.59390781E+02  5.24388903E+01  7.22353528E-02  8.24970926E+00
  35   35   18     Cs   55  --   2.61131793E+02  5.36678139E+01 -1.35874580E+00  8.24787255E+00
  36   36   18     Cs   55  --   2.61131793E+02  5.36678139E+01 -1.35874580E+00  8.24787255E+00
  37   37   19     Cs   55  --   2.58815499E+02  5.24270496E+01 -3.48510491E-01  8.25169541E+00
  38   38   19     Cs   55  --   2.58815499E+02  5.24270496E+01 -3.48510491E-01  8.25169541E+00
  39   39   20     Cs   55  --   2.63583436E+02  5.26518782E+01  1.24397650E+00  8.24534390E+00
  40   40   20     Cs   55  --   2.63583436E+02  5.26518782E+01  1.24397650E+00  8.24534390E+00
------------------------------------------------------------------------------------------------
  Sum                            8.28750160E+03  1.43516015E+03 -3.15318882E-11  4.47999998E+02
```

critic2 took 37.0 s, reading the grids included, with 16 threads (AMD EPYC).

The basins hold 448.000 of the cell's 448 valence electrons, and fill 1228.08 of its 1228.08 Å³. An atom's charge is the valence count that the calculation gives it, less the electrons N in its basin. Its radius is that of a sphere of the basin's volume.

| Site | Atoms | Fractional position | Valence | N | Charge (e) | Volume (Å³) | Radius (Å) |
| --- | --- | --- | --- | --- | --- | --- | --- |
| Cs1 | 2 | 0.560 0.434 0.360 | 9 | 8.250 | +0.750 | 38.44 | 2.09 |
| Cs2 | 2 | 0.824 0.838 0.907 | 9 | 8.248 | +0.752 | 38.70 | 2.10 |
| Cs3 | 2 | 0.059 0.426 0.360 | 9 | 8.252 | +0.748 | 38.35 | 2.09 |
| Cs4 | 2 | 0.323 0.839 0.907 | 9 | 8.245 | +0.755 | 39.06 | 2.10 |
| Al1 | 2 | 0.164 0.548 0.077 | 3 | 1.140 | +1.860 | 9.49 | 1.31 |
| Al2 | 2 | 0.547 0.027 0.337 | 3 | 1.142 | +1.858 | 8.99 | 1.29 |
| Al3 | 2 | 0.663 0.548 0.078 | 3 | 1.139 | +1.861 | 9.49 | 1.31 |
| Al4 | 2 | 0.892 0.185 0.542 | 3 | 1.133 | +1.867 | 8.89 | 1.29 |
| Sn1 | 2 | 0.402 0.161 0.548 | 14 | 13.762 | +0.238 | 28.04 | 1.88 |
| Sn2 | 2 | 0.231 0.754 0.203 | 14 | 13.797 | +0.203 | 31.71 | 1.96 |
| Sn3 | 2 | 0.051 0.010 0.352 | 14 | 13.771 | +0.229 | 28.27 | 1.89 |
| Sn4 | 2 | 0.731 0.753 0.204 | 14 | 13.798 | +0.202 | 31.73 | 1.96 |
| As1 | 2 | 0.309 0.159 0.354 | 15 | 16.213 | -1.213 | 35.67 | 2.04 |
| As2 | 2 | 0.426 0.426 0.102 | 15 | 16.979 | -1.979 | 42.61 | 2.17 |
| As3 | 2 | 0.470 0.906 0.178 | 15 | 16.223 | -1.223 | 36.75 | 2.06 |
| As4 | 2 | 0.318 0.699 0.393 | 15 | 16.230 | -1.230 | 36.20 | 2.05 |
| As5 | 2 | 0.801 0.160 0.360 | 15 | 16.582 | -1.582 | 38.43 | 2.09 |
| As6 | 2 | 0.926 0.428 0.103 | 15 | 16.978 | -1.978 | 42.61 | 2.17 |
| As7 | 2 | 0.966 0.903 0.172 | 15 | 15.891 | -0.891 | 34.40 | 2.02 |
| As8 | 2 | 0.830 0.703 0.396 | 15 | 16.227 | -1.227 | 36.23 | 2.05 |

For an error bar the charges were found again in r²SCAN with lighter settings: 500 eV, a 2×1×1 mesh, a grid of 120×160×200 points and no rVV10.

```
* Integrated atomic properties
# Integrable properties 1 to 4
# Id   cp   ncp   Name  Z   mult     Volume            Pop             Lap          electrons
  1    1    1      Al   13  --   6.40967705E+01  1.09222072E+01 -7.64393139E-02  1.14108275E+00
  2    2    1      Al   13  --   6.40967705E+01  1.09222072E+01 -7.64393137E-02  1.14108275E+00
  3    3    2      Al   13  --   6.09851199E+01  1.08524912E+01 -1.27593964E-01  1.14702235E+00
  4    4    2      Al   13  --   6.09851199E+01  1.08524912E+01 -1.27593964E-01  1.14702235E+00
  5    5    3      Al   13  --   6.40684256E+01  1.09106302E+01 -1.44028999E-01  1.14036233E+00
  6    6    3      Al   13  --   6.40684256E+01  1.09106302E+01 -1.44028999E-01  1.14036233E+00
  7    7    4      Al   13  --   6.02122362E+01  1.10336397E+01 -1.25443893E-01  1.13731822E+00
  8    8    4      Al   13  --   6.02122362E+01  1.10336397E+01 -1.25443893E-01  1.13731822E+00
  9    9    5      As   33  --   2.40382207E+02  3.31110198E+01  7.58965893E-01  1.62072194E+01
  10   10   5      As   33  --   2.40382207E+02  3.31110198E+01  7.58965894E-01  1.62072194E+01
  11   11   6      As   33  --   2.87362874E+02  3.39891380E+01 -9.44194170E-02  1.69795760E+01
  12   12   6      As   33  --   2.87362874E+02  3.39891380E+01 -9.44194171E-02  1.69795760E+01
  13   13   7      As   33  --   2.47833465E+02  3.28681063E+01 -7.92206433E-02  1.62211047E+01
  14   14   7      As   33  --   2.47833465E+02  3.28681063E+01 -7.92206432E-02  1.62211047E+01
  15   15   8      As   33  --   2.44059609E+02  3.34681138E+01  9.44799873E-01  1.62258290E+01
  16   16   8      As   33  --   2.44059609E+02  3.34681138E+01  9.44799877E-01  1.62258290E+01
  17   17   9      As   33  --   2.59084232E+02  3.37323097E+01  2.10978002E-03  1.65790126E+01
  18   18   9      As   33  --   2.59084232E+02  3.37323097E+01  2.10977938E-03  1.65790126E+01
  19   19   10     As   33  --   2.87397832E+02  3.35690513E+01 -1.90577973E+00  1.69790377E+01
  20   20   10     As   33  --   2.87397832E+02  3.35690513E+01 -1.90577973E+00  1.69790377E+01
  21   21   11     As   33  --   2.31992537E+02  3.24816994E+01 -1.03539040E-01  1.58884107E+01
  22   22   11     As   33  --   2.31992537E+02  3.24816994E+01 -1.03539040E-01  1.58884107E+01
  23   23   12     As   33  --   2.44271301E+02  3.27146426E+01  1.46924745E+00  1.62234692E+01
  24   24   12     As   33  --   2.44271301E+02  3.27146426E+01  1.46924744E+00  1.62234692E+01
  25   25   13     Sn   50  --   1.89239942E+02  4.79802797E+01  9.12666945E-02  1.37648586E+01
  26   26   13     Sn   50  --   1.89239942E+02  4.79802797E+01  9.12666944E-02  1.37648586E+01
  27   27   14     Sn   50  --   2.13908492E+02  4.77759829E+01 -1.71120840E-01  1.37968572E+01
  28   28   14     Sn   50  --   2.13908492E+02  4.77759829E+01 -1.71120840E-01  1.37968572E+01
  29   29   15     Sn   50  --   1.90841647E+02  4.79782688E+01  4.44242550E-01  1.37744549E+01
  30   30   15     Sn   50  --   1.90841647E+02  4.79782688E+01  4.44242551E-01  1.37744549E+01
  31   31   16     Sn   50  --   2.14020746E+02  4.80973441E+01 -4.38285758E-01  1.37973241E+01
  32   32   16     Sn   50  --   2.14020746E+02  4.80973441E+01 -4.38285759E-01  1.37973241E+01
  33   33   17     Cs   55  --   2.59664479E+02  5.29784132E+01  2.39382605E+01  8.25110592E+00
  34   34   17     Cs   55  --   2.59664479E+02  5.29784132E+01  2.39382605E+01  8.25110592E+00
  35   35   18     Cs   55  --   2.61381824E+02  5.28161205E+01 -3.62961790E-01  8.24756305E+00
  36   36   18     Cs   55  --   2.61381824E+02  5.28161205E+01 -3.62961790E-01  8.24756305E+00
  37   37   19     Cs   55  --   2.59118880E+02  8.88555847E+01 -2.57256838E+01  8.25327004E+00
  38   38   19     Cs   55  --   2.59118880E+02  8.88555847E+01 -2.57256838E+01  8.25327004E+00
  39   39   20     Cs   55  --   2.63828179E+02  5.20874816E+01  1.70562443E+00  8.24512434E+00
  40   40   20     Cs   55  --   2.63828179E+02  5.20874816E+01  1.70562443E+00  8.24512434E+00
------------------------------------------------------------------------------------------------
  Sum                            8.28750160E+03  1.49644505E+03 -7.58237917E-11  4.48000006E+02
```

critic2 took 14.8 s, reading the grids included, with 16 threads (AMD EPYC).

Then they were found with those settings in the hybrid HSE06.

```
       N       E                     dE             d eps       ncg     rms          rms(c)
DAV:   1    -0.200653987127E+03   -0.20065E+03   -0.27131E+01  1568   0.179E+01    0.227E+01
DAV:   2    -0.200801622841E+03   -0.14764E+00   -0.11076E+00  2048   0.577E+00    0.319E+01
DAV:   3    -0.200772211420E+03    0.29411E-01   -0.10459E-01  1760   0.133E+00    0.278E+01
DAV:   4    -0.200751755879E+03    0.20456E-01   -0.18208E-02  1296   0.483E-01    0.220E+01
DAV:   5    -0.200741298964E+03    0.10457E-01   -0.61601E-03  1040   0.434E-01    0.166E+01
DAV:   6    -0.200735724415E+03    0.55745E-02   -0.33011E-03   736   0.522E-01    0.125E+01
DAV:   7    -0.200732650820E+03    0.30736E-02   -0.27667E-03   720   0.566E-01    0.942E+00
DAV:   8    -0.200730967002E+03    0.16838E-02   -0.17434E-03   720   0.584E-01    0.715E+00
DAV:   9    -0.200730163666E+03    0.80334E-03   -0.24070E-03   680   0.603E-01    0.536E+00
DAV:  10    -0.200729819405E+03    0.34426E-03   -0.19319E-03   664   0.542E-01    0.410E+00
DAV:  11    -0.200729684840E+03    0.13456E-03   -0.13672E-03   624   0.539E-01    0.309E+00
DAV:  12    -0.200729670761E+03    0.14080E-04   -0.12627E-03   624   0.471E-01    0.239E+00
DAV:  13    -0.200729713675E+03   -0.42915E-04   -0.10846E-03   624   0.469E-01    0.180E+00
DAV:  14    -0.200729782079E+03   -0.68404E-04   -0.96061E-04   624   0.399E-01
   1 F= -.20072978E+03 E0= -.20072978E+03  d E =-.278835E-25
```

```
* Integrated atomic properties
# Integrable properties 1 to 4
# Id   cp   ncp   Name  Z   mult     Volume            Pop             Lap          electrons
  1    1    1      Al   13  --   6.48256981E+01  1.09456692E+01 -7.42222937E-02  1.16438953E+00
  2    2    1      Al   13  --   6.48270172E+01  1.09456954E+01 -7.42335717E-02  1.16441713E+00
  3    3    2      Al   13  --   6.17900931E+01  1.08769659E+01 -1.20350143E-01  1.17139674E+00
  4    4    2      Al   13  --   6.17888188E+01  1.08769411E+01 -1.20352956E-01  1.17137279E+00
  5    5    3      Al   13  --   6.48052611E+01  1.09341739E+01 -1.48509041E-01  1.16375119E+00
  6    6    3      Al   13  --   6.48067376E+01  1.09342033E+01 -1.48526373E-01  1.16377706E+00
  7    7    4      Al   13  --   6.10067325E+01  1.10580287E+01 -1.02725815E-01  1.16165011E+00
  8    8    4      Al   13  --   6.10069646E+01  1.10580296E+01 -1.02748346E-01  1.16164672E+00
  9    9    5      As   33  --   2.40912392E+02  3.31080937E+01  4.03292667E-01  1.62033696E+01
  10   10   5      As   33  --   2.40913041E+02  3.31081195E+01  4.03401141E-01  1.62033898E+01
  11   11   6      As   33  --   2.87301313E+02  3.39706006E+01  2.35709729E-03  1.69604835E+01
  12   12   6      As   33  --   2.87300924E+02  3.39705937E+01  1.90794085E-03  1.69604789E+01
  13   13   7      As   33  --   2.48547322E+02  3.28665915E+01 -9.87745096E-02  1.62194744E+01
  14   14   7      As   33  --   2.48547820E+02  3.28665851E+01 -9.87837635E-02  1.62194574E+01
  15   15   8      As   33  --   2.44719020E+02  3.34658356E+01  9.36806867E-01  1.62231712E+01
  16   16   8      As   33  --   2.44719115E+02  3.34658374E+01  9.36734452E-01  1.62231576E+01
  17   17   9      As   33  --   2.59178821E+02  3.37210987E+01 -9.42416779E-02  1.65668176E+01
  18   18   9      As   33  --   2.59179061E+02  3.37211082E+01 -9.41994863E-02  1.65668239E+01
  19   19   10     As   33  --   2.87321946E+02  3.35507593E+01 -1.71013851E+00  1.69600822E+01
  20   20   10     As   33  --   2.87321646E+02  3.35507541E+01 -1.70943861E+00  1.69600779E+01
  21   21   11     As   33  --   2.33102308E+02  3.24888125E+01 -1.02786627E-01  1.58950364E+01
  22   22   11     As   33  --   2.33101397E+02  3.24888174E+01 -1.02810645E-01  1.58950250E+01
  23   23   12     As   33  --   2.44961069E+02  3.27127755E+01  1.48009062E+00  1.62211621E+01
  24   24   12     As   33  --   2.44961070E+02  3.27127838E+01  1.48049492E+00  1.62211487E+01
  25   25   13     Sn   50  --   1.88395679E+02  4.79660478E+01  1.10471814E-01  1.37510921E+01
  26   26   13     Sn   50  --   1.88394427E+02  4.79658195E+01  1.10462816E-01  1.37510596E+01
  27   27   14     Sn   50  --   2.12781930E+02  4.77586739E+01 -1.59257159E-01  1.37802749E+01
  28   28   14     Sn   50  --   2.12781937E+02  4.77586933E+01 -1.59178679E-01  1.37802907E+01
  29   29   15     Sn   50  --   1.89945302E+02  4.79630574E+01  4.39901177E-01  1.37599156E+01
  30   30   15     Sn   50  --   1.89944779E+02  4.79632274E+01  4.39997487E-01  1.37599032E+01
  31   31   16     Sn   50  --   2.12885074E+02  4.80799782E+01 -4.11806465E-01  1.37806586E+01
  32   32   16     Sn   50  --   2.12885081E+02  4.80800445E+01 -4.11836584E-01  1.37806625E+01
  33   33   17     Cs   55  --   2.59002521E+02  5.29843320E+01  2.38400418E+01  8.25645161E+00
  34   34   17     Cs   55  --   2.59001809E+02  5.29843414E+01  2.38416420E+01  8.25645261E+00
  35   35   18     Cs   55  --   2.60695456E+02  5.28213992E+01 -4.40628543E-01  8.25238356E+00
  36   36   18     Cs   55  --   2.60695452E+02  5.28213951E+01 -4.40650782E-01  8.25238228E+00
  37   37   19     Cs   55  --   2.58451795E+02  8.88614126E+01 -2.53978019E+01  8.25863205E+00
  38   38   19     Cs   55  --   2.58452710E+02  8.88614248E+01 -2.53992132E+01  8.25864043E+00
  39   39   20     Cs   55  --   2.63121424E+02  5.20926823E+01  1.64775991E+00  8.24982680E+00
  40   40   20     Cs   55  --   2.63120636E+02  5.20926937E+01  1.64785290E+00  8.24982247E+00
------------------------------------------------------------------------------------------------
  Sum                            8.28750160E+03  1.49645410E+03  1.05540021E-11  4.48000006E+02
```

The error bar is the root of the sum of the squares of the two changes in each element's mean. It covers the settings and the choice between these two functionals, and not the choice of how to divide space.

| Element | First run (e) | Lighter settings (e) | HSE06 (e) | ± |
| --- | --- | --- | --- | --- |
| Cs | +0.751 | +0.751 | +0.746 | 0.005 |
| Al | +1.861 | +1.859 | +1.835 | 0.024 |
| Sn | +0.218 | +0.217 | +0.232 | 0.015 |
| As | -1.416 | -1.413 | -1.406 | 0.007 |

Hirshfeld's rule divides space otherwise. It shares the density at each point among the atoms in proportion to their free, neutral densities, and usually gives smaller charges. Here it was applied to the smooth valence density of the first run.

```
* Integrated atomic properties
# Integrable properties 1 to 4
# Id   cp   ncp   Name  Z   mult     Volume            Pop             Lap          electrons
  1    1    1      Al   13  --   1.59387388E+02  1.27218847E+01  1.16897640E+00  2.93637200E+00
  2    2    1      Al   13  --   1.59387388E+02  1.27218847E+01  1.16897640E+00  2.93637200E+00
  3    3    2      Al   13  --   1.52964098E+02  1.29374726E+01  1.31988635E+00  2.96104704E+00
  4    4    2      Al   13  --   1.52964098E+02  1.29374726E+01  1.31988635E+00  2.96104704E+00
  5    5    3      Al   13  --   1.59491305E+02  1.27248879E+01  1.16832312E+00  2.93617006E+00
  6    6    3      Al   13  --   1.59491305E+02  1.27248879E+01  1.16832312E+00  2.93617006E+00
  7    7    4      Al   13  --   1.53077488E+02  1.27811321E+01  1.31591622E+00  2.96253544E+00
  8    8    4      Al   13  --   1.53077488E+02  1.27811321E+01  1.31591622E+00  2.96253544E+00
  9    9    5      As   33  --   1.76981148E+02  3.20597990E+01 -8.82169460E-01  1.51820395E+01
  10   10   5      As   33  --   1.76981148E+02  3.20597990E+01 -8.82169460E-01  1.51820395E+01
  11   11   6      As   33  --   1.82350267E+02  3.20922596E+01 -1.35274018E+00  1.52459430E+01
  12   12   6      As   33  --   1.82350267E+02  3.20922596E+01 -1.35274018E+00  1.52459430E+01
  13   13   7      As   33  --   1.81379177E+02  3.28846403E+01 -9.11964810E-01  1.51907926E+01
  14   14   7      As   33  --   1.81379177E+02  3.28846403E+01 -9.11964810E-01  1.51907926E+01
  15   15   8      As   33  --   1.78705087E+02  3.21434974E+01 -9.08548872E-01  1.51959872E+01
  16   16   8      As   33  --   1.78705087E+02  3.21434974E+01 -9.08548872E-01  1.51959872E+01
  17   17   9      As   33  --   1.77087192E+02  3.19126936E+01 -1.12559740E+00  1.52014274E+01
  18   18   9      As   33  --   1.77087192E+02  3.19126936E+01 -1.12559740E+00  1.52014274E+01
  19   19   10     As   33  --   1.82391237E+02  3.27097756E+01 -1.35793061E+00  1.52457991E+01
  20   20   10     As   33  --   1.82391237E+02  3.27097756E+01 -1.35793061E+00  1.52457991E+01
  21   21   11     As   33  --   1.81565269E+02  3.26192996E+01 -6.82886842E-01  1.51748888E+01
  22   22   11     As   33  --   1.81565269E+02  3.26192996E+01 -6.82886842E-01  1.51748888E+01
  23   23   12     As   33  --   1.78969203E+02  3.28559615E+01 -9.13319791E-01  1.51986828E+01
  24   24   12     As   33  --   1.78969203E+02  3.28559615E+01 -9.13319791E-01  1.51986828E+01
  25   25   13     Sn   50  --   1.96563499E+02  4.87219692E+01 -4.43105011E-03  1.38931608E+01
  26   26   13     Sn   50  --   1.96563499E+02  4.87219692E+01 -4.43105006E-03  1.38931608E+01
  27   27   14     Sn   50  --   2.13943057E+02  4.82481992E+01 -2.05103819E-02  1.38813014E+01
  28   28   14     Sn   50  --   2.13943057E+02  4.82481992E+01 -2.05103818E-02  1.38813014E+01
  29   29   15     Sn   50  --   1.96838003E+02  4.84922316E+01 -4.26791200E-03  1.38908203E+01
  30   30   15     Sn   50  --   1.96838003E+02  4.84922316E+01 -4.26791195E-03  1.38908203E+01
  31   31   16     Sn   50  --   2.13977023E+02  4.84953735E+01 -2.03939611E-02  1.38824448E+01
  32   32   16     Sn   50  --   2.13977023E+02  4.84953735E+01 -2.03939609E-02  1.38824448E+01
  33   33   17     Cs   55  --   3.11923109E+02  5.29375302E+01  8.05581222E-01  8.75679198E+00
  34   34   17     Cs   55  --   3.11923109E+02  5.29375302E+01  8.05581222E-01  8.75679198E+00
  35   35   18     Cs   55  --   3.16049448E+02  5.41646712E+01  7.99428933E-01  8.75280514E+00
  36   36   18     Cs   55  --   3.16049448E+02  5.41646712E+01  7.99428932E-01  8.75280514E+00
  37   37   19     Cs   55  --   3.11332366E+02  5.29255480E+01  8.05508725E-01  8.75881657E+00
  38   38   19     Cs   55  --   3.11332366E+02  5.29255480E+01  8.05508725E-01  8.75881657E+00
  39   39   20     Cs   55  --   3.18775436E+02  5.31512482E+01  8.01140295E-01  8.75217327E+00
  40   40   20     Cs   55  --   3.18775436E+02  5.31512482E+01  8.01140295E-01  8.75217327E+00
------------------------------------------------------------------------------------------------
  Sum                            8.28750160E+03  1.43516015E+03 -2.87613156E-10  4.47999998E+02
```

critic2 took 71.4 s, reading the grids included, with 16 threads (AMD EPYC).

| Element | Valence | Mean N | Hirshfeld charge (e) | Bader charge (e) |
| --- | --- | --- | --- | --- |
| Cs | 9 | 8.755 | +0.245 | +0.751 |
| Al | 3 | 2.949 | +0.051 | +1.861 |
| Sn | 14 | 13.887 | +0.113 | +0.218 |
| As | 15 | 15.204 | -0.204 | -1.416 |

The nominal charges are oxidation states that were assumed with the composition, and not calculated, so they need not be this structure's. Against them the mean Bader charges are Cs +0.75 for +1 (75%), Al +1.86 for +3 (62%), Sn +0.22 for +2 (11%) and As -1.42 for -3 (47%).

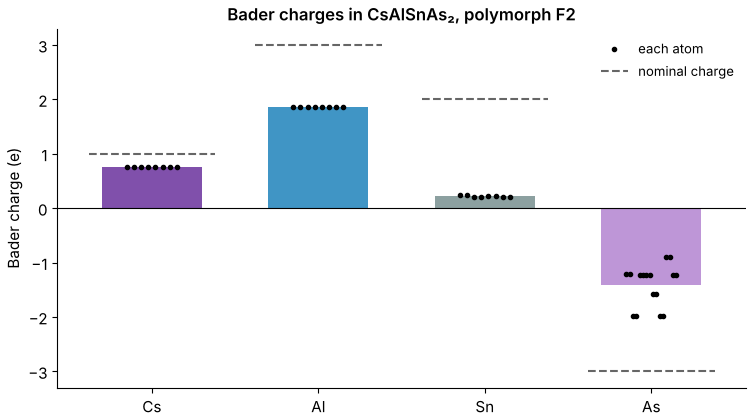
Ordering F2-5 (P-1). The Bader charge of each atom (dots) and each element's mean (bars), with the assumed nominal charges (dashed).

Neighbours are pairs with no third atom in the sphere that they span, and within 1.2 times either atom's nearest distance, with each distance scaled by the two covalent radii. A contact with under a fifth of the density of the densest one between the same elements is left out, as is one whose line dips twice. Along each pair's straight line the density of all electrons was interpolated, and its least value found. That lies close to the bond critical point of an unbent bond. It is low where closed shells touch, and higher where electrons are shared. Its place divides the distance into two radii.

| Pair | Distance (Å) | In the cell | Least density (e/Å³) | First radius (Å) | Second radius (Å) |
| --- | --- | --- | --- | --- | --- |
| Sn1–As1 | 2.641 | 2 | 0.428 | 1.29 | 1.35 |
| Sn3–As7 | 2.652 | 2 | 0.423 | 1.27 | 1.38 |
| Sn3–As5 | 2.657 | 2 | 0.418 | 1.30 | 1.36 |
| Sn1–As4 | 2.665 | 2 | 0.415 | 1.28 | 1.39 |
| Sn3–As1 | 2.670 | 2 | 0.412 | 1.28 | 1.39 |
| Sn1–As8 | 2.680 | 2 | 0.406 | 1.29 | 1.39 |
| Sn4–As3 | 2.683 | 2 | 0.405 | 1.29 | 1.40 |
| Sn2–As7 | 2.684 | 2 | 0.406 | 1.29 | 1.40 |
| Sn4–As7 | 2.685 | 2 | 0.406 | 1.29 | 1.40 |
| Sn2–As3 | 2.686 | 2 | 0.404 | 1.29 | 1.40 |
| Sn2–As4 | 2.700 | 2 | 0.392 | 1.32 | 1.38 |
| Sn4–As8 | 2.701 | 2 | 0.393 | 1.32 | 1.38 |
| Al4–As5 | 2.465 | 2 | 0.369 | 0.89 | 1.58 |
| Al2–As3 | 2.476 | 2 | 0.362 | 0.89 | 1.58 |
| Al2–As5 | 2.477 | 2 | 0.362 | 0.89 | 1.59 |
| Al3–As2 | 2.483 | 2 | 0.352 | 0.89 | 1.59 |
| Al1–As6 | 2.484 | 2 | 0.351 | 0.89 | 1.59 |
| Al4–As4 | 2.485 | 2 | 0.358 | 0.89 | 1.59 |
| Al1–As6 | 2.486 | 2 | 0.347 | 0.89 | 1.59 |
| Al1–As2 | 2.486 | 2 | 0.349 | 0.89 | 1.59 |
| Al3–As6 | 2.486 | 2 | 0.349 | 0.89 | 1.59 |
| Al3–As2 | 2.487 | 2 | 0.347 | 0.90 | 1.59 |
| Al2–As1 | 2.488 | 2 | 0.358 | 0.90 | 1.59 |
| Al4–As8 | 2.495 | 2 | 0.352 | 0.90 | 1.60 |
| Al4–Sn3 | 2.678 | 2 | 0.325 | 0.94 | 1.74 |
| Al2–Sn1 | 2.679 | 2 | 0.324 | 0.94 | 1.74 |
| Al3–Sn4 | 2.757 | 2 | 0.300 | 0.96 | 1.79 |
| Al1–Sn2 | 2.758 | 2 | 0.300 | 0.97 | 1.79 |
| Cs3–As6 | 3.493 | 2 | 0.095 | 1.75 | 1.75 |
| Cs1–As2 | 3.500 | 2 | 0.093 | 1.75 | 1.75 |
| Cs2–As2 | 3.539 | 2 | 0.090 | 1.77 | 1.77 |
| Cs4–As6 | 3.553 | 2 | 0.088 | 1.78 | 1.78 |
| Cs2–As1 | 3.558 | 2 | 0.081 | 1.78 | 1.78 |
| Cs3–As1 | 3.593 | 2 | 0.083 | 1.80 | 1.80 |
| Cs4–As2 | 3.595 | 2 | 0.083 | 1.80 | 1.80 |
| Cs2–As6 | 3.598 | 2 | 0.083 | 1.80 | 1.80 |
| Cs1–As5 | 3.615 | 2 | 0.078 | 1.81 | 1.81 |
| Cs1–As4 | 3.620 | 2 | 0.083 | 1.77 | 1.85 |
| Cs3–As5 | 3.620 | 2 | 0.080 | 1.81 | 1.81 |
| Cs3–As4 | 3.625 | 2 | 0.080 | 1.81 | 1.81 |
| Cs2–As7 | 3.628 | 2 | 0.078 | 1.81 | 1.81 |
| Cs1–As8 | 3.632 | 2 | 0.081 | 1.78 | 1.85 |
| Cs4–As5 | 3.642 | 2 | 0.073 | 1.82 | 1.82 |
| Cs1–As1 | 3.643 | 2 | 0.074 | 1.82 | 1.82 |
| Cs3–As8 | 3.676 | 2 | 0.074 | 1.80 | 1.87 |
| Cs3–As8 | 3.701 | 2 | 0.066 | 1.85 | 1.85 |
| Cs2–As7 | 3.710 | 2 | 0.067 | 1.85 | 1.85 |
| Cs4–As3 | 3.714 | 2 | 0.066 | 1.86 | 1.86 |
| Cs4–As3 | 3.715 | 2 | 0.070 | 1.82 | 1.89 |
| Cs4–As7 | 3.719 | 2 | 0.066 | 1.86 | 1.86 |
| Cs2–As3 | 3.744 | 2 | 0.063 | 1.87 | 1.87 |
| Cs1–As4 | 3.753 | 2 | 0.061 | 1.88 | 1.88 |
| Cs4–Al2 | 4.236 | 2 | 0.036 | 2.03 | 2.20 |
| Cs2–Al2 | 4.264 | 2 | 0.037 | 2.05 | 2.22 |
| Cs3–Al4 | 4.276 | 2 | 0.037 | 2.05 | 2.22 |
| Cs2–Al1 | 4.294 | 2 | 0.038 | 2.06 | 2.23 |
| Cs4–Al3 | 4.300 | 2 | 0.037 | 2.06 | 2.24 |
| Cs1–Al4 | 4.307 | 2 | 0.036 | 2.07 | 2.24 |
| Cs4–Sn3 | 4.484 | 2 | 0.032 | 2.06 | 2.42 |
| Cs2–Cs4 | 4.076 | 2 | 0.029 | 2.04 | 2.04 |
| Cs1–Cs3 | 4.086 | 2 | 0.028 | 2.04 | 2.04 |
| Cs1–Cs3 | 4.097 | 2 | 0.028 | 2.05 | 2.05 |
| Cs2–Cs4 | 4.105 | 2 | 0.027 | 2.05 | 2.05 |
| Cs1–Cs1 | 4.506 | 1 | 0.016 | 2.25 | 2.25 |
| Cs1–Cs3 | 4.507 | 2 | 0.016 | 2.25 | 2.25 |
| Cs3–Cs3 | 4.551 | 1 | 0.015 | 2.28 | 2.28 |

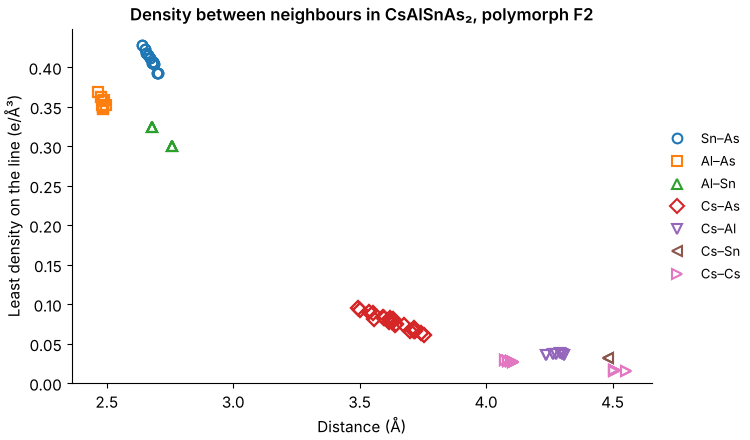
Ordering F2-5 (P-1). The least electron density on the straight line between each pair of neighbours, against their distance.

This is the density in e/Å³ along the densest contact of each pair of elements, against the share of the way from the first atom to the second.

| Share | Sn–As, 2.64 Å | Al–As, 2.46 Å | Al–Sn, 2.68 Å | Cs–As, 3.49 Å | Cs–Al, 4.29 Å | Cs–Sn, 4.48 Å | Cs–Cs, 4.08 Å |
| --- | --- | --- | --- | --- | --- | --- | --- |
| 0.15 | 22.7 | 9.5 | 6.82 | 8.81 | 3.36 | 2.82 | 4.22 |
| 0.20 | 10.3 | 2.65 | 1.73 | 2.44 | 1.29 | 1.14 | 1.51 |
| 0.25 | 3.88 | 0.861 | 0.582 | 1.23 | 0.619 | 0.523 | 0.764 |
| 0.30 | 1.56 | 0.442 | 0.355 | 0.678 | 0.272 | 0.22 | 0.362 |
| 0.35 | 0.784 | 0.37 | 0.325 | 0.357 | 0.117 | 0.0919 | 0.163 |
| 0.40 | 0.526 | 0.382 | 0.335 | 0.189 | 0.0575 | 0.0452 | 0.0737 |
| 0.45 | 0.443 | 0.417 | 0.356 | 0.114 | 0.0393 | 0.0326 | 0.0379 |
| 0.50 | 0.43 | 0.468 | 0.39 | 0.0947 | 0.0388 | 0.0348 | 0.0287 |
| 0.55 | 0.462 | 0.542 | 0.447 | 0.113 | 0.0474 | 0.046 | 0.038 |
| 0.60 | 0.538 | 0.642 | 0.556 | 0.164 | 0.0629 | 0.0665 | 0.0737 |
| 0.65 | 0.657 | 0.802 | 0.805 | 0.257 | 0.0852 | 0.102 | 0.163 |
| 0.70 | 0.9 | 1.14 | 1.5 | 0.417 | 0.114 | 0.165 | 0.362 |
| 0.75 | 1.62 | 2.21 | 3.6 | 0.676 | 0.148 | 0.309 | 0.764 |
| 0.80 | 4.63 | 6.58 | 9.69 | 1.33 | 0.206 | 0.814 | 1.51 |
| 0.85 | 18.4 | 24.4 | 22.1 | 4.87 | 0.616 | 3.54 | 4.22 |

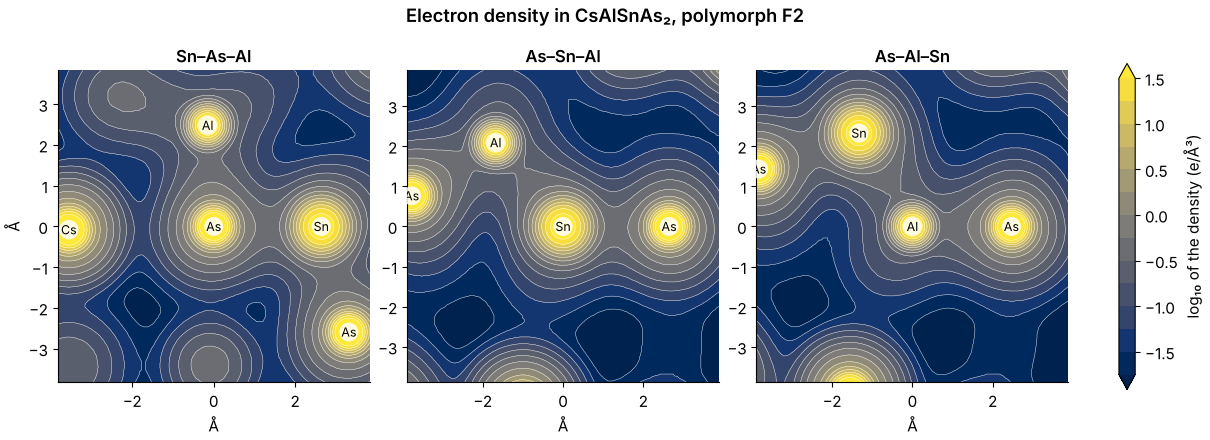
Ordering F2-5 (P-1). The density of all electrons in planes through Sn–As–Al, As–Sn–Al and As–Al–Sn, with contours a quarter of a decade apart. Atoms within 0.35 Å of a plane are labelled.

The electron localisation function, ELF, is near 1 where electrons pair, 0.5 in a uniform gas, and near 0 between closed shells. It was found from the smooth valence orbitals on a grid of 50×70×90 points, so it is only qualitative near a nucleus, and means nothing inside the cores. These are its values along the same lines.

| Share | Sn–As | Al–As | Al–Sn | Cs–As | Cs–Al | Cs–Sn | Cs–Cs |
| --- | --- | --- | --- | --- | --- | --- | --- |
| 0.25 | 0.15 | 0.71 | 0.79 | 0.90 | 0.87 | 0.86 | 0.89 |
| 0.30 | 0.28 | 0.83 | 0.89 | 0.87 | 0.72 | 0.69 | 0.83 |
| 0.35 | 0.34 | 0.89 | 0.92 | 0.74 | 0.32 | 0.26 | 0.66 |
| 0.40 | 0.36 | 0.90 | 0.92 | 0.40 | 0.06 | 0.04 | 0.27 |
| 0.45 | 0.48 | 0.90 | 0.90 | 0.12 | 0.03 | 0.02 | 0.03 |
| 0.50 | 0.64 | 0.88 | 0.84 | 0.08 | 0.03 | 0.04 | 0.01 |
| 0.55 | 0.72 | 0.84 | 0.69 | 0.24 | 0.06 | 0.09 | 0.04 |
| 0.60 | 0.72 | 0.80 | 0.54 | 0.57 | 0.11 | 0.17 | 0.27 |
| 0.65 | 0.72 | 0.78 | 0.46 | 0.74 | 0.17 | 0.26 | 0.66 |
| 0.70 | 0.69 | 0.73 | 0.36 | 0.76 | 0.25 | 0.29 | 0.83 |
| 0.75 | 0.61 | 0.63 | 0.21 | 0.77 | 0.30 | 0.27 | 0.89 |

| Pair | Mean ELF where the density is least |
| --- | --- |
| Sn–As | 0.60 |
| Al–As | 0.87 |
| Al–Sn | 0.92 |
| Cs–As | 0.07 |
| Cs–Al | 0.03 |
| Cs–Sn | 0.02 |
| Cs–Cs | 0.01 |

Only the outer shell of Al counts in this ELF, which raises it beside that element even where a bond is ionic. A high value there doesn't show covalent bonding.

Its maxima above 0.6 that lie over 0.45 Å from every nucleus mark bonding pairs, lone pairs, or the closed outer shell of an anion or a cation. One this close to a heavy atom can lie inside its core. In a void with almost no density the function is unreliable. Those over 0.5 Å beyond the nearest atom's covalent radius aren't listed. This is the highest beside each site.

| Nearest site | ELF | Fractional position | Distance (Å) | Next nearest | Its distance (Å) |
| --- | --- | --- | --- | --- | --- |
| Al3 | 0.93 | 0.320 0.371 0.878 | 1.04 | Sn4 | 1.72 |
| Al1 | 0.93 | 0.180 0.629 0.122 | 1.05 | Sn2 | 1.71 |
| Al4 | 0.93 | 0.900 0.100 0.567 | 1.02 | Sn3 | 1.70 |
| Al2 | 0.93 | 0.440 0.043 0.611 | 1.08 | Sn1 | 1.61 |
| Cs1 | 0.91 | 0.540 0.500 0.322 | 0.92 | As2 | 3.05 |
| Cs4 | 0.91 | 0.660 0.214 0.044 | 0.91 | As6 | 3.12 |
| Cs2 | 0.91 | 0.160 0.214 0.044 | 0.91 | As2 | 3.10 |
| Cs3 | 0.91 | 0.060 0.486 0.322 | 0.88 | As6 | 3.02 |
| As5 | 0.87 | 0.220 0.743 0.689 | 1.30 | Cs1 | 2.84 |
| As1 | 0.87 | 0.720 0.743 0.689 | 1.26 | Cs3 | 2.78 |
| As4 | 0.87 | 0.660 0.414 0.589 | 1.30 | Cs1 | 2.67 |
| As8 | 0.87 | 0.820 0.586 0.400 | 1.31 | Cs1 | 2.63 |
| As3 | 0.87 | 0.580 0.057 0.911 | 1.30 | Cs4 | 2.66 |
| As7 | 0.86 | 0.920 0.957 0.089 | 1.30 | Cs2 | 2.73 |
| As6 | 0.86 | 0.960 0.329 0.156 | 1.34 | Cs2 | 2.82 |
| As2 | 0.86 | 0.460 0.329 0.156 | 1.33 | Cs4 | 2.84 |

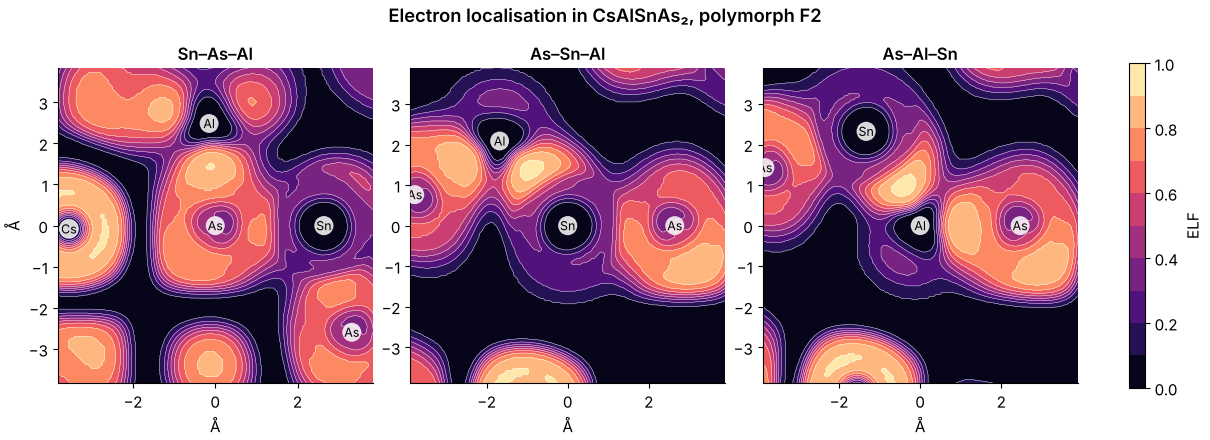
Ordering F2-5 (P-1). The electron localisation function of the valence electrons in planes through Sn–As–Al, As–Sn–Al and As–Al–Sn. Atoms within 0.35 Å of a plane are labelled, and values inside their cores mean nothing. Any specks or ragged edges where the density is low are numerical noise.

VASP averages an electron's electrostatic energy in the smooth density over a small sphere round each nucleus. Between atoms of one element, a lower energy tends to bind the core electrons more tightly. It isn't a core level, which also feels exchange and correlation, and the true shape of the atom's own shells inside its sphere. So calculated core levels can split by more or less. These are VASP's values in eV, with the atoms in order of atomic number.

```
 average (electrostatic) potential at core
       1 -80.2092       2 -80.2092       3 -80.1271       4 -80.1271       5 -80.2093
       6 -80.2093       7 -80.1163       8 -80.1163       9 -37.9287      10 -37.9287
      11 -37.3377      12 -37.3377      13 -37.8656      14 -37.8656      15 -37.8332
      16 -37.8332      17 -37.7155      18 -37.7155      19 -37.3351      20 -37.3351
      21 -38.0591      22 -38.0591      23 -37.8199      24 -37.8199      25 -82.9409
      26 -82.9409      27 -82.9733      28 -82.9733      29 -82.9499      30 -82.9499
      31 -82.9651      32 -82.9651      33 -75.9543      34 -75.9543      35 -75.9974
      36 -75.9974      37 -75.9319      38 -75.9319      39 -75.9692      40 -75.9692
```

| Site | Energy at the core (eV) | Below the element's mean (eV) | Madelung potential of the Bader charges (V) | Of the nominal charges (V) |
| --- | --- | --- | --- | --- |
| Cs1 | -75.954 | -0.01 | -6.30 | -12.02 |
| Cs2 | -75.997 | +0.03 | -5.82 | -11.39 |
| Cs3 | -75.932 | -0.03 | -6.33 | -12.16 |
| Cs4 | -75.969 | +0.01 | -5.95 | -10.95 |
| Al1 | -80.209 | +0.04 | -13.85 | -17.92 |
| Al2 | -80.127 | -0.04 | -14.47 | -23.16 |
| Al3 | -80.209 | +0.04 | -13.86 | -17.82 |
| Al4 | -80.116 | -0.05 | -14.21 | -22.27 |
| Sn1 | -82.941 | -0.02 | -2.28 | -13.06 |
| Sn2 | -82.973 | +0.02 | -2.29 | -13.79 |
| Sn3 | -82.950 | -0.01 | -2.57 | -14.01 |
| Sn4 | -82.965 | +0.01 | -2.34 | -13.75 |
| As1 | -37.929 | +0.19 | +9.08 | +22.76 |
| As2 | -37.338 | -0.40 | +18.65 | +30.55 |
| As3 | -37.866 | +0.13 | +9.33 | +23.65 |
| As4 | -37.833 | +0.10 | +9.63 | +24.24 |
| As5 | -37.715 | -0.02 | +13.63 | +25.17 |
| As6 | -37.335 | -0.40 | +18.59 | +30.43 |
| As7 | -38.059 | +0.32 | +5.42 | +21.62 |
| As8 | -37.820 | +0.08 | +9.37 | +24.13 |

The Madelung potentials are Ewald sums over point charges at the other nuclei. A higher one binds electrons more tightly, but it leaves out the atom's own charge and the shapes of its neighbours, so it need not follow small shifts. Their energy, E = ½ Σ qV, is -6.78 eV per atom with the Bader charges and -25.17 with the nominal ones.

### Ordering F2-1 (P21/m)

The cell has 20 atoms, and these vectors in Å, which fix the axes x, y and z and all fractional coordinates: a₁ = (0.0000, -4.0870, 0.0000); a₂ = (-11.0564, 0.0000, 0.0186); a₃ = (0.8766, 0.0000, -13.6140). The density is that of r²SCAN+rVV10 in VASP at 600 eV, on a 6×2×2 mesh of k-points, and is tabulated on a grid of 72×192×240 points.

```
       N       E                     dE             d eps       ncg     rms          rms(c)
DAV:   1    -0.354290233617E+03   -0.35429E+03   -0.74506E+00  6552   0.173E+01    0.538E+00
DAV:   2    -0.354262907098E+03    0.27327E-01   -0.38005E-01  7656   0.730E+00    0.337E+00
DAV:   3    -0.354274384933E+03   -0.11478E-01   -0.19782E-01  7128   0.272E+00    0.726E-01
DAV:   4    -0.354272604695E+03    0.17802E-02   -0.38030E-02  7456   0.185E+00    0.628E-01
DAV:   5    -0.354273101390E+03   -0.49669E-03   -0.57856E-03  8304   0.665E-01    0.361E-01
DAV:   6    -0.354273024914E+03    0.76476E-04   -0.14035E-03  7280   0.462E-01    0.111E-01
DAV:   7    -0.354272969144E+03    0.55770E-04   -0.23720E-04  7152   0.168E-01    0.311E-02
DAV:   8    -0.354272979679E+03   -0.10535E-04   -0.21415E-05  3928   0.848E-02    0.170E-02
DAV:   9    -0.354272973186E+03    0.64935E-05   -0.61574E-05  4328   0.547E-02    0.191E-02
DAV:  10    -0.354272980015E+03   -0.68290E-05   -0.39325E-06  2944   0.649E-02    0.643E-03
DAV:  11    -0.354272980367E+03   -0.35285E-06   -0.63932E-06  3184   0.293E-02
   1 F= -.35427298E+03 E0= -.35427298E+03  d E =-.206471E-22
```

This is critic2's table, with the atoms in order of atomic number. Volumes are in bohr³, each of 0.14818 Å³. The last column has the valence electrons in each basin, and the columns cp, ncp and mult, which label the sites, aren't used. Nor are Pop and Lap, the sums of the whole density and its Laplacian, which the cusps spoil.

```
* Integrated atomic properties
# Integrable properties 1 to 4
# Id   cp   ncp   Name  Z   mult     Volume            Pop             Lap          electrons
  1    1    1      Al   13  --   6.42987864E+01  1.10530815E+01  1.79424566E-01  1.14089594E+00
  2    2    1      Al   13  --   6.42987864E+01  1.10530815E+01  1.79424566E-01  1.14089594E+00
  3    3    2      Al   13  --   5.99451527E+01  1.13087187E+01 -9.49497163E-02  1.13418637E+00
  4    4    2      Al   13  --   5.99451527E+01  1.13087187E+01 -9.49497163E-02  1.13418637E+00
  5    5    3      As   33  --   2.58306097E+02  3.43018161E+01  3.80908887E-01  1.65586742E+01
  6    6    3      As   33  --   2.58306097E+02  3.43018161E+01  3.80908887E-01  1.65586742E+01
  7    7    4      As   33  --   2.88964753E+02  3.46867159E+01 -5.48242030E-01  1.69804126E+01
  8    8    4      As   33  --   2.88964753E+02  3.46867159E+01 -5.48242030E-01  1.69804126E+01
  9    9    5      As   33  --   2.45102306E+02  3.51288496E+01 -2.63239400E-02  1.62292278E+01
  10   10   5      As   33  --   2.45102306E+02  3.51288496E+01 -2.63239400E-02  1.62292278E+01
  11   11   6      As   33  --   2.31846100E+02  3.54249973E+01  1.00549748E-01  1.58931315E+01
  12   12   6      As   33  --   2.31846100E+02  3.54249973E+01  1.00549748E-01  1.58931315E+01
  13   13   7      Sn   50  --   1.90260961E+02  4.81680309E+01 -2.11497438E-01  1.37728298E+01
  14   14   7      Sn   50  --   1.90260961E+02  4.81680309E+01 -2.11497438E-01  1.37728298E+01
  15   15   8      Sn   50  --   2.13675136E+02  4.81895690E+01  1.64992855E-02  1.37955433E+01
  16   16   8      Sn   50  --   2.13675136E+02  4.81895690E+01  1.64992855E-02  1.37955433E+01
  17   17   9      Cs   55  --   2.61130087E+02  5.25395673E+01  1.17753607E-01  8.24874169E+00
  18   18   9      Cs   55  --   2.61130087E+02  5.25395673E+01  1.17753607E-01  8.24874169E+00
  19   19   10     Cs   55  --   2.61988015E+02  5.29345673E+01  8.58770293E-02  8.24635563E+00
  20   20   10     Cs   55  --   2.61988015E+02  5.29345673E+01  8.58770293E-02  8.24635563E+00
------------------------------------------------------------------------------------------------
  Sum                            4.15103479E+03  7.27471827E+02  4.49640325E-12  2.23999998E+02
```

critic2 took 11.4 s, reading the grids included, with 16 threads (AMD EPYC).

The basins hold 224.000 of the cell's 224 valence electrons, and fill 615.12 of its 615.12 Å³. An atom's charge is the valence count that the calculation gives it, less the electrons N in its basin. Its radius is that of a sphere of the basin's volume.

| Site | Atoms | Fractional position | Valence | N | Charge (e) | Volume (Å³) | Radius (Å) |
| --- | --- | --- | --- | --- | --- | --- | --- |
| Cs1 | 2 | 0.250 0.924 0.361 | 9 | 8.249 | +0.751 | 38.70 | 2.10 |
| Cs2 | 2 | 0.250 0.338 0.911 | 9 | 8.246 | +0.754 | 38.82 | 2.10 |
| Al1 | 2 | 0.750 0.050 0.077 | 3 | 1.141 | +1.859 | 9.53 | 1.32 |
| Al2 | 2 | 0.250 0.527 0.334 | 3 | 1.134 | +1.866 | 8.88 | 1.28 |
| Sn1 | 2 | 0.750 0.658 0.548 | 14 | 13.773 | +0.227 | 28.19 | 1.89 |
| Sn2 | 2 | 0.750 0.257 0.202 | 14 | 13.796 | +0.204 | 31.66 | 1.96 |
| As1 | 2 | 0.750 0.654 0.354 | 15 | 16.559 | -1.559 | 38.28 | 2.09 |
| As2 | 2 | 0.250 0.929 0.103 | 15 | 16.980 | -1.980 | 42.82 | 2.17 |
| As3 | 2 | 0.250 0.408 0.176 | 15 | 16.229 | -1.229 | 36.32 | 2.05 |
| As4 | 2 | 0.750 0.200 0.392 | 15 | 15.893 | -0.893 | 34.36 | 2.02 |

For an error bar the charges were found again in r²SCAN with lighter settings: 500 eV, a 3×1×1 mesh, a grid of 60×160×192 points and no rVV10.

```
* Integrated atomic properties
# Integrable properties 1 to 4
# Id   cp   ncp   Name  Z   mult     Volume            Pop             Lap          electrons
  1    1    1      Al   13  --   6.43671264E+01  1.15404707E+01  1.39713651E-02  1.13879262E+00
  2    2    1      Al   13  --   6.43671264E+01  1.15404707E+01  1.39713654E-02  1.13879262E+00
  3    3    2      Al   13  --   6.02939188E+01  1.12959505E+01 -8.29894810E-02  1.13917539E+00
  4    4    2      Al   13  --   6.02939188E+01  1.12959505E+01 -8.29894809E-02  1.13917539E+00
  5    5    3      As   33  --   2.58292549E+02  3.50435038E+01 -1.68832277E+00  1.65579380E+01
  6    6    3      As   33  --   2.58292549E+02  3.50435038E+01 -1.68832276E+00  1.65579380E+01
  7    7    4      As   33  --   2.88820167E+02  3.53117548E+01 -2.05437861E+00  1.69862291E+01
  8    8    4      As   33  --   2.88820167E+02  3.53117548E+01 -2.05437862E+00  1.69862291E+01
  9    9    5      As   33  --   2.44718848E+02  3.55521006E+01 -3.26723981E+00  1.62290714E+01
  10   10   5      As   33  --   2.44718848E+02  3.55521006E+01 -3.26723981E+00  1.62290714E+01
  11   11   6      As   33  --   2.31816371E+02  3.88662293E+01 -3.46310392E-01  1.58933161E+01
  12   12   6      As   33  --   2.31816371E+02  3.88662293E+01 -3.46310392E-01  1.58933161E+01
  13   13   7      Sn   50  --   1.89504403E+02  4.92550745E+01  3.55199777E-01  1.37654814E+01
  14   14   7      Sn   50  --   1.89504403E+02  4.92550745E+01  3.55199777E-01  1.37654814E+01
  15   15   8      Sn   50  --   2.12820519E+02  5.43130430E+01  8.82483627E-01  1.37815769E+01
  16   16   8      Sn   50  --   2.12820519E+02  5.43130430E+01  8.82483625E-01  1.37815769E+01
  17   17   9      Cs   55  --   2.61896059E+02  5.42180244E+01 -7.07155617E-01  8.25377814E+00
  18   18   9      Cs   55  --   2.61896059E+02  5.42180244E+01 -7.07155617E-01  8.25377814E+00
  19   19   10     Cs   55  --   2.62987433E+02  9.03485020E+01  6.89474191E+00  8.25464071E+00
  20   20   10     Cs   55  --   2.62987433E+02  9.03485020E+01  6.89474192E+00  8.25464071E+00
------------------------------------------------------------------------------------------------
  Sum                            4.15103479E+03  8.31489307E+02 -6.29896135E-12  2.24000000E+02
```

critic2 took 6.0 s, reading the grids included, with 16 threads (AMD EPYC).

Then they were found with those settings in the hybrid HSE06.

```
       N       E                     dE             d eps       ncg     rms          rms(c)
DAV:   1    -0.100291516078E+03   -0.10029E+03   -0.13384E+01   776   0.173E+01    0.158E+01
DAV:   2    -0.100381447205E+03   -0.89931E-01   -0.70772E-01  1048   0.719E+00    0.226E+01
DAV:   3    -0.100367588924E+03    0.13858E-01   -0.56159E-02   952   0.136E+00    0.195E+01
DAV:   4    -0.100356964464E+03    0.10624E-01   -0.96195E-03   720   0.514E-01    0.154E+01
DAV:   5    -0.100351652052E+03    0.53124E-02   -0.35151E-03   576   0.368E-01    0.117E+01
DAV:   6    -0.100348792352E+03    0.28597E-02   -0.62262E-04   368   0.452E-01    0.880E+00
DAV:   7    -0.100347145978E+03    0.16464E-02   -0.82574E-04   368   0.523E-01    0.661E+00
DAV:   8    -0.100346309027E+03    0.83695E-03   -0.14561E-03   424   0.589E-01    0.502E+00
DAV:   9    -0.100345905447E+03    0.40358E-03   -0.10188E-03   384   0.541E-01    0.378E+00
DAV:  10    -0.100345732202E+03    0.17324E-03   -0.99333E-04   408   0.527E-01    0.289E+00
DAV:  11    -0.100345664786E+03    0.67417E-04   -0.68505E-04   368   0.494E-01    0.219E+00
DAV:  12    -0.100345655333E+03    0.94523E-05   -0.62398E-04   344   0.456E-01    0.169E+00
DAV:  13    -0.100345676855E+03   -0.21522E-04   -0.54010E-04   344   0.431E-01    0.128E+00
DAV:  14    -0.100345709997E+03   -0.33142E-04   -0.47586E-04   344   0.385E-01
   1 F= -.10034571E+03 E0= -.10034571E+03  d E =-.942915E-19
```

```
* Integrated atomic properties
# Integrable properties 1 to 4
# Id   cp   ncp   Name  Z   mult     Volume            Pop             Lap          electrons
  1    1    1      Al   13  --   6.50924883E+01  1.15640585E+01  2.82828199E-02  1.16224285E+00
  2    2    1      Al   13  --   6.50919230E+01  1.15640501E+01  2.83358564E-02  1.16223546E+00
  3    3    2      Al   13  --   6.11537071E+01  1.13214218E+01 -7.22859980E-02  1.16465201E+00
  4    4    2      Al   13  --   6.11535860E+01  1.13214178E+01 -7.22885453E-02  1.16464802E+00
  5    5    3      As   33  --   2.58364134E+02  3.50317132E+01 -1.59096020E+00  1.65451928E+01
  6    6    3      As   33  --   2.58363929E+02  3.50317241E+01 -1.59080262E+00  1.65451944E+01
  7    7    4      As   33  --   2.88768858E+02  3.52929899E+01 -2.24263548E+00  1.69670450E+01
  8    8    4      As   33  --   2.88769067E+02  3.52930044E+01 -2.24260416E+00  1.69670497E+01
  9    9    5      As   33  --   2.45421015E+02  3.55503459E+01 -3.02396841E+00  1.62267060E+01
  10   10   5      As   33  --   2.45421321E+02  3.55503658E+01 -3.02394645E+00  1.62267178E+01
  11   11   6      As   33  --   2.32881990E+02  3.88731371E+01 -1.93380509E-01  1.58992738E+01
  12   12   6      As   33  --   2.32882160E+02  3.88731482E+01 -1.93347931E-01  1.58992818E+01
  13   13   7      Sn   50  --   1.88619728E+02  4.92400308E+01  3.94295013E-01  1.37510902E+01
  14   14   7      Sn   50  --   1.88619996E+02  4.92399982E+01  3.94270848E-01  1.37510974E+01
  15   15   8      Sn   50  --   2.11667218E+02  5.42956781E+01  7.52328965E-01  1.37647854E+01
  16   16   8      Sn   50  --   2.11667259E+02  5.42956737E+01  7.52303864E-01  1.37647798E+01
  17   17   9      Cs   55  --   2.61223028E+02  5.42240679E+01 -6.97263397E-01  8.25930710E+00
  18   18   9      Cs   55  --   2.61223727E+02  5.42240482E+01 -6.97269348E-01  8.25930562E+00
  19   19   10     Cs   55  --   2.62324657E+02  9.03538885E+01  6.64540997E+00  8.25969599E+00
  20   20   10     Cs   55  --   2.62324995E+02  9.03538780E+01  6.64552571E+00  8.25969853E+00
------------------------------------------------------------------------------------------------
  Sum                            4.15103479E+03  8.31494640E+02 -4.54232207E-11  2.24000000E+02
```

The error bar is the root of the sum of the squares of the two changes in each element's mean. It covers the settings and the choice between these two functionals, and not the choice of how to divide space.

| Element | First run (e) | Lighter settings (e) | HSE06 (e) | ± |
| --- | --- | --- | --- | --- |
| Cs | +0.752 | +0.746 | +0.740 | 0.009 |
| Al | +1.862 | +1.861 | +1.837 | 0.024 |
| Sn | +0.216 | +0.226 | +0.242 | 0.019 |
| As | -1.415 | -1.417 | -1.410 | 0.007 |

Hirshfeld's rule divides space otherwise. It shares the density at each point among the atoms in proportion to their free, neutral densities, and usually gives smaller charges. Here it was applied to the smooth valence density of the first run.

```
* Integrated atomic properties
# Integrable properties 1 to 4
# Id   cp   ncp   Name  Z   mult     Volume            Pop             Lap          electrons
  1    1    1      Al   13  --   1.59642113E+02  1.27929455E+01  1.17146419E+00  2.93836491E+00
  2    2    1      Al   13  --   1.59642113E+02  1.27929455E+01  1.17146419E+00  2.93836491E+00
  3    3    2      Al   13  --   1.52279916E+02  1.30748258E+01  1.33020665E+00  2.96052685E+00
  4    4    2      Al   13  --   1.52279916E+02  1.30748258E+01  1.33020665E+00  2.96052685E+00
  5    5    3      As   33  --   1.76945700E+02  3.29956973E+01 -1.12340344E+00  1.52011874E+01
  6    6    3      As   33  --   1.76945700E+02  3.29956973E+01 -1.12340344E+00  1.52011874E+01
  7    7    4      As   33  --   1.83040280E+02  3.30083118E+01 -1.36123513E+00  1.52448460E+01
  8    8    4      As   33  --   1.83040280E+02  3.30083118E+01 -1.36123513E+00  1.52448460E+01
  9    9    5      As   33  --   1.79514280E+02  3.41311377E+01 -9.24071894E-01  1.51864252E+01
  10   10   5      As   33  --   1.79514280E+02  3.41311377E+01 -9.24071894E-01  1.51864252E+01
  11   11   6      As   33  --   1.81383928E+02  3.47474797E+01 -6.97952763E-01  1.51786058E+01
  12   12   6      As   33  --   1.81383928E+02  3.47474797E+01 -6.97952764E-01  1.51786058E+01
  13   13   7      Sn   50  --   1.97099740E+02  4.82649273E+01  7.01567998E-03  1.38985313E+01
  14   14   7      Sn   50  --   1.97099740E+02  4.82649273E+01  7.01567995E-03  1.38985313E+01
  15   15   8      Sn   50  --   2.13849754E+02  4.82486317E+01 -1.31200932E-02  1.38826909E+01
  16   16   8      Sn   50  --   2.13849754E+02  4.82486317E+01 -1.31200932E-02  1.38826909E+01
  17   17   9      Cs   55  --   3.15900201E+02  5.30427019E+01  8.28654677E-01  8.76094551E+00
  18   18   9      Cs   55  --   3.15900201E+02  5.30427019E+01  8.28654677E-01  8.76094551E+00
  19   19   10     Cs   55  --   3.15861483E+02  5.34292551E+01  7.82442124E-01  8.74787499E+00
  20   20   10     Cs   55  --   3.15861483E+02  5.34292551E+01  7.82442124E-01  8.74787499E+00
------------------------------------------------------------------------------------------------
  Sum                            4.15103479E+03  7.27471827E+02 -4.09110301E-10  2.23999998E+02
```

critic2 took 34.6 s, reading the grids included, with 16 threads (AMD EPYC).

| Element | Valence | Mean N | Hirshfeld charge (e) | Bader charge (e) |
| --- | --- | --- | --- | --- |
| Cs | 9 | 8.754 | +0.246 | +0.752 |
| Al | 3 | 2.949 | +0.051 | +1.862 |
| Sn | 14 | 13.891 | +0.109 | +0.216 |
| As | 15 | 15.203 | -0.203 | -1.415 |

The nominal charges are oxidation states that were assumed with the composition, and not calculated, so they need not be this structure's. Against them the mean Bader charges are Cs +0.75 for +1 (75%), Al +1.86 for +3 (62%), Sn +0.22 for +2 (11%) and As -1.42 for -3 (47%).

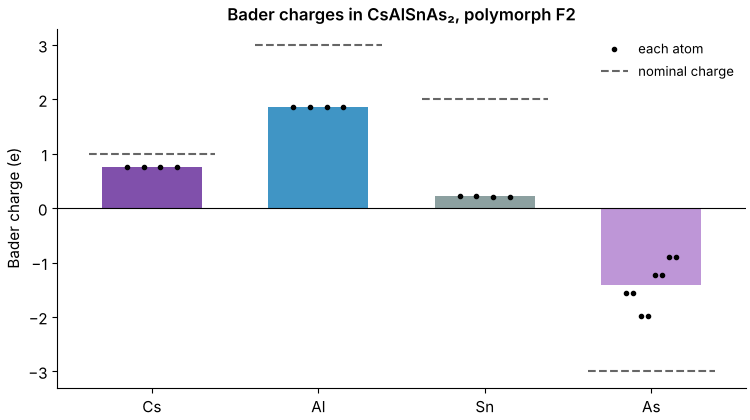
Ordering F2-1 (P21/m). The Bader charge of each atom (dots) and each element's mean (bars), with the assumed nominal charges (dashed).

Neighbours are pairs with no third atom in the sphere that they span, and within 1.2 times either atom's nearest distance, with each distance scaled by the two covalent radii. A contact with under a fifth of the density of the densest one between the same elements is left out, as is one whose line dips twice. Along each pair's straight line the density of all electrons was interpolated, and its least value found. That lies close to the bond critical point of an unbent bond. It is low where closed shells touch, and higher where electrons are shared. Its place divides the distance into two radii.

| Pair | Distance (Å) | In the cell | Least density (e/Å³) | First radius (Å) | Second radius (Å) |
| --- | --- | --- | --- | --- | --- |
| Sn1–As1 | 2.643 | 2 | 0.424 | 1.30 | 1.35 |
| Sn2–As3 | 2.675 | 4 | 0.409 | 1.28 | 1.39 |
| Sn1–As4 | 2.676 | 4 | 0.409 | 1.28 | 1.39 |
| Sn2–As4 | 2.704 | 2 | 0.393 | 1.30 | 1.41 |
| Al2–As3 | 2.457 | 2 | 0.371 | 0.88 | 1.57 |
| Al1–As2 | 2.485 | 6 | 0.349 | 0.89 | 1.59 |
| Al2–As1 | 2.485 | 4 | 0.357 | 0.89 | 1.59 |
| Al2–Sn1 | 2.687 | 2 | 0.321 | 0.94 | 1.75 |
| Al1–Sn2 | 2.761 | 2 | 0.299 | 0.97 | 1.79 |
| Cs1–As2 | 3.517 | 2 | 0.091 | 1.76 | 1.76 |
| Cs2–As2 | 3.582 | 4 | 0.084 | 1.79 | 1.79 |
| Cs2–As1 | 3.614 | 2 | 0.073 | 1.81 | 1.81 |
| Cs1–As1 | 3.617 | 4 | 0.080 | 1.81 | 1.81 |
| Cs2–As3 | 3.649 | 2 | 0.078 | 1.79 | 1.86 |
| Cs1–As4 | 3.665 | 4 | 0.075 | 1.80 | 1.87 |
| Cs1–As4 | 3.724 | 2 | 0.064 | 1.86 | 1.86 |
| Cs2–As3 | 3.736 | 4 | 0.064 | 1.87 | 1.87 |
| Cs2–Al2 | 4.275 | 4 | 0.036 | 2.05 | 2.22 |
| Cs2–Al1 | 4.304 | 2 | 0.037 | 2.07 | 2.24 |
| Cs1–Al2 | 4.388 | 2 | 0.035 | 2.06 | 2.33 |
| Cs1–Cs1 | 4.087 | 2 | 0.028 | 2.04 | 2.04 |
| Cs2–Cs2 | 4.087 | 2 | 0.028 | 2.04 | 2.04 |
| Cs1–Cs1 | 4.529 | 2 | 0.015 | 2.26 | 2.26 |

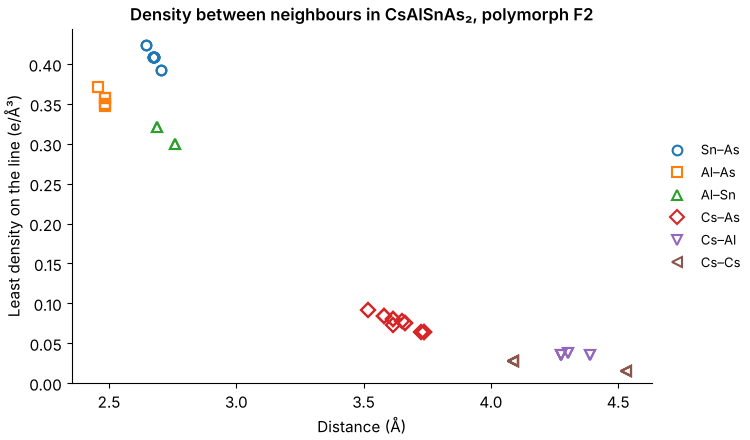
Ordering F2-1 (P21/m). The least electron density on the straight line between each pair of neighbours, against their distance.

This is the density in e/Å³ along the densest contact of each pair of elements, against the share of the way from the first atom to the second.

| Share | Sn–As, 2.64 Å | Al–As, 2.46 Å | Al–Sn, 2.69 Å | Cs–As, 3.52 Å | Cs–Al, 4.30 Å | Cs–Cs, 4.09 Å |
| --- | --- | --- | --- | --- | --- | --- |
| 0.15 | 22.6 | 9.63 | 6.72 | 8.53 | 3.33 | 4.17 |
| 0.20 | 10.2 | 2.7 | 1.7 | 2.38 | 1.28 | 1.5 |
| 0.25 | 3.85 | 0.875 | 0.573 | 1.2 | 0.613 | 0.757 |
| 0.30 | 1.55 | 0.446 | 0.35 | 0.661 | 0.268 | 0.357 |
| 0.35 | 0.78 | 0.372 | 0.321 | 0.345 | 0.116 | 0.161 |
| 0.40 | 0.523 | 0.385 | 0.331 | 0.182 | 0.0567 | 0.0725 |
| 0.45 | 0.439 | 0.423 | 0.352 | 0.11 | 0.0389 | 0.0373 |
| 0.50 | 0.425 | 0.477 | 0.385 | 0.0914 | 0.0385 | 0.0283 |
| 0.55 | 0.456 | 0.555 | 0.442 | 0.109 | 0.0473 | 0.0373 |
| 0.60 | 0.53 | 0.665 | 0.549 | 0.16 | 0.0629 | 0.0725 |
| 0.65 | 0.647 | 0.825 | 0.795 | 0.251 | 0.0854 | 0.161 |
| 0.70 | 0.889 | 1.17 | 1.48 | 0.41 | 0.115 | 0.357 |
| 0.75 | 1.6 | 2.26 | 3.55 | 0.666 | 0.149 | 0.757 |
| 0.80 | 4.61 | 6.7 | 9.57 | 1.3 | 0.207 | 1.5 |
| 0.85 | 18.4 | 24.8 | 22 | 4.71 | 0.609 | 4.17 |

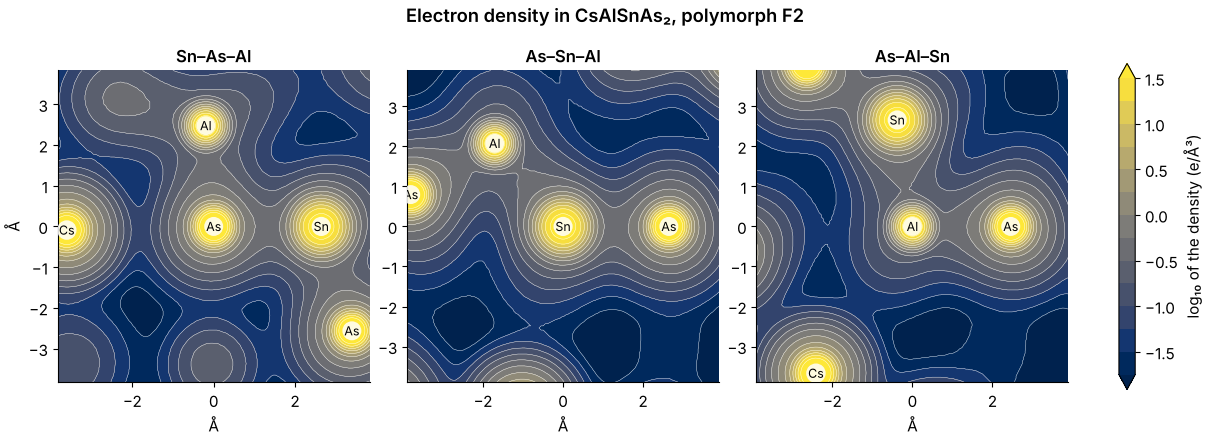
Ordering F2-1 (P21/m). The density of all electrons in planes through Sn–As–Al, As–Sn–Al and As–Al–Sn, with contours a quarter of a decade apart. Atoms within 0.35 Å of a plane are labelled.

The electron localisation function, ELF, is near 1 where electrons pair, 0.5 in a uniform gas, and near 0 between closed shells. It was found from the smooth valence orbitals on a grid of 24×70×84 points, so it is only qualitative near a nucleus, and means nothing inside the cores. These are its values along the same lines.

| Share | Sn–As | Al–As | Al–Sn | Cs–As | Cs–Al | Cs–Cs |
| --- | --- | --- | --- | --- | --- | --- |
| 0.25 | 0.16 | 0.67 | 0.78 | 0.90 | 0.87 | 0.89 |
| 0.30 | 0.28 | 0.81 | 0.89 | 0.87 | 0.72 | 0.83 |
| 0.35 | 0.34 | 0.87 | 0.92 | 0.73 | 0.31 | 0.65 |
| 0.40 | 0.37 | 0.90 | 0.92 | 0.40 | 0.06 | 0.26 |
| 0.45 | 0.47 | 0.90 | 0.90 | 0.11 | 0.03 | 0.04 |
| 0.50 | 0.64 | 0.88 | 0.84 | 0.08 | 0.03 | 0.01 |
| 0.55 | 0.71 | 0.85 | 0.69 | 0.24 | 0.07 | 0.04 |
| 0.60 | 0.71 | 0.82 | 0.54 | 0.58 | 0.11 | 0.26 |
| 0.65 | 0.70 | 0.80 | 0.46 | 0.74 | 0.18 | 0.65 |
| 0.70 | 0.68 | 0.75 | 0.37 | 0.76 | 0.26 | 0.83 |
| 0.75 | 0.60 | 0.65 | 0.21 | 0.77 | 0.31 | 0.89 |

| Pair | Mean ELF where the density is least |
| --- | --- |
| Sn–As | 0.59 |
| Al–As | 0.87 |
| Al–Sn | 0.92 |
| Cs–As | 0.07 |
| Cs–Al | 0.03 |
| Cs–Cs | 0.01 |

Only the outer shell of Al counts in this ELF, which raises it beside that element even where a bond is ionic. A high value there doesn't show covalent bonding.

Its maxima above 0.6 that lie over 0.45 Å from every nucleus mark bonding pairs, lone pairs, or the closed outer shell of an anion or a cation. One this close to a heavy atom can lie inside its core. In a void with almost no density the function is unreliable. Those over 0.5 Å beyond the nearest atom's covalent radius aren't listed. This is the highest beside each site.

| Nearest site | ELF | Fractional position | Distance (Å) | Next nearest | Its distance (Å) |
| --- | --- | --- | --- | --- | --- |
| Al1 | 0.93 | 0.250 0.871 0.881 | 1.01 | Sn2 | 1.76 |
| Al2 | 0.93 | 0.750 0.529 0.607 | 1.04 | Sn1 | 1.70 |
| Cs2 | 0.91 | 0.708 0.714 0.048 | 0.85 | As2 | 3.08 |
| Cs1 | 0.91 | 0.250 0.986 0.321 | 0.89 | As2 | 3.00 |
| As1 | 0.88 | 0.250 0.243 0.690 | 1.32 | Cs1 | 2.81 |
| As4 | 0.87 | 0.750 0.086 0.405 | 1.28 | Cs1 | 2.75 |
| As3 | 0.87 | 0.250 0.457 0.095 | 1.26 | Cs2 | 2.76 |
| As2 | 0.86 | 0.250 0.829 0.155 | 1.35 | Cs2 | 2.85 |

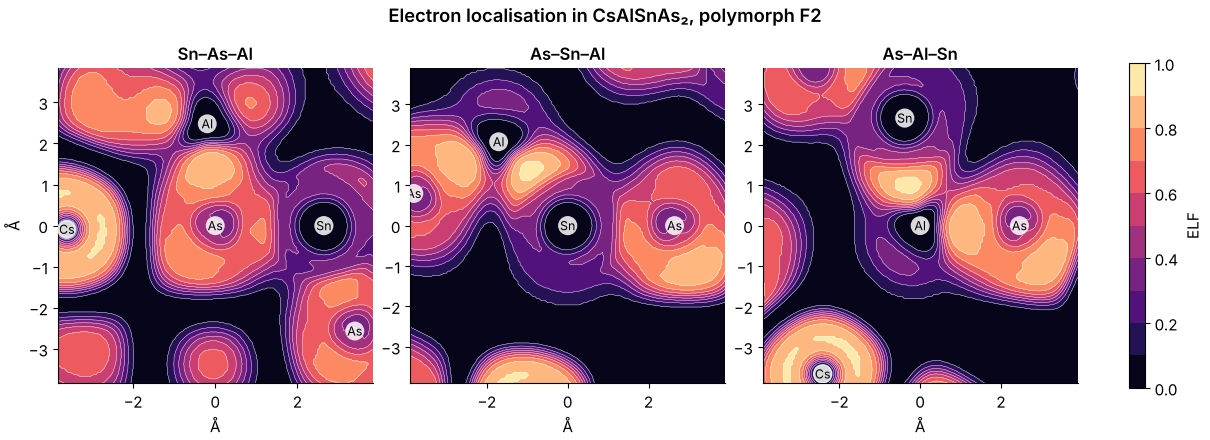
Ordering F2-1 (P21/m). The electron localisation function of the valence electrons in planes through Sn–As–Al, As–Sn–Al and As–Al–Sn. Atoms within 0.35 Å of a plane are labelled, and values inside their cores mean nothing. Any specks or ragged edges where the density is low are numerical noise.

VASP averages an electron's electrostatic energy in the smooth density over a small sphere round each nucleus. Between atoms of one element, a lower energy tends to bind the core electrons more tightly. It isn't a core level, which also feels exchange and correlation, and the true shape of the atom's own shells inside its sphere. So calculated core levels can split by more or less. These are VASP's values in eV, with the atoms in order of atomic number.

```
 average (electrostatic) potential at core
       1 -80.1969       2 -80.1969       3 -80.1400       4 -80.1400       5 -37.7526
       6 -37.7526       7 -37.3365       8 -37.3365       9 -37.8907      10 -37.8907
      11 -38.0400      12 -38.0400      13 -82.9511      14 -82.9511      15 -82.9760
      16 -82.9760      17 -75.9816      18 -75.9816      19 -76.0001      20 -76.0001
```

| Site | Energy at the core (eV) | Below the element's mean (eV) | Madelung potential of the Bader charges (V) | Of the nominal charges (V) |
| --- | --- | --- | --- | --- |
| Cs1 | -75.982 | -0.01 | -6.74 | -13.52 |
| Cs2 | -76.000 | +0.01 | -5.29 | -9.45 |
| Al1 | -80.197 | +0.03 | -13.76 | -17.69 |
| Al2 | -80.140 | -0.03 | -14.93 | -23.04 |
| Sn1 | -82.951 | -0.01 | -2.40 | -13.83 |
| Sn2 | -82.976 | +0.01 | -2.19 | -13.71 |
| As1 | -37.753 | 0.00 | +13.19 | +24.96 |
| As2 | -37.337 | -0.42 | +18.75 | +30.76 |
| As3 | -37.891 | +0.14 | +9.90 | +24.72 |
| As4 | -38.040 | +0.29 | +5.03 | +20.89 |

The Madelung potentials are Ewald sums over point charges at the other nuclei. A higher one binds electrons more tightly, but it leaves out the atom's own charge and the shapes of its neighbours, so it need not follow small shifts. Their energy, E = ½ Σ qV, is -6.89 eV per atom with the Bader charges and -25.21 with the nominal ones.

### Means over the orderings

The weights are scaled to add to one: 0.544 and 0.456. The spread is the weighted standard deviation.

| Element | Bader charge (e) | Spread between orderings (e) | Volume (Å³) |
| --- | --- | --- | --- |
| Cs | +0.752 | 0.001 | 38.69 |
| Al | +1.862 | 0.001 | 9.21 |
| Sn | +0.217 | 0.001 | 29.93 |
| As | -1.415 | 0.000 | 37.90 |

| Pair | Distance (Å) | Least density (e/Å³) | Orderings that have it |
| --- | --- | --- | --- |
| Sn–As | 2.675 | 0.409 | F2-5 (P-1) and F2-1 (P21/m) |
| Al–As | 2.482 | 0.355 | F2-5 (P-1) and F2-1 (P21/m) |
| Al–Sn | 2.721 | 0.311 | F2-5 (P-1) and F2-1 (P21/m) |
| Cs–As | 3.637 | 0.077 | F2-5 (P-1) and F2-1 (P21/m) |
| Cs–Al | 4.294 | 0.036 | F2-5 (P-1) and F2-1 (P21/m) |
| Cs–Sn | 4.484 | 0.032 | F2-5 (P-1) |
| Cs–Cs | 4.234 | 0.024 | F2-5 (P-1) and F2-1 (P21/m) |

## Thermal expansion and heat capacity of polymorph F2

The phonons here are calculated in the learned interatomic potential that was used for the structure search.

A harmonic crystal doesn't expand. A real one does because its frequencies change with strain, so that straining it can lower the phonons' free energy at the cost of some elastic energy. Two routes are taken. The first expands to first order about the static structure, which gives every direction. The second finds the least of the free energy over several volumes, which also gives the bulk modulus against temperature, but it keeps the static shape of the cell at each volume. Neither includes the change of frequency that the phonons' own amplitudes bring.

Polymorph F2 is an ensemble of orderings. The values are for ordering F2-5 (P-1, 40 atoms) and ordering F2-1 (P2_1/m, 20 atoms), which stand for 52% and 44% of its weight at 300 K, each for itself and for any uncalculated orderings that are assigned to it. Its values are their averages with those weights, scaled to add up to one, at every temperature, and a spread is their weighted standard deviation. Each is a periodic ordering, so disorder within a crystal isn't included.

### Ordering F2-5

The ordering (P-1, 40 atoms) was taken from DFT and relaxed again in the learned potential, since phonons need a structure at rest in the forces that are used. Its volume went from 30.702 to 30.217 Å³ per atom, a change of −1.6%, and the furthest that an atom moved within the cell was 0.070 Å. The conventional cell is then a = 8.064, b = 11.070 and c = 14.149 Å, with α = 93.4°, β = 106.5° and γ = 90.0°.

The force constants come from moving each of the 40 atoms of the primitive cell by ±0.02 Å along three axes, in a supercell of 200 atoms whose shortest repeat is 18.2 Å. On a mesh of 10×8×6 wave vectors, which avoids Γ, the frequencies reach 11.06 THz and average 4.68 THz. The lowest is 0.16 THz, so none is imaginary.

The mesh's modes are spread as follows, per atom of the crystal. Each mode is divided among the elements by their shares of its kinetic energy.

| Frequency (THz) | All | Al | As | Sn | Cs |
| --- | --- | --- | --- | --- | --- |
| 0.00 to 0.37 | 0.0020 | 0.0001 | 0.0007 | 0.0005 | 0.0006 |
| 0.37 to 0.74 | 0.0163 | 0.0009 | 0.0055 | 0.0044 | 0.0054 |
| 0.74 to 1.11 | 0.0614 | 0.0029 | 0.0179 | 0.0129 | 0.0277 |
| 1.11 to 1.47 | 0.2461 | 0.0057 | 0.0407 | 0.0275 | 0.1722 |
| 1.47 to 1.84 | 0.3083 | 0.0042 | 0.0417 | 0.0410 | 0.2215 |
| 1.84 to 2.21 | 0.2224 | 0.0062 | 0.0509 | 0.0732 | 0.0922 |
| 2.21 to 2.58 | 0.1861 | 0.0121 | 0.0529 | 0.0861 | 0.0350 |
| 2.58 to 2.95 | 0.1580 | 0.0131 | 0.0650 | 0.0610 | 0.0189 |
| 2.95 to 3.32 | 0.1455 | 0.0171 | 0.0875 | 0.0293 | 0.0116 |
| 3.32 to 3.69 | 0.1114 | 0.0143 | 0.0769 | 0.0146 | 0.0056 |
| 3.69 to 4.06 | 0.1400 | 0.0134 | 0.0982 | 0.0231 | 0.0053 |
| 4.06 to 4.42 | 0.0291 | 0.0018 | 0.0218 | 0.0046 | 0.0008 |
| 4.42 to 4.79 | 0.0721 | 0.0047 | 0.0615 | 0.0049 | 0.0010 |
| 4.79 to 5.16 | 0.0431 | 0.0031 | 0.0364 | 0.0032 | 0.0004 |
| 5.16 to 5.53 | 0.0930 | 0.0056 | 0.0759 | 0.0110 | 0.0005 |
| 5.53 to 5.90 | 0.2331 | 0.0045 | 0.1569 | 0.0711 | 0.0006 |
| 5.90 to 6.27 | 0.2059 | 0.0022 | 0.1368 | 0.0665 | 0.0004 |
| 6.27 to 6.64 | 0.1200 | 0.0010 | 0.0769 | 0.0419 | 0.0002 |
| 6.64 to 7.01 | 0.0061 | 0.0001 | 0.0038 | 0.0023 | 0.0000 |
| 8.11 to 8.48 | 0.0474 | 0.0409 | 0.0062 | 0.0003 | 0.0000 |
| 8.48 to 8.85 | 0.0409 | 0.0336 | 0.0056 | 0.0017 | 0.0000 |
| 8.85 to 9.22 | 0.0617 | 0.0481 | 0.0100 | 0.0035 | 0.0000 |
| 9.22 to 9.59 | 0.1217 | 0.0950 | 0.0221 | 0.0045 | 0.0000 |
| 9.59 to 9.96 | 0.1133 | 0.0899 | 0.0193 | 0.0042 | 0.0000 |
| 9.96 to 10.32 | 0.0319 | 0.0265 | 0.0041 | 0.0013 | 0.0000 |
| 10.32 to 10.69 | 0.1056 | 0.0881 | 0.0142 | 0.0033 | 0.0000 |
| 10.69 to 11.06 | 0.0775 | 0.0650 | 0.0106 | 0.0019 | 0.0000 |

#### Heat capacity and entropy

With x = hν/kT, a mode adds k·x²eˣ/(eˣ − 1)² to the heat capacity, k[x/(eˣ − 1) − ln(1 − e⁻ˣ)] to the entropy, and hν/2 + kT ln(1 − e⁻ˣ) to the free energy. These are averaged over the mesh, and given per atom. The mean square frequency is 30.97 THz², which corresponds to a Debye temperature of (h/k)·√(5⟨ν²⟩/3) = 345 K.

| T (K) | Free energy (meV) | Energy (meV) | Entropy (k) | Cv (k) | Cv (J/(g K)) |
| --- | --- | --- | --- | --- | --- |
| 0 | 29.03 | 29.03 | 0.0000 | 0.0000 | 0.0000 |
| 30 | 28.78 | 29.64 | 0.3335 | 0.6740 | 0.0654 |
| 40 | 28.39 | 30.34 | 0.5673 | 0.9575 | 0.0929 |
| 50 | 27.80 | 31.28 | 0.8076 | 1.1987 | 0.1163 |
| 75 | 25.42 | 34.40 | 1.3882 | 1.6704 | 0.1621 |
| 100 | 21.85 | 38.38 | 1.9176 | 2.0067 | 0.1947 |
| 125 | 17.20 | 42.97 | 2.3926 | 2.2461 | 0.2179 |
| 150 | 11.58 | 48.01 | 2.8180 | 2.4166 | 0.2345 |
| 200 | −2.18 | 58.92 | 3.5455 | 2.6292 | 0.2551 |
| 250 | −18.79 | 70.53 | 4.1461 | 2.7475 | 0.2666 |
| 300 | −37.78 | 82.53 | 4.6538 | 2.8183 | 0.2735 |
| 350 | −58.80 | 94.78 | 5.0919 | 2.8635 | 0.2778 |
| 400 | −81.58 | 107.19 | 5.4764 | 2.8939 | 0.2808 |
| 450 | −105.93 | 119.70 | 5.8185 | 2.9153 | 0.2829 |
| 500 | −131.67 | 132.30 | 6.1265 | 2.9309 | 0.2844 |
| 600 | −186.84 | 157.65 | 6.6629 | 2.9516 | 0.2864 |
| 700 | −246.27 | 183.15 | 7.1189 | 2.9642 | 0.2876 |
| 800 | −309.37 | 208.73 | 7.5153 | 2.9725 | 0.2884 |
| 900 | −375.67 | 234.37 | 7.8657 | 2.9782 | 0.2890 |
| 1000 | −444.82 | 260.05 | 8.1798 | 2.9823 | 0.2894 |

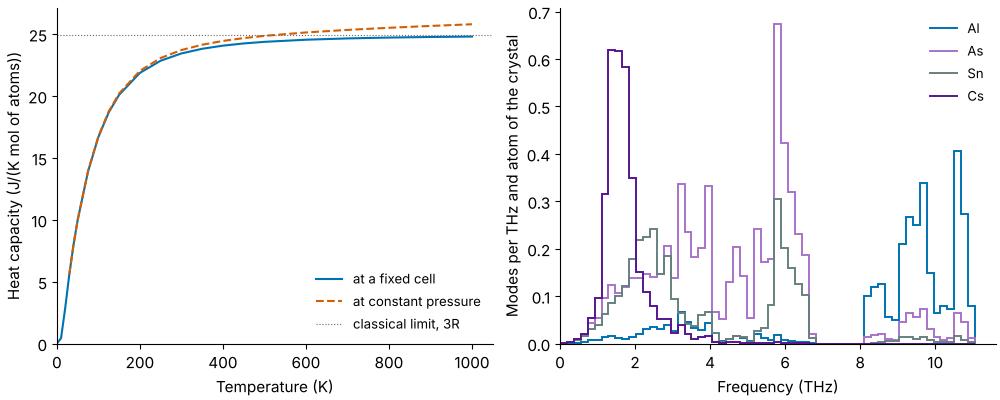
The lattice's heat capacity in ordering F2-5 (left), and the density of the phonons from which it comes, divided among the elements by their shares of each mode's kinetic energy (right).

#### Stiffness

The cell was strained by ±0.6% in each of the six Voigt directions, with shears as engineering strains, and its atoms were relaxed each time. x, y and z are the Cartesian axes in which the conventional cell's unit vectors are a = (1.000, 0.000, 0.000), b = (0.000, 1.000, 0.000), c = (−0.284, −0.059, 0.957). Stresses are in GPa, and positive in tension.

| Strain | xx | yy | zz | yz | xz | xy | Energy (meV/atom) | Largest shift (Å) |
| --- | --- | --- | --- | --- | --- | --- | --- | --- |
| +xx | 0.495 | 0.152 | 0.057 | 0.024 | 0.000 | 0.000 | 0.284 | 0.015 |
| −xx | −0.512 | −0.154 | −0.059 | −0.025 | 0.000 | 0.000 | 0.288 | 0.016 |
| +yy | 0.150 | 0.329 | 0.133 | 0.034 | 0.000 | 0.001 | 0.189 | 0.023 |
| −yy | −0.155 | −0.330 | −0.143 | −0.034 | 0.000 | −0.001 | 0.187 | 0.027 |
| +zz | 0.055 | 0.133 | 0.389 | 0.046 | 0.000 | 0.000 | 0.223 | 0.030 |
| −zz | −0.061 | −0.142 | −0.388 | −0.047 | 0.000 | 0.000 | 0.220 | 0.040 |
| +yz | 0.024 | 0.035 | 0.046 | 0.102 | 0.000 | 0.000 | 0.060 | 0.008 |
| −yz | −0.025 | −0.034 | −0.046 | −0.101 | 0.000 | 0.000 | 0.060 | 0.007 |
| +xz | 0.001 | −0.001 | 0.001 | 0.000 | 0.054 | 0.024 | 0.033 | 0.014 |
| −xz | 0.001 | −0.001 | 0.001 | 0.000 | −0.054 | −0.024 | 0.033 | 0.014 |
| +xy | −0.001 | −0.003 | 0.000 | 0.000 | 0.024 | 0.176 | 0.102 | 0.013 |
| −xy | −0.001 | −0.004 | −0.001 | 0.000 | −0.024 | −0.176 | 0.102 | 0.013 |

Each column of the stiffness is the difference between two such stresses over 0.012. So C₁₁ = (0.495 − (−0.512))/0.012 = 83.9 GPa. Making the matrix symmetric and giving it the relaxed structure's symmetry changes no entry by more than 0.1 GPa.

| C (GPa) | xx | yy | zz | yz | xz | xy |
| --- | --- | --- | --- | --- | --- | --- |
| xx | 83.9 | 25.4 | 9.7 | 4.1 | 0.0 | 0.1 |
| yy | 25.4 | 54.9 | 23.0 | 5.7 | 0.0 | 0.1 |
| zz | 9.7 | 23.0 | 64.8 | 7.7 | 0.0 | 0.0 |
| yz | 4.1 | 5.7 | 7.7 | 16.9 | 0.0 | 0.0 |
| xz | 0.0 | 0.0 | 0.0 | 0.0 | 9.1 | 4.0 |
| xy | 0.1 | 0.1 | 0.0 | 0.0 | 4.0 | 29.3 |

Its least eigenvalue is 8.3 GPa, so it resists every strain. Its inverse is the compliance S, and one over the sum of S's upper left nine entries is the static bulk modulus under even pressure, 32.9 GPa.

#### Grüneisen parameters

The force constants were calculated again in each of the twelve strained cells. A mode with eigenvector e and angular frequency ω then has γᵢ = −⟨e|∂D/∂εᵢ|e⟩/(2ω²) = −∂ln ω/∂εᵢ, where D is the dynamical matrix, and its volume parameter is the mean of γ along x, y and z. The optical modes at Γ are these. Modes within 0.005 THz share their mean. No separate long-range electric term is added to the phonons, so the splitting of longitudinal from transverse optical modes is missing at Γ and rough near it.

| Mode | THz | Mostly | γ xx | γ yy | γ zz | γ volume |
| --- | --- | --- | --- | --- | --- | --- |
| 4 | 0.60 | As 41% | −2.26 | −7.03 | −7.57 | −5.62 |
| 5 | 0.86 | Cs 67% | −0.82 | 3.63 | −2.17 | 0.21 |
| 6 | 1.00 | Cs 65% | −0.33 | 2.34 | −1.04 | 0.33 |
| 7 | 1.18 | Cs 92% | 0.52 | 1.89 | −0.44 | 0.65 |
| 8 | 1.19 | Cs 49% | 0.52 | 1.89 | −0.44 | 0.65 |
| 9 | 1.29 | Cs 59% | 0.94 | 0.41 | 0.53 | 0.63 |
| 10 | 1.34 | Cs 84% | −0.79 | −0.05 | 4.11 | 1.09 |
| 11 | 1.38 | Cs 82% | −0.83 | −0.27 | 3.92 | 0.94 |
| 12 | 1.40 | Cs 73% | 0.04 | 1.30 | 2.37 | 1.24 |
| 13 | 1.41 | Cs 76% | 0.04 | 1.30 | 2.37 | 1.24 |
| 14 | 1.43 | Cs 75% | 0.11 | 0.42 | 2.42 | 0.98 |
| 15 | 1.50 | Cs 75% | 0.86 | 3.60 | 2.03 | 2.16 |
| 16 | 1.51 | Cs 77% | −0.01 | 0.97 | 3.25 | 1.40 |
| 17 | 1.52 | Cs 77% | 0.43 | 1.95 | 2.45 | 1.61 |
| 18 | 1.53 | Cs 72% | 0.71 | 1.96 | 1.24 | 1.30 |
| 19 | 1.55 | Cs 70% | 0.81 | 2.61 | 0.89 | 1.44 |
| 20 | 1.56 | Cs 82% | 1.20 | 2.35 | 3.31 | 2.29 |
| 21 | 1.67 | Sn 40% | 0.71 | 2.95 | 0.57 | 1.41 |
| 22 | 1.73 | Cs 53% | 0.76 | 0.93 | −0.01 | 0.56 |
| 23 | 1.75 | Cs 67% | 1.05 | 0.46 | −0.28 | 0.41 |
| 24 | 1.86 | Cs 75% | 1.59 | 0.96 | 0.02 | 0.86 |
| 25 | 1.87 | Cs 78% | 1.59 | 0.96 | 0.02 | 0.86 |
| 26 | 1.88 | Cs 67% | 0.67 | 0.24 | 2.74 | 1.22 |
| 27 | 1.93 | As 35% | 0.86 | 3.05 | 0.36 | 1.43 |
| 28 | 1.94 | Cs 75% | 1.13 | 1.40 | 1.59 | 1.37 |
| 29 | 1.98 | Cs 42% | 1.03 | 1.67 | 2.72 | 1.81 |
| 30 | 1.98 | Cs 62% | 1.03 | 1.67 | 2.72 | 1.81 |
| 31 | 2.03 | Sn 36% | 0.61 | 1.59 | 0.74 | 0.98 |
| 32 | 2.03 | Sn 38% | 0.61 | 1.59 | 0.74 | 0.98 |
| 33 | 2.09 | Cs 43% | 1.43 | 2.31 | 1.75 | 1.83 |
| 34 | 2.15 | Sn 44% | −0.10 | 1.12 | −0.34 | 0.23 |
| 35 | 2.21 | Sn 42% | 0.88 | 1.35 | 0.53 | 0.92 |
| 36 | 2.23 | Sn 48% | 0.42 | 1.04 | 2.07 | 1.17 |
| 37 | 2.25 | Sn 49% | 0.30 | 1.66 | 0.71 | 0.89 |
| 38 | 2.37 | Sn 47% | 0.26 | 0.89 | 0.96 | 0.70 |
| 39 | 2.42 | Cs 53% | 1.69 | 3.22 | 1.86 | 2.26 |
| 40 | 2.45 | Sn 44% | 1.16 | 2.29 | 0.58 | 1.34 |
| 41 | 2.48 | Sn 49% | 0.91 | 1.79 | 0.43 | 1.04 |
| 42 | 2.50 | Sn 45% | 1.08 | 2.00 | 0.51 | 1.20 |
| 43 | 2.57 | Sn 43% | 0.69 | 1.10 | 2.15 | 1.31 |
| 44 | 2.61 | Sn 42% | 0.45 | 1.23 | 0.33 | 0.67 |
| 45 | 2.66 | As 52% | 0.65 | 0.65 | 2.88 | 1.40 |
| 46 | 2.69 | Sn 45% | 0.11 | 0.88 | 0.32 | 0.43 |
| 47 | 2.79 | Sn 44% | 0.48 | 0.74 | 0.83 | 0.68 |
| 48 | 2.88 | Sn 41% | 0.59 | 0.99 | 0.88 | 0.82 |
| 49 | 3.05 | As 43% | 0.55 | 1.10 | 0.65 | 0.77 |
| 50 | 3.09 | As 51% | 0.41 | 0.87 | 0.99 | 0.75 |
| 51 | 3.21 | As 68% | 0.57 | 1.00 | 0.66 | 0.74 |
| 52 | 3.26 | As 65% | 0.48 | 1.04 | 1.32 | 0.94 |
| 53 | 3.31 | As 65% | 0.71 | 1.22 | 0.63 | 0.86 |
| 54 | 3.34 | As 60% | 0.21 | 0.86 | 1.02 | 0.70 |
| 55 | 3.38 | As 67% | 0.15 | 0.89 | 0.76 | 0.60 |
| 56 | 3.39 | As 70% | 0.16 | 0.69 | 0.80 | 0.55 |
| 57 | 3.40 | As 70% | −0.08 | 0.39 | 1.04 | 0.45 |
| 58 | 3.50 | As 78% | −0.05 | 0.74 | 0.32 | 0.34 |
| 59 | 3.65 | As 81% | 0.52 | 0.48 | 0.52 | 0.51 |
| 60 | 3.73 | As 55% | 0.77 | 0.84 | 0.86 | 0.82 |
| 61 | 3.86 | As 71% | 1.06 | 1.06 | 0.22 | 0.78 |
| 62 | 3.87 | As 71% | 1.06 | 1.00 | 0.20 | 0.75 |
| 63 | 3.94 | As 78% | 0.68 | 0.57 | 0.22 | 0.49 |
| 64 | 3.99 | As 81% | 0.68 | 0.54 | 0.19 | 0.47 |
| 65 | 4.12 | As 66% | 0.74 | 0.98 | 0.93 | 0.89 |
| 66 | 4.44 | As 87% | 0.97 | 1.00 | 0.82 | 0.93 |
| 67 | 4.67 | As 86% | 0.86 | 0.74 | 0.89 | 0.83 |
| 68 | 4.87 | As 83% | 0.58 | 0.85 | 0.91 | 0.78 |
| 69 | 4.93 | As 84% | 0.57 | 0.82 | 0.99 | 0.80 |
| 70 | 5.26 | As 85% | 0.43 | 0.77 | 1.34 | 0.85 |
| 71 | 5.26 | As 84% | 0.42 | 0.74 | 1.37 | 0.84 |
| 72 | 5.40 | As 85% | 0.85 | 0.56 | 1.11 | 0.84 |
| 73 | 5.51 | As 79% | 0.57 | 0.78 | 1.28 | 0.87 |
| 74 | 5.69 | As 58% | 1.93 | 0.93 | 0.37 | 1.08 |
| 75 | 5.70 | As 59% | 1.88 | 0.90 | 0.40 | 1.06 |
| 76 | 5.73 | As 76% | 0.50 | 0.83 | 1.00 | 0.78 |
| 77 | 5.73 | As 76% | 0.50 | 0.83 | 1.00 | 0.78 |
| 78 | 5.77 | As 66% | 1.52 | 1.00 | 0.40 | 0.97 |
| 79 | 5.77 | As 65% | 1.52 | 1.00 | 0.40 | 0.97 |
| 80 | 5.78 | As 76% | 0.99 | 0.69 | 1.02 | 0.90 |
| 81 | 5.84 | As 67% | 1.13 | 0.77 | 0.87 | 0.92 |
| 82 | 5.89 | As 63% | 1.77 | 0.94 | 0.43 | 1.05 |
| 83 | 5.89 | As 63% | 1.85 | 0.98 | 0.36 | 1.06 |
| 84 | 5.92 | As 64% | 1.50 | 0.87 | 0.58 | 0.98 |
| 85 | 5.99 | As 70% | 1.52 | 0.84 | 0.74 | 1.03 |
| 86 | 5.99 | As 71% | 1.52 | 0.84 | 0.74 | 1.03 |
| 87 | 6.01 | As 66% | 1.41 | 0.86 | 0.72 | 0.99 |
| 88 | 6.02 | As 64% | 1.32 | 0.85 | 0.73 | 0.97 |
| 89 | 6.16 | As 68% | 1.12 | 0.82 | 0.89 | 0.94 |
| 90 | 6.22 | As 68% | 1.36 | 0.85 | 0.66 | 0.96 |
| 91 | 6.28 | As 63% | 1.11 | 0.67 | 0.87 | 0.88 |
| 92 | 6.32 | As 58% | 1.22 | 0.70 | 0.65 | 0.85 |
| 93 | 6.44 | As 64% | 1.18 | 0.83 | 0.75 | 0.92 |
| 94 | 6.49 | As 64% | 1.03 | 0.76 | 0.82 | 0.87 |
| 95 | 6.57 | As 64% | 0.97 | 0.76 | 0.92 | 0.88 |
| 96 | 6.65 | As 61% | 0.83 | 0.70 | 0.93 | 0.82 |
| 97 | 8.35 | Al 85% | 1.07 | 0.48 | 0.60 | 0.72 |
| 98 | 8.36 | Al 85% | 1.07 | 0.48 | 0.60 | 0.72 |
| 99 | 8.60 | Al 87% | 0.41 | 0.57 | 0.64 | 0.54 |
| 100 | 8.89 | Al 80% | 0.58 | 1.06 | 1.33 | 0.99 |
| 101 | 9.05 | Al 77% | 1.60 | 1.05 | 1.04 | 1.23 |
| 102 | 9.07 | Al 77% | 1.49 | 1.10 | 1.11 | 1.23 |
| 103 | 9.23 | Al 74% | 1.81 | 0.39 | 0.26 | 0.82 |
| 104 | 9.37 | Al 79% | 1.31 | 0.84 | 0.67 | 0.94 |
| 105 | 9.40 | Al 78% | 1.33 | 0.76 | 0.55 | 0.88 |
| 106 | 9.48 | Al 80% | 1.98 | 0.52 | 0.46 | 0.98 |
| 107 | 9.59 | Al 79% | 0.87 | 0.83 | 0.70 | 0.80 |
| 108 | 9.60 | Al 80% | 0.89 | 0.82 | 0.67 | 0.79 |
| 109 | 9.69 | Al 80% | 1.27 | 0.74 | 0.51 | 0.84 |
| 110 | 9.69 | Al 81% | 1.27 | 0.74 | 0.51 | 0.84 |
| 111 | 9.83 | Al 81% | 1.16 | 0.52 | 0.45 | 0.71 |
| 112 | 9.86 | Al 79% | 1.27 | 0.43 | 0.49 | 0.73 |
| 113 | 10.31 | Al 87% | 0.67 | 0.83 | 1.25 | 0.92 |
| 114 | 10.58 | Al 82% | 0.30 | 0.93 | 0.94 | 0.72 |
| 115 | 10.66 | Al 83% | 0.69 | 0.73 | 0.75 | 0.72 |
| 116 | 10.71 | Al 88% | 1.00 | 0.50 | 0.64 | 0.71 |
| 117 | 10.72 | Al 88% | 0.95 | 0.52 | 0.67 | 0.71 |
| 118 | 10.81 | Al 83% | 1.09 | 0.61 | 0.63 | 0.78 |
| 119 | 10.88 | Al 80% | 0.98 | 0.44 | 0.52 | 0.65 |
| 120 | 11.07 | Al 84% | 0.79 | 0.58 | 0.58 | 0.65 |

Over the whole mesh, with the branches numbered by frequency at each wave vector:

| Branch | Range (THz) | Mean γ | Its standard deviation | Heat capacity at 300 K (k) | Mostly |
| --- | --- | --- | --- | --- | --- |
| 1 | 0.16 to 1.06 | 0.02 | 0.79 | 0.999 | Cs 39% |
| 2 | 0.20 to 1.25 | 0.43 | 0.64 | 0.998 | Cs 42% |
| 3 | 0.33 to 1.28 | 0.30 | 0.84 | 0.998 | Cs 45% |
| 4 | 0.64 to 1.33 | 0.57 | 0.83 | 0.997 | Cs 55% |
| 5 | 0.82 to 1.35 | 0.83 | 0.50 | 0.997 | Cs 62% |
| 6 | 1.03 to 1.37 | 0.83 | 0.41 | 0.997 | Cs 67% |
| 7 | 1.15 to 1.43 | 0.99 | 0.42 | 0.997 | Cs 71% |
| 8 | 1.18 to 1.45 | 1.01 | 0.43 | 0.996 | Cs 71% |
| 9 | 1.19 to 1.46 | 1.15 | 0.42 | 0.996 | Cs 72% |
| 10 | 1.27 to 1.52 | 1.23 | 0.41 | 0.996 | Cs 74% |
| 11 | 1.31 to 1.53 | 1.38 | 0.42 | 0.996 | Cs 74% |
| 12 | 1.32 to 1.58 | 1.54 | 0.45 | 0.996 | Cs 74% |
| 13 | 1.36 to 1.59 | 1.63 | 0.41 | 0.995 | Cs 76% |
| 14 | 1.38 to 1.60 | 1.63 | 0.39 | 0.995 | Cs 75% |
| 15 | 1.41 to 1.61 | 1.52 | 0.35 | 0.995 | Cs 72% |
| 16 | 1.45 to 1.63 | 1.58 | 0.32 | 0.995 | Cs 73% |
| 17 | 1.48 to 1.64 | 1.65 | 0.32 | 0.995 | Cs 74% |
| 18 | 1.54 to 1.67 | 1.61 | 0.30 | 0.994 | Cs 73% |
| 19 | 1.56 to 1.68 | 1.57 | 0.30 | 0.994 | Cs 74% |
| 20 | 1.57 to 1.73 | 1.45 | 0.35 | 0.994 | Cs 71% |
| 21 | 1.64 to 1.75 | 1.45 | 0.33 | 0.994 | Cs 69% |
| 22 | 1.67 to 1.77 | 1.38 | 0.37 | 0.994 | Cs 69% |
| 23 | 1.69 to 1.82 | 1.28 | 0.36 | 0.993 | Cs 70% |
| 24 | 1.73 to 1.85 | 1.24 | 0.28 | 0.993 | Cs 69% |
| 25 | 1.76 to 1.87 | 1.24 | 0.25 | 0.993 | Cs 71% |
| 26 | 1.79 to 1.92 | 1.31 | 0.28 | 0.993 | Cs 69% |
| 27 | 1.81 to 1.94 | 1.33 | 0.28 | 0.993 | Cs 68% |
| 28 | 1.83 to 1.98 | 1.23 | 0.33 | 0.992 | Cs 53% |
| 29 | 1.88 to 2.05 | 1.28 | 0.30 | 0.992 | Cs 43% |
| 30 | 1.92 to 2.11 | 1.30 | 0.29 | 0.992 | Cs 38% |
| 31 | 1.96 to 2.15 | 1.23 | 0.31 | 0.991 | Sn 39% |
| 32 | 1.99 to 2.19 | 1.21 | 0.27 | 0.991 | Sn 40% |
| 33 | 2.01 to 2.28 | 1.15 | 0.24 | 0.990 | Sn 43% |
| 34 | 2.05 to 2.33 | 1.14 | 0.26 | 0.990 | Sn 43% |
| 35 | 2.07 to 2.37 | 1.14 | 0.24 | 0.990 | Sn 44% |
| 36 | 2.11 to 2.39 | 1.14 | 0.27 | 0.989 | Sn 44% |
| 37 | 2.16 to 2.42 | 1.02 | 0.25 | 0.989 | Sn 44% |
| 38 | 2.22 to 2.46 | 1.00 | 0.29 | 0.988 | Sn 44% |
| 39 | 2.26 to 2.53 | 0.91 | 0.30 | 0.988 | Sn 46% |
| 40 | 2.32 to 2.59 | 0.91 | 0.25 | 0.987 | Sn 48% |
| 41 | 2.39 to 2.70 | 0.85 | 0.20 | 0.986 | Sn 49% |
| 42 | 2.42 to 2.74 | 0.83 | 0.16 | 0.986 | Sn 50% |
| 43 | 2.46 to 2.80 | 0.85 | 0.17 | 0.985 | Sn 43% |
| 44 | 2.58 to 2.84 | 0.78 | 0.17 | 0.985 | As 40% |
| 45 | 2.65 to 2.85 | 0.97 | 0.22 | 0.984 | As 44% |
| 46 | 2.71 to 2.89 | 0.80 | 0.16 | 0.983 | As 42% |
| 47 | 2.79 to 2.94 | 0.75 | 0.14 | 0.983 | As 42% |
| 48 | 2.85 to 2.98 | 0.74 | 0.17 | 0.982 | As 44% |
| 49 | 2.90 to 3.10 | 0.63 | 0.13 | 0.981 | As 47% |
| 50 | 3.03 to 3.16 | 0.68 | 0.10 | 0.980 | As 50% |
| 51 | 3.08 to 3.23 | 0.73 | 0.12 | 0.979 | As 63% |
| 52 | 3.16 to 3.28 | 0.80 | 0.12 | 0.978 | As 68% |
| 53 | 3.22 to 3.31 | 0.69 | 0.09 | 0.978 | As 66% |
| 54 | 3.25 to 3.37 | 0.68 | 0.10 | 0.977 | As 66% |
| 55 | 3.30 to 3.46 | 0.67 | 0.09 | 0.976 | As 69% |
| 56 | 3.38 to 3.52 | 0.67 | 0.07 | 0.975 | As 69% |
| 57 | 3.39 to 3.63 | 0.65 | 0.06 | 0.974 | As 68% |
| 58 | 3.52 to 3.70 | 0.59 | 0.13 | 0.972 | As 70% |
| 59 | 3.64 to 3.77 | 0.64 | 0.11 | 0.971 | As 68% |
| 60 | 3.71 to 3.85 | 0.72 | 0.07 | 0.970 | As 65% |
| 61 | 3.82 to 3.93 | 0.73 | 0.07 | 0.969 | As 69% |
| 62 | 3.87 to 3.95 | 0.74 | 0.05 | 0.968 | As 71% |
| 63 | 3.92 to 4.03 | 0.59 | 0.06 | 0.967 | As 74% |
| 64 | 3.96 to 4.07 | 0.59 | 0.08 | 0.966 | As 75% |
| 65 | 4.06 to 4.45 | 0.91 | 0.14 | 0.963 | As 74% |
| 66 | 4.40 to 4.51 | 0.99 | 0.03 | 0.959 | As 85% |
| 67 | 4.59 to 4.67 | 0.87 | 0.04 | 0.955 | As 86% |
| 68 | 4.63 to 4.86 | 0.82 | 0.08 | 0.953 | As 84% |
| 69 | 4.71 to 4.95 | 0.80 | 0.03 | 0.951 | As 85% |
| 70 | 4.92 to 5.25 | 0.80 | 0.10 | 0.946 | As 86% |
| 71 | 5.15 to 5.27 | 0.92 | 0.06 | 0.944 | As 85% |
| 72 | 5.18 to 5.45 | 0.90 | 0.04 | 0.942 | As 83% |
| 73 | 5.31 to 5.53 | 0.87 | 0.02 | 0.940 | As 78% |
| 74 | 5.36 to 5.69 | 0.82 | 0.11 | 0.937 | As 73% |
| 75 | 5.68 to 5.72 | 1.00 | 0.03 | 0.934 | As 63% |
| 76 | 5.70 to 5.74 | 0.97 | 0.07 | 0.933 | As 67% |
| 77 | 5.73 to 5.76 | 0.93 | 0.06 | 0.932 | As 69% |
| 78 | 5.74 to 5.78 | 0.94 | 0.04 | 0.932 | As 71% |
| 79 | 5.77 to 5.80 | 0.98 | 0.04 | 0.932 | As 68% |
| 80 | 5.77 to 5.82 | 1.00 | 0.03 | 0.931 | As 68% |
| 81 | 5.80 to 5.84 | 0.97 | 0.04 | 0.931 | As 67% |
| 82 | 5.84 to 5.90 | 1.03 | 0.02 | 0.930 | As 65% |
| 83 | 5.86 to 5.92 | 1.02 | 0.03 | 0.929 | As 64% |
| 84 | 5.90 to 5.94 | 1.00 | 0.03 | 0.928 | As 66% |
| 85 | 5.94 to 5.99 | 1.04 | 0.02 | 0.928 | As 68% |
| 86 | 5.95 to 6.04 | 1.01 | 0.03 | 0.927 | As 68% |
| 87 | 6.01 to 6.07 | 0.98 | 0.02 | 0.926 | As 66% |
| 88 | 6.03 to 6.15 | 0.94 | 0.02 | 0.924 | As 66% |
| 89 | 6.14 to 6.20 | 0.91 | 0.04 | 0.923 | As 67% |
| 90 | 6.16 to 6.24 | 0.91 | 0.03 | 0.922 | As 66% |
| 91 | 6.21 to 6.28 | 0.90 | 0.03 | 0.921 | As 64% |
| 92 | 6.28 to 6.34 | 0.90 | 0.02 | 0.919 | As 64% |
| 93 | 6.31 to 6.46 | 0.90 | 0.02 | 0.917 | As 64% |
| 94 | 6.39 to 6.49 | 0.88 | 0.01 | 0.916 | As 65% |
| 95 | 6.56 to 6.60 | 0.85 | 0.02 | 0.913 | As 64% |
| 96 | 6.58 to 6.65 | 0.83 | 0.01 | 0.912 | As 63% |
| 97 | 8.18 to 8.33 | 0.70 | 0.02 | 0.867 | Al 87% |
| 98 | 8.29 to 8.51 | 0.65 | 0.07 | 0.862 | Al 86% |
| 99 | 8.51 to 8.63 | 0.72 | 0.14 | 0.857 | Al 83% |
| 100 | 8.71 to 8.99 | 0.94 | 0.05 | 0.849 | Al 79% |
| 101 | 9.04 to 9.13 | 1.14 | 0.10 | 0.842 | Al 77% |
| 102 | 9.06 to 9.19 | 1.12 | 0.06 | 0.840 | Al 78% |
| 103 | 9.22 to 9.32 | 0.91 | 0.08 | 0.835 | Al 77% |
| 104 | 9.28 to 9.38 | 0.93 | 0.10 | 0.833 | Al 78% |
| 105 | 9.37 to 9.43 | 0.87 | 0.04 | 0.831 | Al 78% |
| 106 | 9.42 to 9.51 | 0.97 | 0.05 | 0.829 | Al 79% |
| 107 | 9.53 to 9.61 | 0.83 | 0.03 | 0.826 | Al 79% |
| 108 | 9.59 to 9.65 | 0.82 | 0.03 | 0.824 | Al 79% |
| 109 | 9.67 to 9.72 | 0.85 | 0.02 | 0.822 | Al 79% |
| 110 | 9.69 to 9.77 | 0.78 | 0.02 | 0.820 | Al 79% |
| 111 | 9.76 to 9.83 | 0.79 | 0.05 | 0.818 | Al 80% |
| 112 | 9.87 to 10.09 | 0.74 | 0.02 | 0.812 | Al 79% |
| 113 | 10.26 to 10.43 | 0.88 | 0.07 | 0.801 | Al 86% |
| 114 | 10.46 to 10.58 | 0.73 | 0.01 | 0.794 | Al 82% |
| 115 | 10.50 to 10.69 | 0.72 | 0.01 | 0.791 | Al 84% |
| 116 | 10.55 to 10.72 | 0.72 | 0.01 | 0.790 | Al 84% |
| 117 | 10.63 to 10.75 | 0.71 | 0.03 | 0.788 | Al 85% |
| 118 | 10.64 to 10.81 | 0.72 | 0.04 | 0.787 | Al 84% |
| 119 | 10.66 to 10.91 | 0.63 | 0.03 | 0.786 | Al 81% |
| 120 | 10.78 to 11.06 | 0.71 | 0.02 | 0.781 | Al 85% |

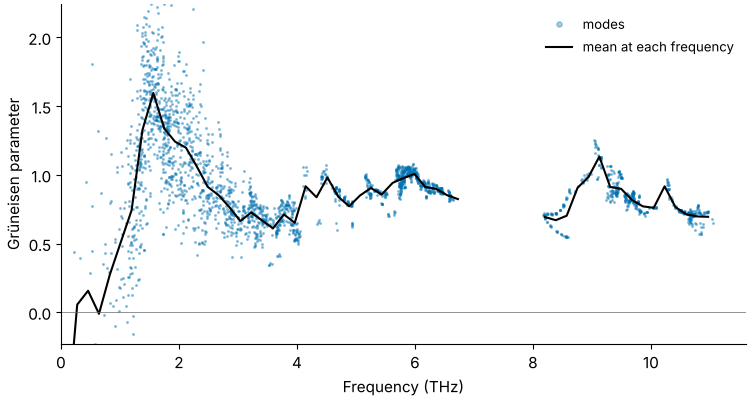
The volume Grüneisen parameters of 2,500 modes of ordering F2-5 picked at random from the mesh, of which 31 lie outside the plot. A positive one softens as the crystal swells. Modes with a negative one hold 1.2% of the heat capacity at 300 K.

#### Expansion to first order

Warming at a fixed cell builds up a thermal pressure, positive in compression, whose slope with temperature is Σ c·γᵢ/V over the modes, where c is a mode's heat capacity. Letting the cell yield turns that into α = S·Σ c·γ/V. At 300 K, Cv = 2.8183 k per atom and V = 30.217 Å³ per atom, so Cv/V = 1.2877 MPa/K.

| Direction | γ, weighted by heat capacity | Thermal pressure's slope (MPa/K) | α (10⁻⁶/K) |
| --- | --- | --- | --- |
| xx | 0.890 | 1.146 | 7.86 |
| yy | 1.042 | 1.342 | 17.30 |
| zz | 0.920 | 1.184 | 13.38 |
| yz | −0.083 | −0.107 | −20.17 |
| xz | 0.001 | 0.001 | 0.29 |
| xy | −0.011 | −0.014 | −0.61 |

The first three add up to a volume coefficient of 38.5×10⁻⁶/K, and the shears are engineering strains. The tensor's principal values are 5.1, 7.9, 25.6×10⁻⁶/K. Zero-point motion alone swells the static cell by 0.39% in volume. The heat capacity at constant pressure adds T·V·α·C·α, which is 0.0330 k per atom at 300 K.

| T (K) | γ = αBV/Cv | α along a (10⁻⁶/K) | along b | along c | α volume | Volume over the static one (%) | Cp (J/(K mol of atoms)) |
| --- | --- | --- | --- | --- | --- | --- | --- |
| 30 | 1.248 | 0.71 | 6.56 | 4.72 | 11.67 | 0.403 | 5.607 |
| 40 | 1.207 | 1.21 | 8.90 | 6.35 | 16.04 | 0.417 | 7.969 |
| 50 | 1.169 | 1.76 | 10.58 | 7.58 | 19.44 | 0.435 | 9.980 |
| 75 | 1.101 | 3.20 | 13.17 | 9.70 | 25.51 | 0.491 | 13.921 |
| 100 | 1.060 | 4.46 | 14.61 | 11.06 | 29.53 | 0.560 | 16.742 |
| 125 | 1.035 | 5.43 | 15.49 | 11.97 | 32.27 | 0.638 | 18.758 |
| 150 | 1.019 | 6.14 | 16.07 | 12.59 | 34.17 | 0.721 | 20.203 |
| 200 | 1.001 | 7.04 | 16.74 | 13.35 | 36.51 | 0.898 | 22.026 |
| 250 | 0.991 | 7.55 | 17.10 | 13.76 | 37.78 | 1.084 | 23.064 |
| 300 | 0.986 | 7.86 | 17.31 | 14.00 | 38.54 | 1.275 | 23.707 |
| 350 | 0.982 | 8.06 | 17.44 | 14.16 | 39.03 | 1.469 | 24.136 |
| 400 | 0.980 | 8.19 | 17.53 | 14.26 | 39.35 | 1.665 | 24.442 |
| 450 | 0.978 | 8.28 | 17.59 | 14.34 | 39.58 | 1.863 | 24.672 |
| 500 | 0.977 | 8.35 | 17.63 | 14.39 | 39.74 | 2.061 | 24.853 |
| 600 | 0.976 | 8.44 | 17.69 | 14.46 | 39.96 | 2.460 | 25.127 |
| 700 | 0.975 | 8.50 | 17.73 | 14.50 | 40.10 | 2.860 | 25.334 |
| 800 | 0.974 | 8.53 | 17.75 | 14.53 | 40.18 | 3.262 | 25.505 |
| 900 | 0.974 | 8.56 | 17.76 | 14.55 | 40.25 | 3.664 | 25.654 |
| 1000 | 0.974 | 8.58 | 17.78 | 14.57 | 40.29 | 4.066 | 25.789 |

Under 30 K the mesh is too coarse for the few modes that count.

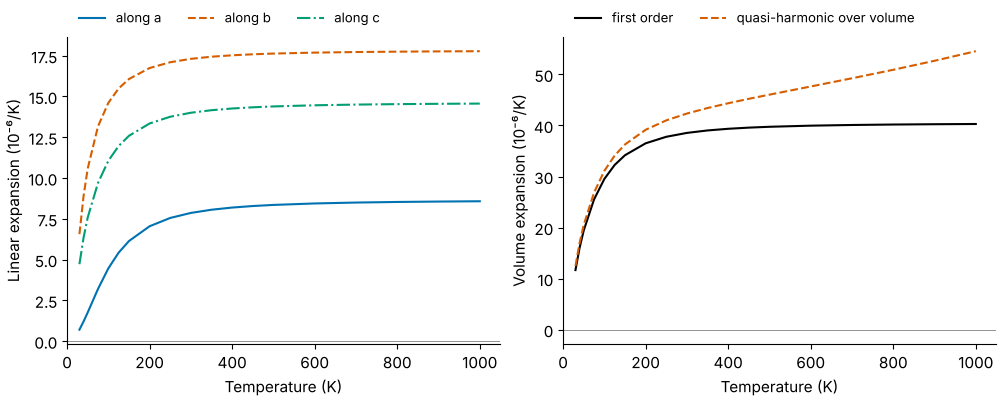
The coefficients of thermal expansion of ordering F2-5, along the conventional cell's axes to first order (left) and of its volume (right). The quasi-harmonic curve ends where its least free energy leaves the volumes in the fit, or at 1,000 K.

#### The quasi-harmonic approximation over volume

At each of these volumes the cell's shape and the atoms were relaxed in the static potential, and the phonons were calculated again. Energies are in meV per atom, the static one being measured from the static minimum.

| Change (%) | Volume (Å³/atom) | Static energy | Static pressure (GPa) | Lowest mode (THz) | Mean (THz) | Phonons' free energy at 0 K | 300 K | 600 K | 900 K | In the fit |
| --- | --- | --- | --- | --- | --- | --- | --- | --- | --- | --- |
| −3.5 | 29.160 | 4.08 | 1.275 | 0.13 | 4.822 | 29.91 | −35.01 | −181.51 | −367.72 | yes |
| −2.0 | 29.613 | 1.29 | 0.699 | 0.15 | 4.759 | 29.52 | −36.20 | −183.79 | −371.13 | yes |
| −1.0 | 29.915 | 0.32 | 0.340 | 0.16 | 4.718 | 29.27 | −37.00 | −185.34 | −373.43 | yes |
| 0.0 | 30.217 | 0.00 | 0.000 | 0.16 | 4.679 | 29.03 | −37.78 | −186.84 | −375.67 | yes |
| 1.0 | 30.519 | 0.31 | −0.321 | 0.16 | 4.640 | 28.78 | −38.59 | −188.40 | −377.99 | yes |
| 2.0 | 30.821 | 1.20 | −0.624 | 0.16 | 4.601 | 28.54 | −39.41 | −189.99 | −380.35 | yes |
| 3.5 | 31.275 | 3.57 | −1.045 | 0.16 | 4.545 | 28.20 | −40.64 | −192.39 | −383.92 | yes |
| 5.0 | 31.728 | 7.07 | −1.429 | 0.16 | 4.492 | 27.87 | −41.82 | −194.67 | −387.33 | yes |
| 7.0 | 32.332 | 13.35 | −1.888 | 0.16 | 4.421 | 27.43 | −43.54 | −198.01 | −392.32 | yes |
| 9.5 | 33.088 | 23.45 | −2.385 | 0.15 | 4.341 | 26.93 | −45.51 | −201.85 | −398.04 | yes |

The static energy is fitted by a third-order Birch–Murnaghan curve, which gives the calculated pressures within 0.01 GPa, and the phonons' free energy by a parabola, which misses it at 300 K by at most 0.059 meV per atom. Their sum F is least at the equilibrium volume. There B = V·∂²F/∂V², α = (∂s/∂V)/B with s the entropy, and Cp = Cv + T·V·B·α².

| T (K) | Volume (Å³/atom) | B (GPa) | α volume (10⁻⁶/K) | The same to first order | Cp (J/(K mol of atoms)) |
| --- | --- | --- | --- | --- | --- |
| 0 | 30.3350 | 32.6 | 0.0 | 0.0 | 0.000 |
| 50 | 30.3488 | 32.5 | 20.5 | 19.4 | 10.022 |
| 75 | 30.3674 | 32.3 | 26.8 | 25.5 | 13.966 |
| 100 | 30.3891 | 32.2 | 31.1 | 29.5 | 16.788 |
| 125 | 30.4136 | 32.0 | 34.1 | 32.3 | 18.805 |
| 150 | 30.4411 | 31.8 | 36.3 | 34.2 | 20.251 |
| 200 | 30.4981 | 31.5 | 39.2 | 36.5 | 22.075 |
| 250 | 30.5599 | 31.1 | 41.0 | 37.8 | 23.117 |
| 300 | 30.6238 | 30.7 | 42.3 | 38.5 | 23.766 |
| 350 | 30.6896 | 30.4 | 43.4 | 39.0 | 24.204 |
| 400 | 30.7563 | 30.0 | 44.4 | 39.4 | 24.521 |
| 450 | 30.8261 | 29.6 | 45.2 | 39.6 | 24.766 |
| 500 | 30.8958 | 29.2 | 46.0 | 39.7 | 24.964 |
| 600 | 31.0411 | 28.4 | 47.6 | 40.0 | 25.281 |
| 700 | 31.1924 | 27.7 | 49.2 | 40.1 | 25.542 |
| 800 | 31.3485 | 26.9 | 50.9 | 40.2 | 25.779 |
| 900 | 31.5115 | 26.1 | 52.7 | 40.2 | 26.009 |
| 1000 | 31.6805 | 25.3 | 54.5 | 40.3 | 26.240 |

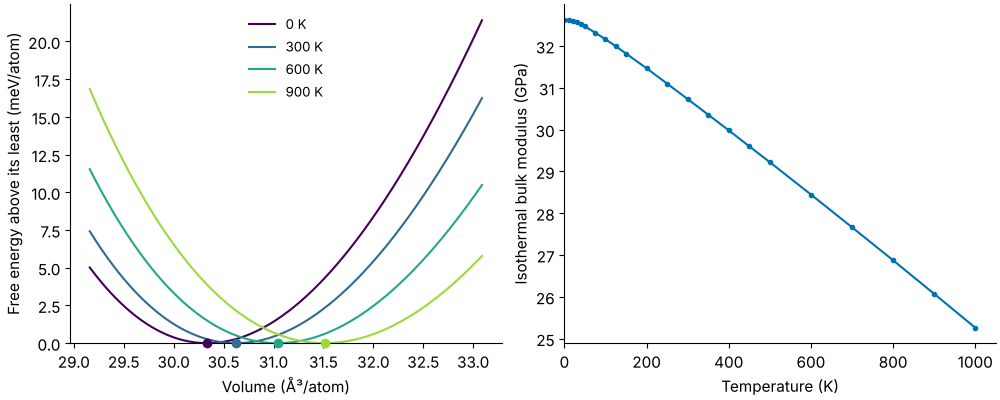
The fitted quasi-harmonic free energy of ordering F2-5 against volume, each curve measured from its own lowest value, with a dot on each minimum that lies inside the range (left). The bulk modulus is the curvature at the minimum (right).

#### Error bars

The first-order calculation was repeated with a supercell of 80 atoms, a mesh of 8×6×4 and strains of ±1.0%. Its lowest mode is 0.15 THz. At 300 K the two runs give the following.

| Run | α along a (10⁻⁶/K) | along b | along c | α volume | γ = αBV/Cv | Static B (GPa) | Cp (J/(K mol of atoms)) | Entropy (J/(K mol of atoms)) |
| --- | --- | --- | --- | --- | --- | --- | --- | --- |
| Main | 7.86 | 17.31 | 14.00 | 38.54 | 0.99 | 32.93 | 23.71 | 38.69 |
| Repeated | 7.50 | 18.63 | 13.86 | 39.33 | 1.00 | 32.77 | 23.72 | 38.78 |

The fit over volume was repeated without an outer volume.

| Fit | B (GPa) | α volume (10⁻⁶/K) |
| --- | --- | --- |
| All volumes | 30.73 | 42.34 |
| Without the smallest | 30.82 | 42.33 |
| Without the largest | 30.57 | 42.64 |

| Value | Source | Arithmetic | Change |
| --- | --- | --- | --- |
| Volume expansion, first order (10⁻⁶/K) | supercell, mesh and strain | 39.33 − 38.54 | 0.79 |
| Volume expansion, first order (10⁻⁶/K) | the two theories | 42.34 − 38.54 | 3.80 |
| Volume expansion, quasi-harmonic over volume (10⁻⁶/K) | the two theories | 38.54 − 42.34 | −3.80 |
| Volume expansion, quasi-harmonic over volume (10⁻⁶/K) | the fit's range | 42.64 − 42.34 | 0.30 |
| Grüneisen parameter, αBV/Cv | supercell, mesh and strain | 1.00 − 0.99 | 0.01 |
| Grüneisen parameter, αBV/Cv | the two theories | 3.80 × 0.0256, which is BV/Cv in 10⁶ K | 0.10 |
| Cp (J/(K mol of atoms)) | supercell, mesh and strain | 23.72 − 23.71 | 0.01 |
| Cp (J/(K mol of atoms)) | the expansion's bar | 2 × 3.88/38.54 × 0.27, which is Cp − Cv | 0.05 |
| Vibrational entropy (J/(K mol of atoms)) | supercell, mesh and strain | 38.78 − 38.69 | 0.09 |
| Static bulk modulus (GPa) | supercell, mesh and strain | 32.77 − 32.93 | −0.16 |
| Bulk modulus, quasi-harmonic over volume (GPa) | the fit's range | 30.57 − 30.73 | −0.16 |

A value's bar is the root of the sum of the squares of its changes, and at least one in the last place that is printed.

### Ordering F2-1

The ordering (P2_1/m, 20 atoms) was taken from DFT and relaxed again in the learned potential, since phonons need a structure at rest in the forces that are used. Its volume went from 30.756 to 30.186 Å³ per atom, a change of −1.9%, and the furthest that an atom moved within the cell was 0.040 Å. The conventional cell is then a = 11.043, b = 4.035 and c = 13.577 Å, with α = 90.0°, β = 93.6° and γ = 90.0°.

The force constants come from moving each of the 20 atoms of the primitive cell by ±0.02 Å along three axes, in a supercell of 180 atoms whose shortest repeat is 18.2 Å. On a mesh of 20×8×6 wave vectors, which avoids Γ, the frequencies reach 11.06 THz and average 4.68 THz. The lowest is 0.19 THz, so none is imaginary.

The mesh's modes are spread as follows, per atom of the crystal. Each mode is divided among the elements by their shares of its kinetic energy.

| Frequency (THz) | All | Al | As | Sn | Cs |
| --- | --- | --- | --- | --- | --- |
| 0.00 to 0.37 | 0.0020 | 0.0001 | 0.0007 | 0.0005 | 0.0006 |
| 0.37 to 0.74 | 0.0154 | 0.0008 | 0.0052 | 0.0042 | 0.0051 |
| 0.74 to 1.11 | 0.0627 | 0.0028 | 0.0184 | 0.0136 | 0.0279 |
| 1.11 to 1.48 | 0.2340 | 0.0056 | 0.0396 | 0.0268 | 0.1619 |
| 1.48 to 1.84 | 0.3222 | 0.0041 | 0.0424 | 0.0414 | 0.2343 |
| 1.84 to 2.21 | 0.2209 | 0.0060 | 0.0515 | 0.0741 | 0.0892 |
| 2.21 to 2.58 | 0.1858 | 0.0109 | 0.0522 | 0.0874 | 0.0354 |
| 2.58 to 2.95 | 0.1536 | 0.0139 | 0.0670 | 0.0539 | 0.0188 |
| 2.95 to 3.32 | 0.1363 | 0.0155 | 0.0753 | 0.0343 | 0.0111 |
| 3.32 to 3.69 | 0.1313 | 0.0169 | 0.0913 | 0.0165 | 0.0066 |
| 3.69 to 4.06 | 0.1361 | 0.0124 | 0.0961 | 0.0223 | 0.0053 |
| 4.06 to 4.43 | 0.0241 | 0.0016 | 0.0178 | 0.0040 | 0.0006 |
| 4.43 to 4.79 | 0.0656 | 0.0048 | 0.0560 | 0.0038 | 0.0010 |
| 4.79 to 5.16 | 0.0540 | 0.0046 | 0.0460 | 0.0030 | 0.0004 |
| 5.16 to 5.53 | 0.0959 | 0.0054 | 0.0779 | 0.0121 | 0.0005 |
| 5.53 to 5.90 | 0.2142 | 0.0044 | 0.1431 | 0.0661 | 0.0006 |
| 5.90 to 6.27 | 0.2298 | 0.0021 | 0.1534 | 0.0739 | 0.0004 |
| 6.27 to 6.64 | 0.1069 | 0.0011 | 0.0683 | 0.0373 | 0.0002 |
| 6.64 to 7.01 | 0.0093 | 0.0001 | 0.0056 | 0.0036 | 0.0000 |
| 8.11 to 8.48 | 0.0500 | 0.0431 | 0.0066 | 0.0002 | 0.0000 |
| 8.48 to 8.85 | 0.0381 | 0.0311 | 0.0053 | 0.0017 | 0.0000 |
| 8.85 to 9.22 | 0.0446 | 0.0346 | 0.0068 | 0.0032 | 0.0000 |
| 9.22 to 9.59 | 0.0691 | 0.0539 | 0.0127 | 0.0024 | 0.0000 |
| 9.59 to 9.96 | 0.1827 | 0.1448 | 0.0298 | 0.0081 | 0.0000 |
| 9.96 to 10.33 | 0.0799 | 0.0646 | 0.0117 | 0.0035 | 0.0000 |
| 10.33 to 10.70 | 0.0780 | 0.0658 | 0.0109 | 0.0013 | 0.0000 |
| 10.70 to 11.06 | 0.0576 | 0.0486 | 0.0083 | 0.0007 | 0.0000 |

#### Heat capacity and entropy

With x = hν/kT, a mode adds k·x²eˣ/(eˣ − 1)² to the heat capacity, k[x/(eˣ − 1) − ln(1 − e⁻ˣ)] to the entropy, and hν/2 + kT ln(1 − e⁻ˣ) to the free energy. These are averaged over the mesh, and given per atom. The mean square frequency is 30.99 THz², which corresponds to a Debye temperature of (h/k)·√(5⟨ν²⟩/3) = 345 K.

| T (K) | Free energy (meV) | Energy (meV) | Entropy (k) | Cv (k) | Cv (J/(g K)) |
| --- | --- | --- | --- | --- | --- |
| 0 | 29.04 | 29.04 | 0.0000 | 0.0000 | 0.0000 |
| 30 | 28.79 | 29.65 | 0.3321 | 0.6735 | 0.0653 |
| 40 | 28.40 | 30.35 | 0.5659 | 0.9573 | 0.0929 |
| 50 | 27.81 | 31.29 | 0.8061 | 1.1986 | 0.1163 |
| 75 | 25.44 | 34.41 | 1.3867 | 1.6702 | 0.1621 |
| 100 | 21.88 | 38.39 | 1.9159 | 2.0063 | 0.1947 |
| 125 | 17.23 | 42.98 | 2.3909 | 2.2457 | 0.2179 |
| 150 | 11.61 | 48.01 | 2.8162 | 2.4162 | 0.2344 |
| 200 | −2.14 | 58.93 | 3.5436 | 2.6290 | 0.2551 |
| 250 | −18.75 | 70.53 | 4.1442 | 2.7472 | 0.2666 |
| 300 | −37.72 | 82.54 | 4.6518 | 2.8181 | 0.2734 |
| 350 | −58.73 | 94.78 | 5.0899 | 2.8634 | 0.2778 |
| 400 | −81.51 | 107.19 | 5.4744 | 2.8938 | 0.2808 |
| 450 | −105.85 | 119.71 | 5.8165 | 2.9153 | 0.2829 |
| 500 | −131.58 | 132.30 | 6.1245 | 2.9309 | 0.2844 |
| 600 | −186.74 | 157.66 | 6.6609 | 2.9515 | 0.2864 |
| 700 | −246.15 | 183.15 | 7.1169 | 2.9642 | 0.2876 |
| 800 | −309.22 | 208.73 | 7.5132 | 2.9725 | 0.2884 |
| 900 | −375.51 | 234.37 | 7.8637 | 2.9782 | 0.2890 |
| 1000 | −444.65 | 260.05 | 8.1777 | 2.9823 | 0.2894 |

#### Stiffness

The cell was strained by ±0.6% in each of the six Voigt directions, with shears as engineering strains, and its atoms were relaxed each time. x, y and z are the Cartesian axes in which the conventional cell's unit vectors are a = (1.000, 0.000, 0.000), b = (0.000, 1.000, 0.000), c = (−0.063, 0.000, 0.998). Stresses are in GPa, and positive in tension.

| Strain | xx | yy | zz | yz | xz | xy | Energy (meV/atom) | Largest shift (Å) |
| --- | --- | --- | --- | --- | --- | --- | --- | --- |
| +xx | 0.329 | 0.153 | 0.127 | 0.000 | 0.036 | 0.000 | 0.186 | 0.018 |
| −xx | −0.331 | −0.159 | −0.143 | 0.000 | −0.040 | 0.000 | 0.188 | 0.024 |
| +yy | 0.155 | 0.500 | 0.058 | 0.000 | 0.024 | 0.000 | 0.284 | 0.013 |
| −yy | −0.158 | −0.518 | −0.060 | 0.000 | −0.026 | 0.000 | 0.292 | 0.014 |
| +zz | 0.131 | 0.055 | 0.376 | 0.000 | 0.041 | 0.000 | 0.213 | 0.036 |
| −zz | −0.136 | −0.060 | −0.373 | 0.000 | −0.041 | 0.000 | 0.212 | 0.043 |
| +yz | −0.001 | 0.001 | 0.000 | 0.056 | 0.000 | 0.024 | 0.032 | 0.014 |
| −yz | 0.000 | 0.001 | 0.000 | −0.056 | 0.000 | −0.024 | 0.032 | 0.014 |
| +xz | 0.039 | 0.025 | 0.041 | 0.000 | 0.101 | 0.000 | 0.056 | 0.008 |
| −xz | −0.037 | −0.025 | −0.042 | 0.000 | −0.100 | 0.000 | 0.057 | 0.008 |
| +xy | −0.004 | −0.002 | −0.002 | 0.024 | 0.000 | 0.176 | 0.100 | 0.013 |
| −xy | −0.004 | −0.002 | −0.002 | −0.024 | 0.000 | −0.176 | 0.100 | 0.013 |

Each column of the stiffness is the difference between two such stresses over 0.012. So C₁₁ = (0.329 − (−0.331))/0.012 = 55.0 GPa. Making the matrix symmetric and giving it the relaxed structure's symmetry changes no entry by more than 0.2 GPa.

| C (GPa) | xx | yy | zz | yz | xz | xy |
| --- | --- | --- | --- | --- | --- | --- |
| xx | 55.0 | 26.0 | 22.4 | 0.0 | 6.3 | 0.0 |
| yy | 26.0 | 84.9 | 9.7 | 0.0 | 4.2 | 0.0 |
| zz | 22.4 | 9.7 | 62.3 | 0.0 | 6.9 | 0.0 |
| yz | 0.0 | 0.0 | 0.0 | 9.3 | 0.0 | 3.9 |
| xz | 6.3 | 4.2 | 6.9 | 0.0 | 16.8 | 0.0 |
| xy | 0.0 | 0.0 | 0.0 | 3.9 | 0.0 | 29.4 |

Its least eigenvalue is 8.5 GPa, so it resists every strain. Its inverse is the compliance S, and one over the sum of S's upper left nine entries is the static bulk modulus under even pressure, 32.6 GPa.

#### Grüneisen parameters

The force constants were calculated again in each of the twelve strained cells. A mode with eigenvector e and angular frequency ω then has γᵢ = −⟨e|∂D/∂εᵢ|e⟩/(2ω²) = −∂ln ω/∂εᵢ, where D is the dynamical matrix, and its volume parameter is the mean of γ along x, y and z. The optical modes at Γ are these. Each tensor is given the relaxed structure's symmetry, since a supercell can have less. Modes within 0.005 THz share their mean. No separate long-range electric term is added to the phonons, so the splitting of longitudinal from transverse optical modes is missing at Γ and rough near it.

| Mode | THz | Mostly | γ xx | γ yy | γ zz | γ volume |
| --- | --- | --- | --- | --- | --- | --- |
| 4 | 0.60 | As 41% | −9.12 | −4.61 | −2.15 | −5.29 |
| 5 | 0.88 | Cs 67% | 3.36 | −0.53 | −1.54 | 0.43 |
| 6 | 0.97 | Cs 63% | 3.09 | 0.52 | 0.18 | 1.26 |
| 7 | 1.19 | Cs 49% | −0.61 | 0.48 | 0.10 | −0.01 |
| 8 | 1.20 | Cs 91% | 4.16 | 0.53 | 0.11 | 1.60 |
| 9 | 1.24 | Cs 50% | 0.24 | 2.01 | 0.61 | 0.96 |
| 10 | 1.40 | Cs 74% | 0.22 | 0.15 | 2.83 | 1.07 |
| 11 | 1.52 | Cs 66% | 5.32 | 1.65 | 0.73 | 2.56 |
| 12 | 1.61 | Cs 83% | 2.94 | 1.47 | 3.73 | 2.71 |
| 13 | 1.65 | Sn 44% | 3.67 | 1.27 | 0.91 | 1.95 |
| 14 | 1.86 | Cs 74% | 0.05 | 0.38 | 4.27 | 1.57 |
| 15 | 1.90 | As 33% | 3.10 | 0.84 | 0.37 | 1.44 |
| 16 | 1.91 | Sn 60% | 1.47 | 0.04 | 0.12 | 0.54 |
| 17 | 1.95 | Cs 77% | 1.44 | 1.04 | 2.25 | 1.57 |
| 18 | 1.96 | Cs 63% | 1.68 | 0.95 | 4.72 | 2.45 |
| 19 | 2.11 | Cs 44% | 2.79 | 1.60 | 2.10 | 2.16 |
| 20 | 2.13 | As 48% | 1.13 | 0.03 | −0.33 | 0.28 |
| 21 | 2.38 | Cs 46% | 3.80 | 2.19 | 0.77 | 2.25 |
| 22 | 2.41 | Cs 57% | 3.63 | 1.85 | 2.16 | 2.54 |
| 23 | 2.60 | As 65% | 1.87 | 0.48 | 0.60 | 0.99 |
| 24 | 2.64 | As 53% | 0.58 | 0.63 | 3.13 | 1.44 |
| 25 | 2.69 | Sn 54% | 1.19 | 0.61 | 1.76 | 1.19 |
| 26 | 2.72 | As 66% | 1.27 | 0.46 | 0.61 | 0.78 |
| 27 | 2.82 | As 51% | 0.56 | 0.64 | 1.69 | 0.96 |
| 28 | 3.00 | As 45% | 1.57 | 1.07 | 1.25 | 1.30 |
| 29 | 3.28 | As 70% | 1.44 | 1.07 | 0.77 | 1.09 |
| 30 | 3.50 | As 78% | 0.80 | −0.08 | 0.34 | 0.35 |
| 31 | 3.54 | As 77% | 0.57 | 1.12 | 1.25 | 0.98 |
| 32 | 3.70 | As 55% | 1.05 | 1.18 | 0.96 | 1.06 |
| 33 | 4.11 | As 64% | 1.01 | 0.79 | 0.85 | 0.88 |
| 34 | 4.43 | As 85% | 0.86 | 0.87 | 1.00 | 0.91 |
| 35 | 4.64 | As 86% | 0.79 | 0.90 | 1.01 | 0.90 |
| 36 | 5.32 | As 82% | 0.50 | 0.67 | 1.43 | 0.87 |
| 37 | 5.43 | As 77% | 0.69 | 0.35 | 1.49 | 0.84 |
| 38 | 5.73 | As 78% | 0.59 | 1.02 | 0.98 | 0.86 |
| 39 | 5.84 | As 67% | 1.04 | 1.50 | 0.45 | 1.00 |
| 40 | 5.85 | As 67% | 1.04 | 1.51 | 0.44 | 1.00 |
| 41 | 5.93 | As 67% | 0.76 | 0.96 | 0.93 | 0.88 |
| 42 | 5.95 | As 64% | 1.02 | 1.43 | 0.35 | 0.93 |
| 43 | 5.96 | As 65% | 1.00 | 1.42 | 0.34 | 0.92 |
| 44 | 5.98 | As 63% | 0.91 | 1.10 | 0.88 | 0.96 |
| 45 | 6.32 | As 61% | 0.76 | 1.42 | 0.62 | 0.93 |
| 46 | 6.33 | As 54% | 0.61 | 1.36 | 0.47 | 0.81 |
| 47 | 6.62 | As 61% | 0.55 | 0.98 | 0.72 | 0.75 |
| 48 | 6.69 | As 59% | 0.61 | 0.60 | 0.95 | 0.72 |
| 49 | 8.56 | Al 87% | 0.47 | 0.38 | 0.68 | 0.51 |
| 50 | 8.92 | Al 80% | 1.22 | 0.45 | 1.36 | 1.01 |
| 51 | 9.25 | Al 74% | 0.37 | 1.80 | 0.31 | 0.82 |
| 52 | 9.49 | Al 79% | 0.49 | 1.96 | 0.51 | 0.99 |
| 53 | 9.61 | Al 74% | 0.95 | 1.88 | 0.47 | 1.10 |
| 54 | 9.63 | Al 74% | 0.94 | 1.85 | 0.47 | 1.09 |
| 55 | 9.72 | Al 78% | 0.82 | 0.40 | 0.89 | 0.70 |
| 56 | 9.80 | Al 78% | 0.83 | 0.47 | 0.73 | 0.68 |
| 57 | 10.30 | Al 86% | 0.86 | 0.88 | 1.08 | 0.94 |
| 58 | 10.79 | Al 84% | 0.69 | 1.02 | 0.86 | 0.86 |
| 59 | 10.89 | Al 78% | 0.32 | 0.91 | 0.42 | 0.55 |
| 60 | 11.06 | Al 87% | 0.55 | 1.09 | 0.60 | 0.75 |

Over the whole mesh, with the branches numbered by frequency at each wave vector:

| Branch | Range (THz) | Mean γ | Its standard deviation | Heat capacity at 300 K (k) | Mostly |
| --- | --- | --- | --- | --- | --- |
| 1 | 0.19 to 1.34 | 0.30 | 0.64 | 0.998 | Cs 54% |
| 2 | 0.23 to 1.39 | 0.56 | 0.54 | 0.997 | Cs 58% |
| 3 | 0.34 to 1.49 | 0.94 | 0.93 | 0.997 | Cs 59% |
| 4 | 0.64 to 1.52 | 1.37 | 0.87 | 0.996 | Cs 67% |
| 5 | 0.83 to 1.64 | 1.53 | 0.49 | 0.996 | Cs 72% |
| 6 | 1.00 to 1.68 | 1.55 | 0.38 | 0.996 | Cs 73% |
| 7 | 1.17 to 1.72 | 1.55 | 0.40 | 0.995 | Cs 76% |
| 8 | 1.21 to 1.75 | 1.54 | 0.38 | 0.995 | Cs 76% |
| 9 | 1.25 to 1.86 | 1.36 | 0.53 | 0.995 | Cs 73% |
| 10 | 1.36 to 1.89 | 1.40 | 0.51 | 0.994 | Cs 75% |
| 11 | 1.44 to 1.92 | 1.47 | 0.48 | 0.994 | Cs 69% |
| 12 | 1.50 to 1.94 | 1.54 | 0.43 | 0.993 | Cs 69% |
| 13 | 1.56 to 2.04 | 1.41 | 0.46 | 0.993 | Cs 54% |
| 14 | 1.61 to 2.09 | 1.34 | 0.43 | 0.992 | Cs 50% |
| 15 | 1.70 to 2.31 | 1.55 | 0.38 | 0.992 | Cs 44% |
| 16 | 1.79 to 2.33 | 1.57 | 0.25 | 0.991 | Sn 37% |
| 17 | 1.86 to 2.45 | 1.16 | 0.41 | 0.990 | Sn 45% |
| 18 | 1.94 to 2.49 | 1.24 | 0.37 | 0.989 | Sn 45% |
| 19 | 1.98 to 2.58 | 1.09 | 0.40 | 0.988 | Sn 49% |
| 20 | 2.01 to 2.61 | 1.02 | 0.39 | 0.988 | Sn 49% |
| 21 | 2.07 to 2.78 | 1.12 | 0.46 | 0.987 | Sn 46% |
| 22 | 2.19 to 2.91 | 0.96 | 0.45 | 0.985 | Sn 44% |
| 23 | 2.43 to 3.15 | 0.88 | 0.29 | 0.983 | As 43% |
| 24 | 2.63 to 3.18 | 0.81 | 0.30 | 0.982 | As 45% |
| 25 | 2.66 to 3.38 | 0.73 | 0.27 | 0.981 | As 52% |
| 26 | 2.75 to 3.40 | 0.81 | 0.21 | 0.979 | As 65% |
| 27 | 2.80 to 3.52 | 0.99 | 0.14 | 0.977 | As 67% |
| 28 | 2.96 to 3.70 | 0.94 | 0.12 | 0.975 | As 69% |
| 29 | 3.24 to 3.86 | 0.94 | 0.23 | 0.973 | As 69% |
| 30 | 3.44 to 3.92 | 0.83 | 0.11 | 0.971 | As 68% |
| 31 | 3.53 to 4.00 | 0.77 | 0.13 | 0.970 | As 69% |
| 32 | 3.64 to 4.06 | 0.77 | 0.10 | 0.967 | As 71% |
| 33 | 4.04 to 4.99 | 0.90 | 0.12 | 0.957 | As 80% |
| 34 | 4.41 to 5.04 | 0.88 | 0.09 | 0.954 | As 85% |
| 35 | 4.60 to 5.28 | 0.84 | 0.11 | 0.951 | As 86% |
| 36 | 5.15 to 5.37 | 0.90 | 0.06 | 0.943 | As 84% |
| 37 | 5.27 to 5.67 | 0.80 | 0.08 | 0.939 | As 76% |
| 38 | 5.67 to 5.73 | 0.86 | 0.04 | 0.934 | As 74% |
| 39 | 5.73 to 5.86 | 1.02 | 0.06 | 0.932 | As 66% |
| 40 | 5.75 to 5.89 | 1.01 | 0.05 | 0.931 | As 65% |
| 41 | 5.80 to 5.93 | 1.04 | 0.08 | 0.930 | As 63% |
| 42 | 5.82 to 5.98 | 1.02 | 0.06 | 0.929 | As 64% |
| 43 | 5.95 to 6.06 | 1.00 | 0.05 | 0.927 | As 66% |
| 44 | 5.98 to 6.09 | 0.99 | 0.06 | 0.926 | As 67% |
| 45 | 6.07 to 6.32 | 0.98 | 0.07 | 0.923 | As 67% |
| 46 | 6.16 to 6.40 | 0.93 | 0.07 | 0.921 | As 64% |
| 47 | 6.37 to 6.62 | 0.81 | 0.04 | 0.916 | As 65% |
| 48 | 6.38 to 6.69 | 0.78 | 0.05 | 0.915 | As 64% |
| 49 | 8.16 to 8.56 | 0.62 | 0.08 | 0.864 | Al 87% |
| 50 | 8.38 to 8.95 | 0.87 | 0.10 | 0.854 | Al 81% |
| 51 | 9.08 to 9.34 | 1.09 | 0.16 | 0.837 | Al 77% |
| 52 | 9.14 to 9.52 | 1.12 | 0.09 | 0.833 | Al 79% |
| 53 | 9.57 to 9.72 | 0.78 | 0.08 | 0.823 | Al 79% |
| 54 | 9.61 to 9.77 | 0.86 | 0.12 | 0.821 | Al 78% |
| 55 | 9.63 to 9.95 | 0.99 | 0.08 | 0.817 | Al 80% |
| 56 | 9.80 to 10.04 | 0.88 | 0.14 | 0.814 | Al 80% |
| 57 | 10.22 to 10.38 | 0.91 | 0.03 | 0.802 | Al 82% |
| 58 | 10.23 to 10.78 | 0.87 | 0.04 | 0.797 | Al 82% |
| 59 | 10.48 to 10.89 | 0.69 | 0.08 | 0.789 | Al 84% |
| 60 | 10.63 to 11.06 | 0.71 | 0.05 | 0.785 | Al 86% |

#### Expansion to first order

Warming at a fixed cell builds up a thermal pressure, positive in compression, whose slope with temperature is Σ c·γᵢ/V over the modes, where c is a mode's heat capacity. Letting the cell yield turns that into α = S·Σ c·γ/V. At 300 K, Cv = 2.8181 k per atom and V = 30.186 Å³ per atom, so Cv/V = 1.2890 MPa/K.

| Direction | γ, weighted by heat capacity | Thermal pressure's slope (MPa/K) | α (10⁻⁶/K) |
| --- | --- | --- | --- |
| xx | 1.097 | 1.414 | 17.59 |
| yy | 0.937 | 1.208 | 7.97 |
| zz | 1.049 | 1.353 | 16.38 |
| yz | 0.000 | 0.000 | 0.00 |
| xz | −0.064 | −0.082 | −20.22 |
| xy | 0.000 | 0.000 | 0.00 |

The first three add up to a volume coefficient of 41.9×10⁻⁶/K, and the shears are engineering strains. The tensor's principal values are 6.9, 8.0, 27.1×10⁻⁶/K. Zero-point motion alone swells the static cell by 0.42% in volume. The heat capacity at constant pressure adds T·V·α·C·α, which is 0.0383 k per atom at 300 K.

| T (K) | γ = αBV/Cv | α along a (10⁻⁶/K) | along b | along c | α volume | Volume over the static one (%) | Cp (J/(K mol of atoms)) |
| --- | --- | --- | --- | --- | --- | --- | --- |
| 30 | 1.384 | 6.51 | 0.72 | 6.58 | 13.07 | 0.430 | 5.603 |
| 40 | 1.334 | 8.92 | 1.24 | 8.70 | 17.91 | 0.446 | 7.969 |
| 50 | 1.287 | 10.66 | 1.80 | 10.26 | 21.64 | 0.465 | 9.982 |
| 75 | 1.203 | 13.32 | 3.26 | 12.83 | 28.17 | 0.528 | 13.925 |
| 100 | 1.152 | 14.80 | 4.52 | 14.38 | 32.43 | 0.604 | 16.748 |
| 125 | 1.122 | 15.72 | 5.50 | 15.41 | 35.32 | 0.689 | 18.768 |
| 150 | 1.102 | 16.31 | 6.22 | 16.10 | 37.33 | 0.780 | 20.217 |
| 200 | 1.079 | 17.01 | 7.14 | 16.93 | 39.79 | 0.974 | 22.051 |
| 250 | 1.068 | 17.38 | 7.66 | 17.39 | 41.14 | 1.176 | 23.098 |
| 300 | 1.061 | 17.59 | 7.97 | 17.66 | 41.94 | 1.384 | 23.749 |
| 350 | 1.057 | 17.73 | 8.17 | 17.82 | 42.46 | 1.595 | 24.187 |
| 400 | 1.055 | 17.82 | 8.31 | 17.94 | 42.80 | 1.809 | 24.501 |
| 450 | 1.053 | 17.88 | 8.41 | 18.02 | 43.04 | 2.023 | 24.740 |
| 500 | 1.051 | 17.93 | 8.48 | 18.08 | 43.21 | 2.239 | 24.929 |
| 600 | 1.050 | 17.99 | 8.57 | 18.15 | 43.45 | 2.672 | 25.220 |
| 700 | 1.049 | 18.03 | 8.63 | 18.20 | 43.59 | 3.107 | 25.443 |
| 800 | 1.048 | 18.05 | 8.66 | 18.23 | 43.68 | 3.544 | 25.630 |
| 900 | 1.047 | 18.07 | 8.69 | 18.25 | 43.74 | 3.981 | 25.795 |
| 1000 | 1.047 | 18.08 | 8.71 | 18.27 | 43.79 | 4.419 | 25.946 |

Under 30 K the mesh is too coarse for the few modes that count.

#### The quasi-harmonic approximation over volume

At each of these volumes the cell's shape and the atoms were relaxed in the static potential, and the phonons were calculated again. Energies are in meV per atom, the static one being measured from the static minimum.

| Change (%) | Volume (Å³/atom) | Static energy | Static pressure (GPa) | Lowest mode (THz) | Mean (THz) | Phonons' free energy at 0 K | 300 K | 600 K | 900 K | In the fit |
| --- | --- | --- | --- | --- | --- | --- | --- | --- | --- | --- |
| −3.5 | 29.129 | 4.00 | 1.243 | 0.19 | 4.824 | 29.93 | −34.82 | −181.13 | −367.15 | yes |
| −2.0 | 29.582 | 1.28 | 0.689 | 0.19 | 4.763 | 29.54 | −36.07 | −183.54 | −370.74 | yes |
| −1.0 | 29.884 | 0.32 | 0.337 | 0.19 | 4.722 | 29.30 | −36.88 | −185.10 | −373.07 | yes |
| 0.0 | 30.186 | 0.00 | 0.000 | 0.19 | 4.681 | 29.04 | −37.72 | −186.74 | −375.51 | yes |
| 1.0 | 30.487 | 0.30 | −0.318 | 0.19 | 4.641 | 28.79 | −38.57 | −188.37 | −377.94 | yes |
| 2.0 | 30.789 | 1.19 | −0.620 | 0.19 | 4.605 | 28.56 | −39.32 | −189.83 | −380.11 | yes |
| 3.5 | 31.242 | 3.55 | −1.043 | 0.18 | 4.547 | 28.21 | −40.60 | −192.30 | −383.79 | yes |
| 5.0 | 31.695 | 7.04 | −1.428 | 0.17 | 4.492 | 27.87 | −41.82 | −194.67 | −387.33 | yes |
| 7.0 | 32.299 | 13.31 | −1.890 | 0.16 | 4.421 | 27.43 | −43.53 | −198.00 | −392.29 | yes |
| 9.5 | 33.053 | 23.43 | −2.392 | 0.15 | 4.341 | 26.93 | −45.59 | −201.99 | −398.26 | yes |

The static energy is fitted by a third-order Birch–Murnaghan curve, which gives the calculated pressures within 0.02 GPa, and the phonons' free energy by a parabola, which misses it at 300 K by at most 0.038 meV per atom. Their sum F is least at the equilibrium volume. There B = V·∂²F/∂V², α = (∂s/∂V)/B with s the entropy, and Cp = Cv + T·V·B·α².

| T (K) | Volume (Å³/atom) | B (GPa) | α volume (10⁻⁶/K) | The same to first order | Cp (J/(K mol of atoms)) |
| --- | --- | --- | --- | --- | --- |
| 0 | 30.3044 | 32.3 | 0.0 | 0.0 | 0.000 |
| 50 | 30.3191 | 32.2 | 21.7 | 21.6 | 10.021 |
| 75 | 30.3387 | 32.0 | 28.2 | 28.2 | 13.967 |
| 100 | 30.3613 | 31.9 | 32.5 | 32.4 | 16.790 |
| 125 | 30.3878 | 31.7 | 35.5 | 35.3 | 18.809 |
| 150 | 30.4153 | 31.6 | 37.7 | 37.3 | 20.257 |
| 200 | 30.4751 | 31.2 | 40.6 | 39.8 | 22.086 |
| 250 | 30.5389 | 30.9 | 42.4 | 41.1 | 23.131 |
| 300 | 30.6046 | 30.5 | 43.7 | 41.9 | 23.784 |
| 350 | 30.6723 | 30.2 | 44.8 | 42.5 | 24.225 |
| 400 | 30.7419 | 29.8 | 45.7 | 42.8 | 24.546 |
| 450 | 30.8126 | 29.5 | 46.5 | 43.0 | 24.793 |
| 500 | 30.8852 | 29.1 | 47.3 | 43.2 | 24.994 |
| 600 | 31.0333 | 28.4 | 48.8 | 43.4 | 25.316 |
| 700 | 31.1873 | 27.7 | 50.3 | 43.6 | 25.581 |
| 800 | 31.3472 | 27.0 | 51.8 | 43.7 | 25.821 |
| 900 | 31.5130 | 26.2 | 53.4 | 43.7 | 26.053 |
| 1000 | 31.6847 | 25.5 | 55.1 | 43.8 | 26.285 |

#### Error bars

The first-order calculation was repeated with a supercell of 80 atoms, a mesh of 14×6×4 and strains of ±1.0%. Its lowest mode is 0.23 THz. At 300 K the two runs give the following.

| Run | α along a (10⁻⁶/K) | along b | along c | α volume | γ = αBV/Cv | Static B (GPa) | Cp (J/(K mol of atoms)) | Entropy (J/(K mol of atoms)) |
| --- | --- | --- | --- | --- | --- | --- | --- | --- |
| Main | 17.59 | 7.97 | 17.66 | 41.94 | 1.06 | 32.61 | 23.75 | 38.68 |
| Repeated | 18.37 | 7.34 | 16.37 | 40.86 | 1.03 | 32.40 | 23.73 | 38.75 |

The fit over volume was repeated without an outer volume.

| Fit | B (GPa) | α volume (10⁻⁶/K) |
| --- | --- | --- |
| All volumes | 30.54 | 43.74 |
| Without the smallest | 30.66 | 43.44 |
| Without the largest | 30.53 | 43.77 |

| Value | Source | Arithmetic | Change |
| --- | --- | --- | --- |
| Volume expansion, first order (10⁻⁶/K) | supercell, mesh and strain | 40.86 − 41.94 | −1.08 |
| Volume expansion, first order (10⁻⁶/K) | the two theories | 43.74 − 41.94 | 1.80 |
| Volume expansion, quasi-harmonic over volume (10⁻⁶/K) | the two theories | 41.94 − 43.74 | −1.80 |
| Volume expansion, quasi-harmonic over volume (10⁻⁶/K) | the fit's range | 43.44 − 43.74 | −0.30 |
| Grüneisen parameter, αBV/Cv | supercell, mesh and strain | 1.03 − 1.06 | −0.03 |
| Grüneisen parameter, αBV/Cv | the two theories | 1.80 × 0.0253, which is BV/Cv in 10⁶ K | 0.05 |
| Cp (J/(K mol of atoms)) | supercell, mesh and strain | 23.73 − 23.75 | −0.02 |
| Cp (J/(K mol of atoms)) | the expansion's bar | 2 × 2.10/41.94 × 0.32, which is Cp − Cv | 0.03 |
| Vibrational entropy (J/(K mol of atoms)) | supercell, mesh and strain | 38.75 − 38.68 | 0.07 |
| Static bulk modulus (GPa) | supercell, mesh and strain | 32.40 − 32.61 | −0.21 |
| Bulk modulus, quasi-harmonic over volume (GPa) | the fit's range | 30.66 − 30.54 | 0.12 |

A value's bar is the root of the sum of the squares of its changes, and at least one in the last place that is printed.

### The polymorph's values

| At 300 K | Value | Error bar | The bar covers | Spread among orderings |
| --- | --- | --- | --- | --- |
| Volume expansion, first order (10⁻⁶/K) | 40.1 | ±3.1 | supercell, mesh and strain; the two theories | 1.7 |
| Volume expansion, quasi-harmonic over volume (10⁻⁶/K) | 43.0 | ±2.9 | the two theories; the fit's range | 0.7 |
| Grüneisen parameter, αBV/Cv | 1.02 | ±0.08 | supercell, mesh and strain; the two theories | 0.04 |
| Cp (J/(K mol of atoms)) | 23.73 | ±0.04 | supercell, mesh and strain; the expansion's bar | 0.02 |
| Vibrational entropy (J/(K mol of atoms)) | 38.69 | ±0.08 | supercell, mesh and strain | 0.01 |
| Static bulk modulus (GPa) | 32.8 | ±0.2 | supercell, mesh and strain | 0.2 |
| Bulk modulus, quasi-harmonic over volume (GPa) | 30.6 | ±0.1 | the fit's range | 0.1 |
| Cp (J/(g K)) | 0.277 | ±0.001 | supercell, mesh and strain; the expansion's bar | 0.000 |
| Debye temperature of the hot limit, from the mean square frequency (K) | 345 | not calculated | nothing | 0 |

The linear expansion of ordering F2-5 at 300 K, to first order and in 10⁻⁶/K, is:

| Run | Along a | Along b | Along c | Least principal value | Middle | Greatest |
| --- | --- | --- | --- | --- | --- | --- |
| Main | 7.9 | 17.3 | 14.0 | 5.1 | 7.9 | 25.6 |
| Repeated with other settings | 7.5 | 18.6 | 13.9 | 5.4 | 7.5 | 26.4 |

Each error bar is the weighted mean of the orderings' own. No bar covers anharmonicity beyond the quasi-harmonic level or the functional's error. No separate long-range electric term is added to the phonons, so the splitting of longitudinal from transverse optical modes is missing at Γ and rough near it. Values above room temperature assume that the phase survives.

## Thermal conductivity of the lattice of polymorph F2

The phonons here are calculated in the learned interatomic potential that was used for the structure search.

Phonons carry heat in two ways. Each mode travels as a particle until it is scattered, which gives κ = Σ c·v·v·τ/V from its heat capacity c, group velocity v and lifetime τ. Where branches lie closer together than their widths, heat also passes between them like a wave. That second part, the coherence, comes from the terms of the Green–Kubo formula that join two different branches at one wave vector, each weighted by a Lorentzian of their difference in frequency with the sum of their widths. It is negligible in simple crystals, but its share grows with temperature, and it can dominate in large or soft cells. Both need the modes' widths, and so the cubic part of the energy.

Polymorph F2 is an ensemble of orderings. The values are for ordering F2-5 (P-1, 40 atoms) and ordering F2-1 (P2_1/m, 20 atoms), which stand for 52% and 44% of its weight at 300 K, each for itself and for any uncalculated orderings that are assigned to it. Its values are their averages with those weights, scaled to add up to one, at every temperature, and a spread is their weighted standard deviation. Each is a periodic ordering, so disorder within a crystal isn't included.

### Ordering F2-5

The structure (40 atoms in the primitive cell) is at rest in the potential, and its harmonic constants come from a supercell of 200 atoms.

#### How anharmonic it is

Six supercells were drawn at each temperature from the harmonic phonons' own distribution of displacements, with zero-point motion and without modes under 0.3 THz. The measure is the rms of the force that the harmonic constants miss, over the rms of the whole force. Perturbation theory is taken here to be rough where that passes 0.4.

| T (K) | All atoms | Al | As | Sn | Cs |
| --- | --- | --- | --- | --- | --- |
| 100 | 0.132 | 0.124 | 0.136 | 0.128 | 0.160 |
| 300 | 0.200 | 0.193 | 0.204 | 0.184 | 0.258 |
| 600 | 0.259 | 0.246 | 0.263 | 0.230 | 0.354 |

#### Third-order force constants

Each atom of the primitive cell was moved by ±0.03 Å along each axis, together with each atom within 6.59 Å of it, in a supercell of 160 atoms. That took 52,992 supercells. From the force F on a third atom, Φ = −[F(+,+) − F(+,−) − F(−,+) + F(−,−)]/(4h²), where h is the step. The constants were kept for the 26,596 ordered sets of three atoms, the first in the primitive cell, that all lie within that range of one another. They should not depend on the order of the three, and averaging over the orders changed them by 1.07%. They should also sum to zero over any one atom, since moving the whole crystal costs nothing. The cut-off breaks that rule slightly, and restoring it changed them by 0.96%.

#### Widths

A mode decays into two others, or merges with one, at a rate given by the golden rule, and its width is that rate over 2π. The sum runs over a mesh of 120 wave vectors, of which 62 are distinct, with tetrahedra for the conservation of energy. Natural isotopes add a width that doesn't depend on temperature. Widths here are full widths in THz, and a lifetime is τ = 1/(2π × width). These are the optical modes at Γ. The rule fails for a mode that is wider than its frequency, and overstates the isotopes' width in a flat branch. No separate long-range electric term is added to the phonons, so the splitting of longitudinal from transverse optical modes is missing at Γ and rough near it.

| Mode | THz | Width at 100 K | 300 K | 600 K | From isotopes | Lifetime at 300 K (ps) |
| --- | --- | --- | --- | --- | --- | --- |
| 4 | 0.60 | 0.0027 | 0.0086 | 0.0172 | 0.0000 | 18.6 |
| 5 | 0.86 | 0.0037 | 0.0120 | 0.0241 | 0.0000 | 13.3 |
| 6 | 1.00 | 0.0035 | 0.0116 | 0.0235 | 0.0000 | 13.7 |
| 7 | 1.18 | 0.0055 | 0.0181 | 0.0365 | 0.0000 | 8.80 |
| 8 | 1.19 | 0.0016 | 0.0058 | 0.0119 | 0.0000 | 27.4 |
| 9 | 1.29 | 0.0034 | 0.0116 | 0.0235 | 0.0000 | 13.7 |
| 10 | 1.34 | 0.0056 | 0.0185 | 0.0374 | 0.0000 | 8.62 |
| 11 | 1.38 | 0.0059 | 0.0194 | 0.0392 | 0.0000 | 8.19 |
| 12 | 1.40 | 0.0064 | 0.0210 | 0.0425 | 0.0000 | 7.56 |
| 13 | 1.41 | 0.0068 | 0.0224 | 0.0453 | 0.0000 | 7.09 |
| 14 | 1.43 | 0.0058 | 0.0198 | 0.0402 | 0.0000 | 8.04 |
| 15 | 1.50 | 0.0092 | 0.0302 | 0.0611 | 0.0000 | 5.26 |
| 16 | 1.51 | 0.0053 | 0.0176 | 0.0356 | 0.0000 | 9.03 |
| 17 | 1.52 | 0.0070 | 0.0230 | 0.0465 | 0.0000 | 6.91 |
| 18 | 1.53 | 0.0046 | 0.0153 | 0.0311 | 0.0000 | 10.3 |
| 19 | 1.55 | 0.0060 | 0.0201 | 0.0407 | 0.0000 | 7.90 |
| 20 | 1.56 | 0.0064 | 0.0209 | 0.0423 | 0.0000 | 7.60 |
| 21 | 1.67 | 0.0060 | 0.0196 | 0.0395 | 0.0001 | 8.09 |
| 22 | 1.73 | 0.0043 | 0.0143 | 0.0290 | 0.0001 | 11.0 |
| 23 | 1.75 | 0.0040 | 0.0134 | 0.0272 | 0.0001 | 11.8 |
| 24 | 1.86 | 0.0052 | 0.0169 | 0.0341 | 0.0001 | 9.37 |
| 25 | 1.87 | 0.0050 | 0.0166 | 0.0336 | 0.0001 | 9.56 |
| 26 | 1.88 | 0.0079 | 0.0260 | 0.0524 | 0.0001 | 6.10 |
| 27 | 1.93 | 0.0099 | 0.0323 | 0.0652 | 0.0002 | 4.90 |
| 28 | 1.94 | 0.0080 | 0.0258 | 0.0520 | 0.0001 | 6.16 |
| 29 | 1.98 | 0.0052 | 0.0171 | 0.0346 | 0.0003 | 9.14 |
| 30 | 1.98 | 0.0098 | 0.0319 | 0.0645 | 0.0002 | 4.95 |
| 31 | 2.03 | 0.0096 | 0.0315 | 0.0636 | 0.0010 | 4.89 |
| 32 | 2.03 | 0.0063 | 0.0208 | 0.0420 | 0.0006 | 7.43 |
| 33 | 2.09 | 0.0141 | 0.0443 | 0.0890 | 0.0003 | 3.57 |
| 34 | 2.15 | 0.0054 | 0.0180 | 0.0364 | 0.0005 | 8.60 |
| 35 | 2.21 | 0.0067 | 0.0222 | 0.0449 | 0.0006 | 6.96 |
| 36 | 2.23 | 0.0076 | 0.0246 | 0.0496 | 0.0009 | 6.24 |
| 37 | 2.25 | 0.0066 | 0.0211 | 0.0426 | 0.0005 | 7.37 |
| 38 | 2.37 | 0.0080 | 0.0263 | 0.0531 | 0.0010 | 5.84 |
| 39 | 2.42 | 0.0165 | 0.0534 | 0.1077 | 0.0007 | 2.94 |
| 40 | 2.45 | 0.0129 | 0.0417 | 0.0840 | 0.0017 | 3.67 |
| 41 | 2.48 | 0.0125 | 0.0395 | 0.0794 | 0.0018 | 3.85 |
| 42 | 2.50 | 0.0138 | 0.0441 | 0.0889 | 0.0011 | 3.51 |
| 43 | 2.57 | 0.0133 | 0.0425 | 0.0855 | 0.0003 | 3.72 |
| 44 | 2.61 | 0.0122 | 0.0379 | 0.0762 | 0.0006 | 4.13 |
| 45 | 2.66 | 0.0245 | 0.0776 | 0.1562 | 0.0000 | 2.05 |
| 46 | 2.69 | 0.0108 | 0.0337 | 0.0677 | 0.0005 | 4.65 |
| 47 | 2.79 | 0.0135 | 0.0411 | 0.0824 | 0.0009 | 3.79 |
| 48 | 2.88 | 0.0170 | 0.0521 | 0.1046 | 0.0012 | 2.98 |
| 49 | 3.05 | 0.0191 | 0.0580 | 0.1163 | 0.0008 | 2.71 |
| 50 | 3.09 | 0.0237 | 0.0712 | 0.1426 | 0.0008 | 2.21 |
| 51 | 3.21 | 0.0260 | 0.0791 | 0.1586 | 0.0001 | 2.01 |
| 52 | 3.26 | 0.0247 | 0.0750 | 0.1505 | 0.0001 | 2.12 |
| 53 | 3.31 | 0.0233 | 0.0711 | 0.1428 | 0.0002 | 2.23 |
| 54 | 3.34 | 0.0222 | 0.0670 | 0.1343 | 0.0002 | 2.37 |
| 55 | 3.38 | 0.0163 | 0.0505 | 0.1017 | 0.0000 | 3.15 |
| 56 | 3.39 | 0.0226 | 0.0689 | 0.1383 | 0.0001 | 2.31 |
| 57 | 3.40 | 0.0223 | 0.0674 | 0.1350 | 0.0002 | 2.35 |
| 58 | 3.50 | 0.0141 | 0.0451 | 0.0911 | 0.0000 | 3.53 |
| 59 | 3.65 | 0.0248 | 0.0759 | 0.1525 | 0.0001 | 2.10 |
| 60 | 3.73 | 0.0163 | 0.0504 | 0.1012 | 0.0009 | 3.11 |
| 61 | 3.86 | 0.0245 | 0.0787 | 0.1592 | 0.0010 | 2.00 |
| 62 | 3.87 | 0.0246 | 0.0773 | 0.1560 | 0.0011 | 2.03 |
| 63 | 3.94 | 0.0246 | 0.0786 | 0.1591 | 0.0001 | 2.02 |
| 64 | 3.99 | 0.0243 | 0.0760 | 0.1533 | 0.0002 | 2.09 |
| 65 | 4.12 | 0.0218 | 0.0678 | 0.1363 | 0.0009 | 2.32 |
| 66 | 4.44 | 0.0268 | 0.0817 | 0.1640 | 0.0001 | 1.95 |
| 67 | 4.67 | 0.0344 | 0.1034 | 0.2075 | 0.0001 | 1.54 |
| 68 | 4.87 | 0.0236 | 0.0714 | 0.1434 | 0.0001 | 2.23 |
| 69 | 4.93 | 0.0221 | 0.0683 | 0.1376 | 0.0002 | 2.32 |
| 70 | 5.26 | 0.0148 | 0.0458 | 0.0923 | 0.0001 | 3.46 |
| 71 | 5.26 | 0.0170 | 0.0524 | 0.1056 | 0.0002 | 3.02 |
| 72 | 5.40 | 0.0229 | 0.0725 | 0.1466 | 0.0004 | 2.18 |
| 73 | 5.51 | 0.0092 | 0.0280 | 0.0562 | 0.0005 | 5.60 |
| 74 | 5.69 | 0.0062 | 0.0195 | 0.0393 | 0.0098 | 5.44 |
| 75 | 5.70 | 0.0066 | 0.0215 | 0.0437 | 0.0144 | 4.43 |
| 76 | 5.73 | 0.0216 | 0.0649 | 0.1303 | 0.0009 | 2.42 |
| 77 | 5.73 | 0.0213 | 0.0626 | 0.1254 | 0.0004 | 2.52 |
| 78 | 5.77 | 0.0089 | 0.0266 | 0.0533 | 0.0034 | 5.31 |
| 79 | 5.77 | 0.0071 | 0.0202 | 0.0403 | 0.0054 | 6.21 |
| 80 | 5.78 | 0.0223 | 0.0698 | 0.1410 | 0.0042 | 2.15 |
| 81 | 5.84 | 0.0092 | 0.0263 | 0.0524 | 0.0007 | 5.91 |
| 82 | 5.89 | 0.0073 | 0.0212 | 0.0423 | 0.0097 | 5.15 |
| 83 | 5.89 | 0.0088 | 0.0255 | 0.0511 | 0.0100 | 4.48 |
| 84 | 5.92 | 0.0110 | 0.0325 | 0.0652 | 0.0039 | 4.36 |
| 85 | 5.99 | 0.0092 | 0.0270 | 0.0540 | 0.0026 | 5.37 |
| 86 | 5.99 | 0.0102 | 0.0316 | 0.0638 | 0.0033 | 4.56 |
| 87 | 6.01 | 0.0092 | 0.0287 | 0.0581 | 0.0042 | 4.83 |
| 88 | 6.02 | 0.0090 | 0.0264 | 0.0529 | 0.0035 | 5.31 |
| 89 | 6.16 | 0.0091 | 0.0265 | 0.0531 | 0.0104 | 4.31 |
| 90 | 6.22 | 0.0109 | 0.0319 | 0.0638 | 0.0115 | 3.67 |
| 91 | 6.28 | 0.0115 | 0.0326 | 0.0649 | 0.0000 | 4.88 |
| 92 | 6.32 | 0.0082 | 0.0253 | 0.0509 | 0.0072 | 4.90 |
| 93 | 6.44 | 0.0133 | 0.0379 | 0.0756 | 0.0121 | 3.18 |
| 94 | 6.49 | 0.0085 | 0.0249 | 0.0498 | 0.0000 | 6.39 |
| 95 | 6.57 | 0.0113 | 0.0327 | 0.0652 | 0.0117 | 3.59 |
| 96 | 6.65 | 0.0120 | 0.0351 | 0.0703 | 0.0015 | 4.34 |
| 97 | 8.35 | 0.0216 | 0.0669 | 0.1350 | 0.0000 | 2.38 |
| 98 | 8.36 | 0.0218 | 0.0673 | 0.1357 | 0.0000 | 2.36 |
| 99 | 8.60 | 0.0358 | 0.1107 | 0.2232 | 0.0000 | 1.44 |
| 100 | 8.89 | 0.0330 | 0.1083 | 0.2194 | 0.0003 | 1.47 |
| 101 | 9.05 | 0.0215 | 0.0600 | 0.1193 | 0.0011 | 2.60 |
| 102 | 9.07 | 0.0193 | 0.0547 | 0.1089 | 0.0006 | 2.88 |
| 103 | 9.23 | 0.0205 | 0.0557 | 0.1105 | 0.0000 | 2.86 |
| 104 | 9.37 | 0.0180 | 0.0485 | 0.0960 | 0.0000 | 3.28 |
| 105 | 9.40 | 0.0263 | 0.0656 | 0.1286 | 0.0004 | 2.41 |
| 106 | 9.48 | 0.0535 | 0.1270 | 0.2472 | 0.0000 | 1.25 |
| 107 | 9.59 | 0.0210 | 0.0536 | 0.1054 | 0.0001 | 2.97 |
| 108 | 9.60 | 0.0185 | 0.0465 | 0.0912 | 0.0000 | 3.43 |
| 109 | 9.69 | 0.0198 | 0.0474 | 0.0924 | 0.0001 | 3.35 |
| 110 | 9.69 | 0.0201 | 0.0490 | 0.0957 | 0.0002 | 3.23 |
| 111 | 9.83 | 0.0106 | 0.0258 | 0.0503 | 0.0002 | 6.12 |
| 112 | 9.86 | 0.0153 | 0.0362 | 0.0705 | 0.0000 | 4.39 |
| 113 | 10.31 | 0.0453 | 0.1150 | 0.2254 | 0.0001 | 1.38 |
| 114 | 10.58 | 0.0176 | 0.0411 | 0.0797 | 0.0002 | 3.86 |
| 115 | 10.66 | 0.0278 | 0.0654 | 0.1270 | 0.0004 | 2.42 |
| 116 | 10.71 | 0.0330 | 0.0803 | 0.1564 | 0.0001 | 1.98 |
| 117 | 10.72 | 0.0345 | 0.0834 | 0.1625 | 0.0000 | 1.91 |
| 118 | 10.81 | 0.0194 | 0.0483 | 0.0943 | 0.0002 | 3.28 |
| 119 | 10.88 | 0.0337 | 0.0821 | 0.1599 | 0.0001 | 1.94 |
| 120 | 11.07 | 0.0334 | 0.0793 | 0.1540 | 0.0000 | 2.01 |

Over the whole mesh at 300 K, with the branches numbered by frequency and the means weighted by heat capacity:

| Branch | Mean THz | Heat capacity (kJ/(m³ K)) | Mean speed (km/s) | Mean width (THz) | Particle conductivity (mW/(m K)) |
| --- | --- | --- | --- | --- | --- |
| 1 | 0.76 | 11.3 | 1.541 | 0.0098 | 199.0 |
| 2 | 0.90 | 11.3 | 1.302 | 0.0104 | 171.9 |
| 3 | 1.00 | 11.3 | 1.169 | 0.0117 | 107.2 |
| 4 | 1.10 | 11.4 | 1.240 | 0.0124 | 115.6 |
| 5 | 1.18 | 11.4 | 0.876 | 0.0131 | 59.7 |
| 6 | 1.23 | 11.4 | 0.586 | 0.0139 | 24.0 |
| 7 | 1.28 | 11.4 | 0.547 | 0.0150 | 18.3 |
| 8 | 1.31 | 11.4 | 0.517 | 0.0152 | 14.0 |
| 9 | 1.34 | 11.4 | 0.495 | 0.0163 | 12.4 |
| 10 | 1.37 | 11.4 | 0.449 | 0.0171 | 9.4 |
| 11 | 1.41 | 11.4 | 0.427 | 0.0184 | 8.0 |
| 12 | 1.43 | 11.4 | 0.470 | 0.0192 | 10.7 |
| 13 | 1.46 | 11.4 | 0.448 | 0.0193 | 10.0 |
| 14 | 1.49 | 11.4 | 0.510 | 0.0196 | 11.7 |
| 15 | 1.52 | 11.4 | 0.467 | 0.0198 | 12.3 |
| 16 | 1.55 | 11.4 | 0.444 | 0.0201 | 8.1 |
| 17 | 1.58 | 11.4 | 0.385 | 0.0215 | 5.7 |
| 18 | 1.61 | 11.4 | 0.352 | 0.0214 | 5.1 |
| 19 | 1.64 | 11.4 | 0.397 | 0.0217 | 5.9 |
| 20 | 1.67 | 11.4 | 0.420 | 0.0196 | 7.6 |
| 21 | 1.70 | 11.4 | 0.410 | 0.0198 | 7.2 |
| 22 | 1.74 | 11.3 | 0.412 | 0.0201 | 6.9 |
| 23 | 1.77 | 11.3 | 0.373 | 0.0196 | 5.8 |
| 24 | 1.79 | 11.3 | 0.381 | 0.0204 | 5.4 |
| 25 | 1.82 | 11.3 | 0.327 | 0.0198 | 4.3 |
| 26 | 1.85 | 11.3 | 0.335 | 0.0201 | 4.6 |
| 27 | 1.88 | 11.3 | 0.366 | 0.0217 | 5.1 |
| 28 | 1.91 | 11.3 | 0.358 | 0.0221 | 4.3 |
| 29 | 1.96 | 11.3 | 0.356 | 0.0226 | 4.2 |
| 30 | 2.00 | 11.3 | 0.400 | 0.0233 | 5.3 |
| 31 | 2.04 | 11.3 | 0.409 | 0.0229 | 6.0 |
| 32 | 2.08 | 11.3 | 0.395 | 0.0228 | 6.3 |
| 33 | 2.13 | 11.3 | 0.474 | 0.0262 | 7.6 |
| 34 | 2.18 | 11.3 | 0.447 | 0.0274 | 5.9 |
| 35 | 2.22 | 11.3 | 0.463 | 0.0284 | 6.2 |
| 36 | 2.27 | 11.3 | 0.456 | 0.0300 | 5.4 |
| 37 | 2.32 | 11.3 | 0.497 | 0.0323 | 6.1 |
| 38 | 2.37 | 11.3 | 0.459 | 0.0335 | 5.9 |
| 39 | 2.42 | 11.3 | 0.455 | 0.0327 | 5.4 |
| 40 | 2.46 | 11.3 | 0.489 | 0.0325 | 5.8 |
| 41 | 2.53 | 11.3 | 0.458 | 0.0317 | 6.8 |
| 42 | 2.56 | 11.3 | 0.472 | 0.0319 | 7.0 |
| 43 | 2.62 | 11.3 | 0.471 | 0.0367 | 5.7 |
| 44 | 2.70 | 11.2 | 0.421 | 0.0396 | 3.3 |
| 45 | 2.76 | 11.2 | 0.334 | 0.0495 | 1.9 |
| 46 | 2.81 | 11.2 | 0.393 | 0.0479 | 3.5 |
| 47 | 2.87 | 11.2 | 0.477 | 0.0485 | 4.7 |
| 48 | 2.91 | 11.2 | 0.413 | 0.0493 | 3.9 |
| 49 | 3.01 | 11.2 | 0.498 | 0.0597 | 3.2 |
| 50 | 3.08 | 11.2 | 0.434 | 0.0707 | 2.1 |
| 51 | 3.17 | 11.2 | 0.259 | 0.0823 | 0.8 |
| 52 | 3.21 | 11.2 | 0.236 | 0.0865 | 0.7 |
| 53 | 3.26 | 11.2 | 0.282 | 0.0744 | 0.9 |
| 54 | 3.30 | 11.2 | 0.284 | 0.0680 | 0.9 |
| 55 | 3.37 | 11.1 | 0.312 | 0.0666 | 1.2 |
| 56 | 3.43 | 11.1 | 0.331 | 0.0619 | 1.5 |
| 57 | 3.52 | 11.1 | 0.376 | 0.0562 | 2.1 |
| 58 | 3.63 | 11.1 | 0.252 | 0.0550 | 1.0 |
| 59 | 3.70 | 11.1 | 0.451 | 0.0578 | 3.6 |
| 60 | 3.79 | 11.1 | 0.516 | 0.0574 | 5.6 |
| 61 | 3.87 | 11.1 | 0.260 | 0.0676 | 0.8 |
| 62 | 3.92 | 11.1 | 0.292 | 0.0643 | 1.2 |
| 63 | 3.97 | 11.0 | 0.193 | 0.0628 | 0.4 |
| 64 | 4.01 | 11.0 | 0.163 | 0.0603 | 0.3 |
| 65 | 4.24 | 11.0 | 0.915 | 0.0794 | 11.6 |
| 66 | 4.45 | 11.0 | 0.158 | 0.0814 | 0.2 |
| 67 | 4.65 | 10.9 | 0.302 | 0.1028 | 1.1 |
| 68 | 4.73 | 10.9 | 0.317 | 0.0864 | 1.2 |
| 69 | 4.87 | 10.9 | 0.606 | 0.0826 | 4.9 |
| 70 | 5.11 | 10.8 | 0.616 | 0.0510 | 5.9 |
| 71 | 5.20 | 10.8 | 0.193 | 0.0500 | 0.6 |
| 72 | 5.32 | 10.8 | 0.413 | 0.0572 | 2.1 |
| 73 | 5.42 | 10.7 | 0.337 | 0.0403 | 1.9 |
| 74 | 5.54 | 10.7 | 0.540 | 0.0487 | 4.3 |
| 75 | 5.70 | 10.7 | 0.125 | 0.0389 | 0.3 |
| 76 | 5.72 | 10.7 | 0.132 | 0.0455 | 0.3 |
| 77 | 5.74 | 10.7 | 0.104 | 0.0543 | 0.2 |
| 78 | 5.76 | 10.6 | 0.080 | 0.0543 | 0.1 |
| 79 | 5.78 | 10.6 | 0.117 | 0.0419 | 0.3 |
| 80 | 5.80 | 10.6 | 0.099 | 0.0359 | 0.2 |
| 81 | 5.82 | 10.6 | 0.114 | 0.0324 | 0.3 |
| 82 | 5.87 | 10.6 | 0.139 | 0.0323 | 0.5 |
| 83 | 5.89 | 10.6 | 0.146 | 0.0324 | 0.4 |
| 84 | 5.92 | 10.6 | 0.102 | 0.0335 | 0.2 |
| 85 | 5.96 | 10.6 | 0.104 | 0.0299 | 0.2 |
| 86 | 6.00 | 10.6 | 0.186 | 0.0307 | 0.8 |
| 87 | 6.04 | 10.6 | 0.141 | 0.0337 | 0.4 |
| 88 | 6.09 | 10.6 | 0.289 | 0.0303 | 1.9 |
| 89 | 6.16 | 10.5 | 0.123 | 0.0354 | 0.4 |
| 90 | 6.20 | 10.5 | 0.190 | 0.0336 | 0.9 |
| 91 | 6.24 | 10.5 | 0.156 | 0.0337 | 0.5 |
| 92 | 6.31 | 10.5 | 0.091 | 0.0361 | 0.2 |
| 93 | 6.40 | 10.5 | 0.212 | 0.0365 | 0.9 |
| 94 | 6.43 | 10.5 | 0.144 | 0.0358 | 0.4 |
| 95 | 6.58 | 10.4 | 0.078 | 0.0523 | 0.1 |
| 96 | 6.62 | 10.4 | 0.105 | 0.0429 | 0.2 |
| 97 | 8.24 | 9.9 | 0.362 | 0.0670 | 1.5 |
| 98 | 8.40 | 9.8 | 0.583 | 0.0694 | 2.7 |
| 99 | 8.57 | 9.8 | 0.310 | 0.0833 | 0.8 |
| 100 | 8.83 | 9.7 | 0.399 | 0.0964 | 1.0 |
| 101 | 9.07 | 9.6 | 0.171 | 0.0653 | 0.3 |
| 102 | 9.13 | 9.6 | 0.222 | 0.0598 | 0.5 |
| 103 | 9.27 | 9.5 | 0.229 | 0.0696 | 0.5 |
| 104 | 9.34 | 9.5 | 0.251 | 0.0629 | 0.6 |
| 105 | 9.40 | 9.5 | 0.165 | 0.0687 | 0.2 |
| 106 | 9.46 | 9.5 | 0.138 | 0.0949 | 0.1 |
| 107 | 9.57 | 9.4 | 0.170 | 0.0482 | 0.4 |
| 108 | 9.63 | 9.4 | 0.120 | 0.0473 | 0.2 |
| 109 | 9.69 | 9.4 | 0.091 | 0.0527 | 0.1 |
| 110 | 9.73 | 9.4 | 0.171 | 0.0467 | 0.4 |
| 111 | 9.80 | 9.3 | 0.132 | 0.0401 | 0.4 |
| 112 | 9.98 | 9.3 | 0.319 | 0.0303 | 2.1 |
| 113 | 10.32 | 9.1 | 0.264 | 0.1183 | 0.5 |
| 114 | 10.52 | 9.1 | 0.172 | 0.0525 | 0.3 |
| 115 | 10.60 | 9.0 | 0.272 | 0.0711 | 0.6 |
| 116 | 10.64 | 9.0 | 0.257 | 0.0696 | 0.6 |
| 117 | 10.69 | 9.0 | 0.188 | 0.0756 | 0.3 |
| 118 | 10.72 | 9.0 | 0.240 | 0.0757 | 0.5 |
| 119 | 10.77 | 9.0 | 0.363 | 0.0967 | 0.9 |
| 120 | 10.90 | 8.9 | 0.377 | 0.0570 | 1.4 |

The heat capacity comes to 1.29 MJ/(m³ K), and the last column to 1.05 W/(m K). The mean mode moves at 0.37 km/s and has a width of 0.044 THz, against a mean spacing between branches of 11.06/120 = 0.092 THz. Weighted by the particle conductivity, the median speed is 1.46 km/s, the median lifetime 13 ps and the median mean free path 20 nm.

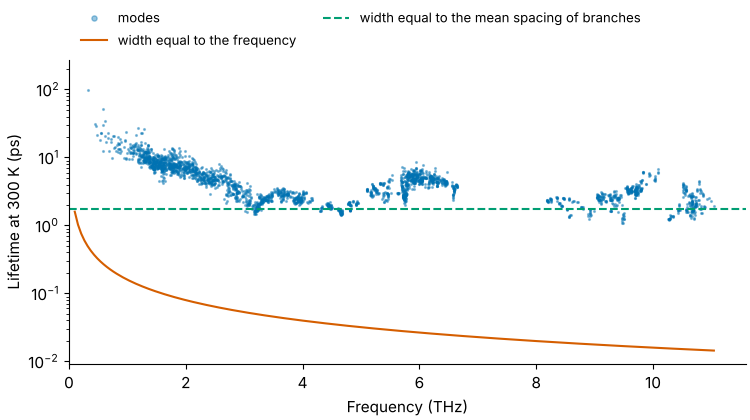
The lifetimes at 300 K of 2,500 modes of ordering F2-5, picked at random from the mesh's distinct wave vectors. Modes below the dashed line overlap their neighbours, as do some above it where branches crowd. Below the solid line a mode would hardly oscillate, and none of those drawn lies there.

#### The conductivity

Conductivities are in W/(m K). x, y and z are the Cartesian axes in which the conventional cell's unit vectors are a = (1.000, 0.000, 0.000), b = (0.000, 1.000, 0.000), c = (−0.284, −0.059, 0.957).

| T (K) | xx | yy | zz | yz | xz | xy | Mean as particles | Mean between branches | Mean in total | Width ÷ frequency, capped at 100%, mean by heat capacity |
| --- | --- | --- | --- | --- | --- | --- | --- | --- | --- | --- |
| 50 | 9.767 | 6.114 | 5.489 | 0.866 | 0.149 | 0.021 | 7.049 | 0.074 | 7.124 | 0.2% |
| 100 | 4.849 | 2.754 | 2.489 | 0.410 | 0.063 | 0.012 | 3.231 | 0.133 | 3.364 | 0.4% |
| 150 | 3.348 | 1.827 | 1.666 | 0.281 | 0.039 | 0.009 | 2.122 | 0.159 | 2.281 | 0.6% |
| 200 | 2.601 | 1.392 | 1.280 | 0.221 | 0.027 | 0.008 | 1.584 | 0.173 | 1.758 | 0.8% |
| 300 | 1.846 | 0.972 | 0.908 | 0.163 | 0.017 | 0.007 | 1.054 | 0.188 | 1.242 | 1.1% |
| 400 | 1.463 | 0.768 | 0.728 | 0.134 | 0.012 | 0.006 | 0.790 | 0.196 | 0.986 | 1.5% |
| 500 | 1.230 | 0.647 | 0.621 | 0.118 | 0.010 | 0.006 | 0.632 | 0.200 | 0.832 | 1.9% |
| 600 | 1.072 | 0.567 | 0.550 | 0.107 | 0.009 | 0.006 | 0.527 | 0.203 | 0.730 | 2.2% |
| 750 | 0.912 | 0.489 | 0.480 | 0.096 | 0.008 | 0.006 | 0.422 | 0.205 | 0.627 | 2.8% |
| 900 | 0.803 | 0.437 | 0.434 | 0.088 | 0.007 | 0.005 | 0.352 | 0.207 | 0.558 | 3.3% |

At 300 K the principal values are 0.775, 1.11 and 1.85, and the terms between branches give 15% of the mean. From 300 to 600 K the mean goes as T to the power −0.77, where particles with a classical heat capacity would give −1. The value at 50 K hangs on few modes, and is the least sure.

With the heat capacity C, the mean conductivity gives the diffusivity κ/C, which sets how fast a change of temperature spreads, and the effusivity √(κC), which sets how much heat a surface takes up.

| T (K) | κ (W/(m K)) | C (MJ/(m³ K)) | Diffusivity (mm²/s) | Effusivity (W √s/(m² K)) |
| --- | --- | --- | --- | --- |
| 100 | 3.36 | 0.917 | 3.67 | 1760 |
| 300 | 1.24 | 1.29 | 0.965 | 1260 |
| 600 | 0.730 | 1.35 | 0.541 | 990 |

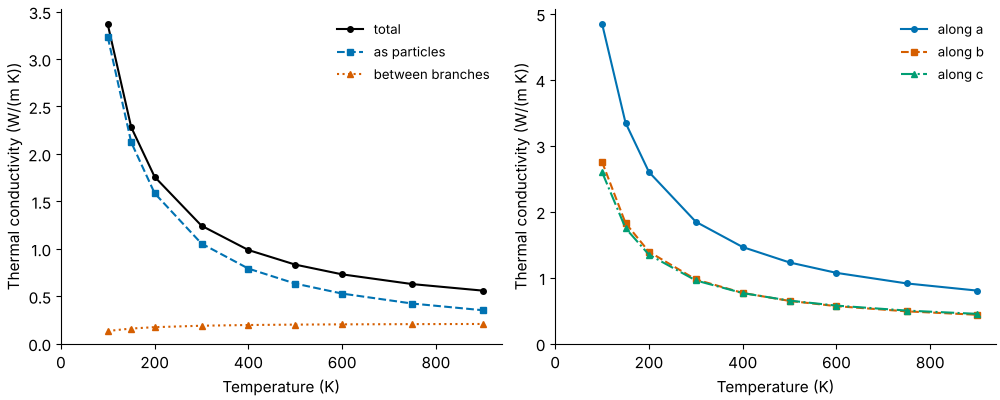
The lattice's thermal conductivity of ordering F2-5, from the first run (on a mesh, with Lorentzian lines), as the mean over directions with its two parts (left), and in total along the conventional cell's axes (right).

#### Which phonons carry it

| Frequency (THz) | Particle conductivity at 300 K (mW/(m K)) |
| --- | --- |
| 0.00 to 0.55 | 116.6 |
| 0.55 to 1.11 | 466.0 |
| 1.11 to 1.66 | 228.2 |
| 1.66 to 2.21 | 87.3 |
| 2.21 to 2.77 | 55.1 |
| 2.77 to 3.32 | 22.5 |
| 3.32 to 3.88 | 15.4 |
| 3.88 to 4.43 | 14.1 |
| 4.43 to 4.98 | 10.4 |
| 4.98 to 5.54 | 10.3 |
| 5.54 to 6.09 | 6.1 |
| 6.09 to 6.64 | 5.1 |
| 6.64 to 7.20 | 0.0 |
| 7.20 to 7.75 | 0.0 |
| 7.75 to 8.30 | 1.5 |
| 8.30 to 8.86 | 4.1 |
| 8.86 to 9.41 | 2.5 |
| 9.41 to 9.96 | 2.4 |
| 9.96 to 10.52 | 2.0 |
| 10.52 to 11.07 | 4.5 |

| Mean free path up to (nm) | Share of the particle conductivity |
| --- | --- |
| 0.48 | 0.3% |
| 0.96 | 1.8% |
| 1.9 | 6.1% |
| 3.9 | 15.0% |
| 7.7 | 29.8% |
| 15 | 42.5% |
| 31 | 67.0% |
| 62 | 84.0% |
| 124 | 98.1% |

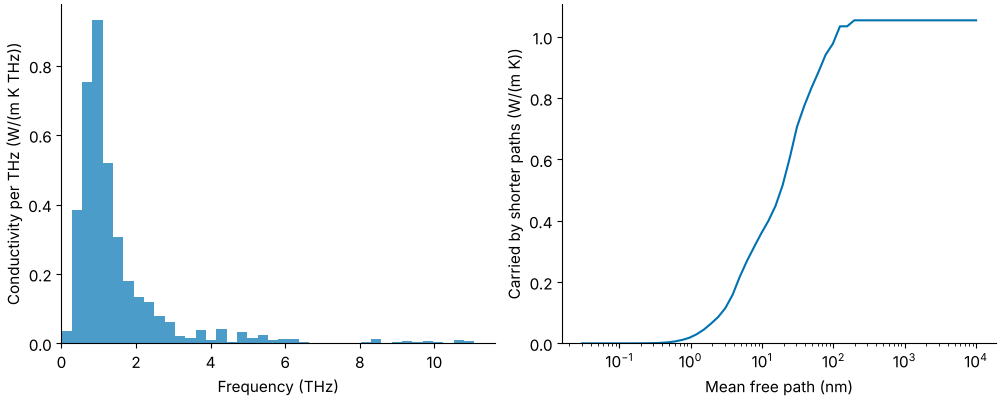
Which phonons of ordering F2-5 carry the particle part of the conductivity at 300 K, by frequency (left) and accumulated over mean free path (right). Half of it comes from under 1.1 THz, and half from paths shorter than 20 nm.

Walls a distance L apart add a rate of about v/L to each mode. This is the mean conductivity with them, taking the terms between branches as unchanged, beside that of an isotopically pure crystal.

| T (K) | Large crystal | L = 10 nm | L = 30 nm | L = 100 nm | L = 1,000 nm | No isotopes |
| --- | --- | --- | --- | --- | --- | --- |
| 100 | 3.36 | 0.779 | 1.32 | 2.05 | 3.07 | 3.41 |
| 300 | 1.24 | 0.614 | 0.827 | 1.03 | 1.21 | 1.25 |
| 600 | 0.730 | 0.485 | 0.587 | 0.667 | 0.722 | 0.731 |

#### Convergence

At 300 K, as means over directions in W/(m K):

| Run | Wave vectors | Range of the constants (Å) | As particles | Between branches | Total |
| --- | --- | --- | --- | --- | --- |
| Main | 120 | 6.59 | 1.054 | 0.188 | 1.242 |
| Coarser mesh | 45 | 6.59 | 1.032 | 0.172 | 1.204 |
| Coarser mesh and shorter range | 45 | 5.41 | 1.067 | 0.171 | 1.238 |

The runs' differences give an error bar on the mean at 300 K. Where the finer mesh gives more, what a mesh misses is taken to go as its spacing.

| Source | Arithmetic | Change (W/(m K)) |
| --- | --- | --- |
| Mesh, carried on to an endless one | (1.242 − 1.204)/(∛(120/45) − 1) | 0.098 |
| Range of the constants | 1.238 − 1.204 | 0.034 |

The root of the sum of their squares is 0.104 W/(m K).

A finite mesh misses the longest sound waves, and relaxation times treat collisions that keep the crystal momentum as if they resisted the flow. Both tend to make the value too low, and leaving out four-phonon scattering and defects makes it too high.

### Ordering F2-1

The structure (20 atoms in the primitive cell) is at rest in the potential, and its harmonic constants come from a supercell of 180 atoms.

#### How anharmonic it is

Six supercells were drawn at each temperature from the harmonic phonons' own distribution of displacements, with zero-point motion and without modes under 0.3 THz. The measure is the rms of the force that the harmonic constants miss, over the rms of the whole force. Perturbation theory is taken here to be rough where that passes 0.4.

| T (K) | All atoms | Al | As | Sn | Cs |
| --- | --- | --- | --- | --- | --- |
| 100 | 0.144 | 0.148 | 0.149 | 0.127 | 0.164 |
| 300 | 0.187 | 0.192 | 0.186 | 0.167 | 0.248 |
| 600 | 0.277 | 0.276 | 0.281 | 0.243 | 0.365 |

#### Third-order force constants

Each atom of the primitive cell was moved by ±0.03 Å along each axis, together with each atom within 6.61 Å of it, in a supercell of 120 atoms. That took 26,640 supercells. From the force F on a third atom, Φ = −[F(+,+) − F(+,−) − F(−,+) + F(−,−)]/(4h²), where h is the step. The constants were kept for the 13,508 ordered sets of three atoms, the first in the primitive cell, that all lie within that range of one another. They should not depend on the order of the three, and averaging over the orders changed them by 1.13%. They should also sum to zero over any one atom, since moving the whole crystal costs nothing. The cut-off breaks that rule slightly, and restoring it changed them by 0.97%.

#### Widths

A mode decays into two others, or merges with one, at a rate given by the golden rule, and its width is that rate over 2π. The sum runs over a mesh of 300 wave vectors, of which 88 are distinct, with tetrahedra for the conservation of energy. Natural isotopes add a width that doesn't depend on temperature. Widths here are full widths in THz, and a lifetime is τ = 1/(2π × width). These are the optical modes at Γ. The rule fails for a mode that is wider than its frequency, and overstates the isotopes' width in a flat branch. No separate long-range electric term is added to the phonons, so the splitting of longitudinal from transverse optical modes is missing at Γ and rough near it.

| Mode | THz | Width at 100 K | 300 K | 600 K | From isotopes | Lifetime at 300 K (ps) |
| --- | --- | --- | --- | --- | --- | --- |
| 4 | 0.60 | 0.0032 | 0.0104 | 0.0209 | 0.0000 | 15.4 |
| 5 | 0.88 | 0.0037 | 0.0120 | 0.0242 | 0.0000 | 13.2 |
| 6 | 0.97 | 0.0031 | 0.0106 | 0.0216 | 0.0000 | 15.0 |
| 7 | 1.19 | 0.0017 | 0.0060 | 0.0122 | 0.0000 | 26.4 |
| 8 | 1.20 | 0.0050 | 0.0165 | 0.0333 | 0.0000 | 9.64 |
| 9 | 1.24 | 0.0033 | 0.0109 | 0.0221 | 0.0000 | 14.5 |
| 10 | 1.40 | 0.0049 | 0.0179 | 0.0369 | 0.0000 | 8.88 |
| 11 | 1.52 | 0.0087 | 0.0286 | 0.0577 | 0.0001 | 5.56 |
| 12 | 1.61 | 0.0053 | 0.0173 | 0.0350 | 0.0000 | 9.17 |
| 13 | 1.65 | 0.0050 | 0.0164 | 0.0331 | 0.0001 | 9.62 |
| 14 | 1.86 | 0.0093 | 0.0305 | 0.0616 | 0.0001 | 5.20 |
| 15 | 1.90 | 0.0092 | 0.0297 | 0.0599 | 0.0002 | 5.31 |
| 16 | 1.91 | 0.0030 | 0.0098 | 0.0196 | 0.0004 | 15.7 |
| 17 | 1.95 | 0.0081 | 0.0259 | 0.0521 | 0.0001 | 6.13 |
| 18 | 1.96 | 0.0098 | 0.0314 | 0.0634 | 0.0002 | 5.03 |
| 19 | 2.11 | 0.0147 | 0.0467 | 0.0941 | 0.0002 | 3.39 |
| 20 | 2.13 | 0.0075 | 0.0249 | 0.0504 | 0.0003 | 6.31 |
| 21 | 2.38 | 0.0144 | 0.0456 | 0.0917 | 0.0006 | 3.45 |
| 22 | 2.41 | 0.0174 | 0.0558 | 0.1124 | 0.0005 | 2.83 |
| 23 | 2.60 | 0.0074 | 0.0236 | 0.0475 | 0.0002 | 6.69 |
| 24 | 2.64 | 0.0262 | 0.0823 | 0.1655 | 0.0000 | 1.93 |
| 25 | 2.69 | 0.0120 | 0.0374 | 0.0751 | 0.0006 | 4.19 |
| 26 | 2.72 | 0.0078 | 0.0250 | 0.0503 | 0.0001 | 6.34 |
| 27 | 2.82 | 0.0155 | 0.0478 | 0.0960 | 0.0004 | 3.30 |
| 28 | 3.00 | 0.0254 | 0.0762 | 0.1524 | 0.0004 | 2.08 |
| 29 | 3.28 | 0.0403 | 0.1192 | 0.2382 | 0.0000 | 1.33 |
| 30 | 3.50 | 0.0128 | 0.0409 | 0.0828 | 0.0000 | 3.89 |
| 31 | 3.54 | 0.0286 | 0.0884 | 0.1781 | 0.0002 | 1.80 |
| 32 | 3.70 | 0.0160 | 0.0491 | 0.0985 | 0.0010 | 3.18 |
| 33 | 4.11 | 0.0226 | 0.0684 | 0.1372 | 0.0011 | 2.29 |
| 34 | 4.43 | 0.0234 | 0.0745 | 0.1505 | 0.0001 | 2.13 |
| 35 | 4.64 | 0.0249 | 0.0745 | 0.1493 | 0.0002 | 2.13 |
| 36 | 5.32 | 0.0166 | 0.0492 | 0.0987 | 0.0014 | 3.14 |
| 37 | 5.43 | 0.0096 | 0.0284 | 0.0569 | 0.0009 | 5.42 |
| 38 | 5.73 | 0.0200 | 0.0597 | 0.1199 | 0.0000 | 2.67 |
| 39 | 5.84 | 0.0105 | 0.0285 | 0.0566 | 0.0064 | 4.56 |
| 40 | 5.85 | 0.0067 | 0.0189 | 0.0377 | 0.0070 | 6.14 |
| 41 | 5.93 | 0.0113 | 0.0320 | 0.0639 | 0.0013 | 4.77 |
| 42 | 5.95 | 0.0047 | 0.0132 | 0.0262 | 0.0045 | 9.00 |
| 43 | 5.96 | 0.0048 | 0.0139 | 0.0277 | 0.0030 | 9.45 |
| 44 | 5.98 | 0.0076 | 0.0228 | 0.0458 | 0.0037 | 6.00 |
| 45 | 6.32 | 0.0107 | 0.0302 | 0.0602 | 0.0017 | 4.99 |
| 46 | 6.33 | 0.0067 | 0.0196 | 0.0391 | 0.0023 | 7.28 |
| 47 | 6.62 | 0.0125 | 0.0378 | 0.0760 | 0.0019 | 4.01 |
| 48 | 6.69 | 0.0136 | 0.0408 | 0.0819 | 0.0010 | 3.81 |
| 49 | 8.56 | 0.0330 | 0.1049 | 0.2122 | 0.0000 | 1.52 |
| 50 | 8.92 | 0.0446 | 0.1384 | 0.2787 | 0.0006 | 1.15 |
| 51 | 9.25 | 0.0229 | 0.0623 | 0.1236 | 0.0000 | 2.55 |
| 52 | 9.49 | 0.0561 | 0.1333 | 0.2595 | 0.0000 | 1.19 |
| 53 | 9.61 | 0.0122 | 0.0296 | 0.0579 | 0.0000 | 5.37 |
| 54 | 9.63 | 0.0163 | 0.0390 | 0.0761 | 0.0000 | 4.08 |
| 55 | 9.72 | 0.0182 | 0.0459 | 0.0902 | 0.0027 | 3.27 |
| 56 | 9.80 | 0.0156 | 0.0400 | 0.0785 | 0.0001 | 3.98 |
| 57 | 10.30 | 0.0486 | 0.1233 | 0.2417 | 0.0005 | 1.28 |
| 58 | 10.79 | 0.0147 | 0.0370 | 0.0724 | 0.0000 | 4.30 |
| 59 | 10.89 | 0.0281 | 0.0687 | 0.1338 | 0.0000 | 2.32 |
| 60 | 11.06 | 0.0275 | 0.0662 | 0.1288 | 0.0000 | 2.40 |

Over the whole mesh at 300 K, with the branches numbered by frequency and the means weighted by heat capacity:

| Branch | Mean THz | Heat capacity (kJ/(m³ K)) | Mean speed (km/s) | Mean width (THz) | Particle conductivity (mW/(m K)) |
| --- | --- | --- | --- | --- | --- |
| 1 | 0.99 | 22.7 | 1.147 | 0.0133 | 228.0 |
| 2 | 1.10 | 22.7 | 0.973 | 0.0140 | 215.8 |
| 3 | 1.21 | 22.7 | 0.846 | 0.0134 | 156.8 |
| 4 | 1.28 | 22.8 | 0.785 | 0.0148 | 131.2 |
| 5 | 1.37 | 22.8 | 0.716 | 0.0161 | 69.2 |
| 6 | 1.43 | 22.8 | 0.600 | 0.0169 | 40.4 |
| 7 | 1.49 | 22.8 | 0.576 | 0.0187 | 30.8 |
| 8 | 1.53 | 22.8 | 0.598 | 0.0183 | 30.6 |
| 9 | 1.60 | 22.7 | 0.533 | 0.0159 | 27.4 |
| 10 | 1.64 | 22.7 | 0.494 | 0.0168 | 22.8 |
| 11 | 1.70 | 22.7 | 0.480 | 0.0181 | 21.1 |
| 12 | 1.75 | 22.7 | 0.442 | 0.0189 | 16.7 |
| 13 | 1.81 | 22.7 | 0.519 | 0.0197 | 21.7 |
| 14 | 1.90 | 22.7 | 0.487 | 0.0229 | 17.4 |
| 15 | 1.98 | 22.7 | 0.629 | 0.0222 | 27.2 |
| 16 | 2.08 | 22.7 | 0.571 | 0.0237 | 25.6 |
| 17 | 2.19 | 22.6 | 0.574 | 0.0271 | 20.9 |
| 18 | 2.27 | 22.6 | 0.526 | 0.0292 | 17.1 |
| 19 | 2.35 | 22.6 | 0.600 | 0.0263 | 24.4 |
| 20 | 2.41 | 22.6 | 0.548 | 0.0270 | 21.8 |
| 21 | 2.51 | 22.6 | 0.629 | 0.0334 | 23.6 |
| 22 | 2.64 | 22.5 | 0.708 | 0.0404 | 21.1 |
| 23 | 2.81 | 22.5 | 0.664 | 0.0499 | 15.1 |
| 24 | 2.91 | 22.5 | 0.570 | 0.0557 | 15.7 |
| 25 | 3.03 | 22.4 | 0.693 | 0.0523 | 22.5 |
| 26 | 3.16 | 22.4 | 0.518 | 0.0667 | 9.9 |
| 27 | 3.28 | 22.4 | 0.647 | 0.0617 | 25.0 |
| 28 | 3.43 | 22.3 | 0.676 | 0.0613 | 16.4 |
| 29 | 3.58 | 22.3 | 0.589 | 0.0730 | 15.6 |
| 30 | 3.70 | 22.2 | 0.477 | 0.0615 | 7.3 |
| 31 | 3.80 | 22.2 | 0.540 | 0.0590 | 11.6 |
| 32 | 3.94 | 22.1 | 0.408 | 0.0567 | 5.8 |
| 33 | 4.52 | 21.9 | 0.705 | 0.0740 | 10.5 |
| 34 | 4.71 | 21.8 | 0.682 | 0.0766 | 14.9 |
| 35 | 4.88 | 21.7 | 0.544 | 0.0645 | 11.5 |
| 36 | 5.24 | 21.6 | 0.294 | 0.0497 | 2.5 |
| 37 | 5.43 | 21.5 | 0.438 | 0.0444 | 5.7 |
| 38 | 5.70 | 21.3 | 0.092 | 0.0659 | 0.2 |
| 39 | 5.79 | 21.3 | 0.138 | 0.0302 | 1.0 |
| 40 | 5.81 | 21.3 | 0.172 | 0.0306 | 1.8 |
| 41 | 5.87 | 21.3 | 0.127 | 0.0302 | 1.2 |
| 42 | 5.90 | 21.2 | 0.155 | 0.0332 | 1.1 |
| 43 | 6.00 | 21.2 | 0.179 | 0.0301 | 1.6 |
| 44 | 6.04 | 21.2 | 0.193 | 0.0331 | 1.7 |
| 45 | 6.16 | 21.1 | 0.276 | 0.0274 | 3.5 |
| 46 | 6.23 | 21.1 | 0.236 | 0.0266 | 4.0 |
| 47 | 6.44 | 20.9 | 0.221 | 0.0438 | 2.8 |
| 48 | 6.50 | 20.9 | 0.242 | 0.0429 | 2.5 |
| 49 | 8.33 | 19.8 | 0.450 | 0.0762 | 3.5 |
| 50 | 8.68 | 19.5 | 0.483 | 0.0892 | 3.3 |
| 51 | 9.22 | 19.1 | 0.269 | 0.0687 | 1.4 |
| 52 | 9.33 | 19.1 | 0.331 | 0.0861 | 1.7 |
| 53 | 9.66 | 18.8 | 0.197 | 0.0396 | 1.1 |
| 54 | 9.71 | 18.8 | 0.190 | 0.0422 | 1.3 |
| 55 | 9.82 | 18.7 | 0.319 | 0.0347 | 3.3 |
| 56 | 9.93 | 18.6 | 0.343 | 0.0311 | 4.3 |
| 57 | 10.28 | 18.3 | 0.190 | 0.0619 | 1.7 |
| 58 | 10.43 | 18.2 | 0.492 | 0.0359 | 11.1 |
| 59 | 10.67 | 18.0 | 0.563 | 0.0962 | 7.5 |
| 60 | 10.77 | 18.0 | 0.413 | 0.0888 | 5.8 |

The heat capacity comes to 1.29 MJ/(m³ K), and the last column to 1.47 W/(m K). The mean mode moves at 0.49 km/s and has a width of 0.041 THz, against a mean spacing between branches of 11.06/60 = 0.18 THz. Weighted by the particle conductivity, the median speed is 1.39 km/s, the median lifetime 12 ps and the median mean free path 14 nm.

#### The conductivity

Conductivities are in W/(m K). x, y and z are the Cartesian axes in which the conventional cell's unit vectors are a = (1.000, 0.000, 0.000), b = (0.000, 1.000, 0.000), c = (−0.063, 0.000, 0.998).

| T (K) | xx | yy | zz | yz | xz | xy | Mean as particles | Mean between branches | Mean in total | Width ÷ frequency, capped at 100%, mean by heat capacity |
| --- | --- | --- | --- | --- | --- | --- | --- | --- | --- | --- |
| 50 | 7.167 | 14.248 | 5.955 | 0.000 | 1.169 | 0.000 | 9.099 | 0.025 | 9.124 | 0.2% |
| 100 | 3.230 | 7.311 | 2.687 | 0.000 | 0.552 | 0.000 | 4.355 | 0.054 | 4.409 | 0.4% |
| 150 | 2.124 | 5.039 | 1.777 | 0.000 | 0.373 | 0.000 | 2.908 | 0.072 | 2.980 | 0.5% |
| 200 | 1.601 | 3.876 | 1.348 | 0.000 | 0.287 | 0.000 | 2.190 | 0.085 | 2.275 | 0.7% |
| 300 | 1.098 | 2.682 | 0.936 | 0.000 | 0.204 | 0.000 | 1.469 | 0.103 | 1.572 | 1.1% |
| 400 | 0.854 | 2.072 | 0.737 | 0.000 | 0.163 | 0.000 | 1.105 | 0.116 | 1.221 | 1.4% |
| 500 | 0.710 | 1.702 | 0.620 | 0.000 | 0.139 | 0.000 | 0.886 | 0.125 | 1.011 | 1.8% |
| 600 | 0.617 | 1.454 | 0.544 | 0.000 | 0.123 | 0.000 | 0.739 | 0.133 | 0.872 | 2.1% |
| 750 | 0.524 | 1.206 | 0.470 | 0.000 | 0.108 | 0.000 | 0.592 | 0.142 | 0.733 | 2.6% |
| 900 | 0.464 | 1.040 | 0.423 | 0.000 | 0.098 | 0.000 | 0.494 | 0.149 | 0.642 | 3.2% |

At 300 K the principal values are 0.798, 1.24 and 2.68, and the terms between branches give 7% of the mean. From 300 to 600 K the mean goes as T to the power −0.85, where particles with a classical heat capacity would give −1. The value at 50 K hangs on few modes, and is the least sure.

With the heat capacity C, the mean conductivity gives the diffusivity κ/C, which sets how fast a change of temperature spreads, and the effusivity √(κC), which sets how much heat a surface takes up.

| T (K) | κ (W/(m K)) | C (MJ/(m³ K)) | Diffusivity (mm²/s) | Effusivity (W √s/(m² K)) |
| --- | --- | --- | --- | --- |
| 100 | 4.41 | 0.917 | 4.81 | 2010 |
| 300 | 1.57 | 1.29 | 1.22 | 1420 |
| 600 | 0.872 | 1.35 | 0.646 | 1080 |

#### Which phonons carry it

| Frequency (THz) | Particle conductivity at 300 K (mW/(m K)) |
| --- | --- |
| 0.00 to 0.55 | 148.8 |
| 0.55 to 1.11 | 466.0 |
| 1.11 to 1.66 | 342.3 |
| 1.66 to 2.21 | 161.9 |
| 2.21 to 2.77 | 119.2 |
| 2.77 to 3.32 | 76.2 |
| 3.32 to 3.88 | 37.7 |
| 3.88 to 4.43 | 8.9 |
| 4.43 to 4.98 | 29.1 |
| 4.98 to 5.54 | 9.7 |
| 5.54 to 6.09 | 10.8 |
| 6.09 to 6.64 | 11.9 |
| 6.64 to 7.20 | 0.3 |
| 7.20 to 7.75 | 0.0 |
| 7.75 to 8.30 | 1.6 |
| 8.30 to 8.86 | 5.0 |
| 8.86 to 9.41 | 2.9 |
| 9.41 to 9.97 | 9.5 |
| 9.97 to 10.52 | 8.7 |
| 10.52 to 11.07 | 18.3 |

| Mean free path up to (nm) | Share of the particle conductivity |
| --- | --- |
| 0.96 | 1.0% |
| 1.9 | 4.9% |
| 3.9 | 13.0% |
| 7.7 | 32.7% |
| 15 | 52.6% |
| 31 | 73.3% |
| 62 | 86.7% |
| 124 | 93.4% |

Walls a distance L apart add a rate of about v/L to each mode. This is the mean conductivity with them, taking the terms between branches as unchanged, beside that of an isotopically pure crystal.

| T (K) | Large crystal | L = 10 nm | L = 30 nm | L = 100 nm | L = 1,000 nm | No isotopes |
| --- | --- | --- | --- | --- | --- | --- |
| 100 | 4.41 | 0.967 | 1.75 | 2.73 | 4.03 | 4.48 |
| 300 | 1.57 | 0.734 | 1.03 | 1.30 | 1.53 | 1.58 |
| 600 | 0.872 | 0.551 | 0.688 | 0.790 | 0.861 | 0.874 |

#### Convergence

At 300 K, as means over directions in W/(m K):

| Run | Wave vectors | Range of the constants (Å) | As particles | Between branches | Total |
| --- | --- | --- | --- | --- | --- |
| Main | 300 | 6.61 | 1.469 | 0.103 | 1.572 |
| Coarser mesh | 132 | 6.61 | 1.363 | 0.103 | 1.466 |
| Coarser mesh and shorter range | 132 | 5.42 | 1.410 | 0.102 | 1.512 |

The runs' differences give an error bar on the mean at 300 K. Where the finer mesh gives more, what a mesh misses is taken to go as its spacing.

| Source | Arithmetic | Change (W/(m K)) |
| --- | --- | --- |
| Mesh, carried on to an endless one | (1.572 − 1.466)/(∛(300/132) − 1) | 0.337 |
| Range of the constants | 1.512 − 1.466 | 0.046 |

The root of the sum of their squares is 0.340 W/(m K).

A finite mesh misses the longest sound waves, and relaxation times treat collisions that keep the crystal momentum as if they resisted the flow. Both tend to make the value too low, and leaving out four-phonon scattering and defects makes it too high.

### The polymorph's values

| T (K) | Mean over directions (W/(m K)) | Share from coherence between branches | Spread among orderings |
| --- | --- | --- | --- |
| 100 | 3.84 | 3% | 0.52 |
| 200 | 1.99 | 7% | 0.26 |
| 300 | 1.39 | 11% | 0.16 |
| 600 | 0.794 | 21% | 0.071 |
| 900 | 0.597 | 30% | 0.042 |

At 300 K the mean is 1.39 ± 0.21 W/(m K). That bar is the mean's alone, and covers the mesh and the range of the third-order constants, but those constants weren't tested against DFT for ordering F2-5 or ordering F2-1. It doesn't cover the harmonic supercell's size, four-phonon scattering, the shift of frequencies with temperature or defects, which may matter more.

At 300 K ordering F2-5 conducts 1.85, 0.972 and 0.957 W/(m K) along its conventional axes a, b and c. Half of its particle part comes from mean free paths under 20 nm, and grains of 30 nm would bring the average over the orderings down to 0.922 W/(m K).

The error bar is the weighted mean of the orderings' own, which are 0.104 for ordering F2-5 and 0.340 for ordering F2-1. A screw axis or glide plane pairs bands on the zone's faces. Where the mesh has points there, their heat can be counted as coherence, so that share may be too high and the particle part too low. The total is hardly affected, but the figures for grains and free paths rest on the particle part. No separate long-range electric term is added to the phonons, so the splitting of longitudinal from transverse optical modes is missing at Γ and rough near it. The values are for a perfect crystal, and assume that the phase survives at each temperature.



## Inelastic neutron scattering of polymorph F2

The phonons here are calculated in the learned interatomic potential that was used for the structure search.

A neutron that creates a phonon loses that phonon's energy, so the scattering at each momentum transfer Q maps the spectrum. For one mode of angular frequency ω and eigenvector e, the strength is |Σ b·exp(−Q·U·Q/2)·(Q·e)/√m|²·(n + 1)·ħ/(2ω). Σ runs over the primitive cell's N atoms, b is the natural element's coherent scattering length in pymatgen's table, U the atom's mean square displacement, m its mass and n the mode's occupation. The dynamical matrix is taken at Q with the atoms' positions in its phases, so e already holds the phase factor through which the atoms interfere. S(Q, E) is the sum of the strengths in an energy bin, averaged over the directions of Q, and divided by N and by the bin's width. Modes under 0.1 THz are left out.

Polymorph F2 is an ensemble of orderings. This covers ordering F2-5 (P-1, 40 atoms) and ordering F2-1 (P2_1/m, 20 atoms), which stand for 52% and 44% of its weight at 300 K, each for itself and for any uncalculated orderings that are assigned to it.

### Ordering F2-5

The phonons are the learned potential's, from a supercell of 200 atoms. In each of 40 shells of Q, 0.25 1/Å thick, 100 vectors were drawn at random. The table gives S(Q, E) in thousandths of fm² per meV and atom, averaged over ranges of Q in 1/Å. Empty rows are skipped. Below the optical modes the scattering comes from few of the vectors, and is the least sure. Warming fills the low modes, but its thermal factor also weakens every one-phonon line, so the warm spectrum can lie under the cold one at high energies.

| Energy (meV) | 20 K, Q 0 to 2 | 20 K, Q 2 to 4 | 20 K, Q 4 to 6 | 20 K, Q 6 to 8 | 20 K, Q 8 to 10 | 300 K, Q 2 to 10 |
| --- | --- | --- | --- | --- | --- | --- |
| 0.0 to 1.2 | 0.1 | 2.6 | 35.2 | 33.4 | 11.9 | 166.7 |
| 1.2 to 2.4 | 2.1 | 9.7 | 39.1 | 39.9 | 77.2 | 216.9 |
| 2.4 to 3.6 | 2.4 | 26.2 | 51.3 | 84.0 | 156.3 | 318.9 |
| 3.6 to 4.8 | 3.7 | 30.2 | 76.4 | 147.1 | 222.4 | 378.1 |
| 4.8 to 5.9 | 6.6 | 66.1 | 156.2 | 283.2 | 454.9 | 580.2 |
| 5.9 to 7.1 | 6.3 | 56.2 | 148.0 | 275.7 | 403.7 | 455.6 |
| 7.1 to 8.3 | 5.3 | 49.3 | 124.2 | 221.9 | 342.2 | 351.1 |
| 8.3 to 9.5 | 2.9 | 34.7 | 92.1 | 159.8 | 261.0 | 263.6 |
| 9.5 to 10.7 | 2.7 | 31.1 | 81.9 | 137.9 | 217.7 | 211.8 |
| 10.7 to 11.9 | 2.2 | 25.4 | 66.4 | 118.5 | 185.2 | 163.1 |
| 11.9 to 13.1 | 1.6 | 18.5 | 51.0 | 92.2 | 134.2 | 114.3 |
| 13.1 to 14.3 | 2.5 | 29.3 | 72.2 | 132.8 | 202.7 | 154.4 |
| 14.3 to 15.5 | 1.3 | 14.6 | 36.7 | 64.4 | 105.5 | 75.7 |
| 15.5 to 16.7 | 1.9 | 22.0 | 54.3 | 94.1 | 143.3 | 101.1 |
| 16.7 to 17.8 | 0.4 | 4.3 | 9.8 | 17.1 | 30.5 | 18.5 |
| 17.8 to 19.0 | 0.9 | 6.7 | 14.8 | 28.2 | 42.1 | 27.4 |
| 19.0 to 20.2 | 1.1 | 9.2 | 25.3 | 42.8 | 70.1 | 42.6 |
| 20.2 to 21.4 | 0.6 | 4.5 | 14.7 | 25.2 | 39.7 | 22.4 |
| 21.4 to 22.6 | 1.2 | 10.3 | 25.7 | 47.1 | 78.0 | 41.3 |
| 22.6 to 23.8 | 1.8 | 11.3 | 28.5 | 52.4 | 80.0 | 42.8 |
| 23.8 to 25.0 | 5.2 | 25.6 | 66.2 | 125.4 | 201.8 | 102.3 |
| 25.0 to 26.2 | 2.7 | 13.2 | 35.3 | 72.3 | 105.1 | 54.1 |
| 26.2 to 27.4 | 1.7 | 8.3 | 21.8 | 45.2 | 64.0 | 33.2 |
| 27.4 to 28.5 | 0.2 | 1.2 | 2.8 | 5.5 | 8.9 | 4.3 |
| 33.3 to 34.5 | 0.3 | 1.8 | 5.6 | 9.6 | 15.1 | 6.4 |
| 34.5 to 35.7 | 0.6 | 2.7 | 7.9 | 15.7 | 22.7 | 9.7 |
| 35.7 to 36.9 | 0.2 | 1.4 | 3.6 | 6.6 | 10.4 | 4.5 |
| 36.9 to 38.1 | 0.8 | 3.1 | 9.1 | 16.7 | 25.6 | 10.9 |
| 38.1 to 39.2 | 1.3 | 5.5 | 16.1 | 30.3 | 42.6 | 18.9 |
| 39.2 to 40.4 | 1.5 | 6.1 | 16.3 | 31.5 | 46.9 | 20.1 |
| 40.4 to 41.6 | 0.6 | 2.5 | 6.9 | 12.5 | 17.3 | 7.8 |
| 41.6 to 42.8 | 0.3 | 1.3 | 3.3 | 6.9 | 9.9 | 4.1 |
| 42.8 to 44.0 | 0.7 | 3.1 | 8.6 | 17.0 | 25.0 | 10.2 |
| 44.0 to 45.2 | 1.3 | 5.2 | 15.2 | 30.2 | 42.4 | 17.4 |
| 45.2 to 46.4 | 0.1 | 0.5 | 1.3 | 2.6 | 3.6 | 1.6 |

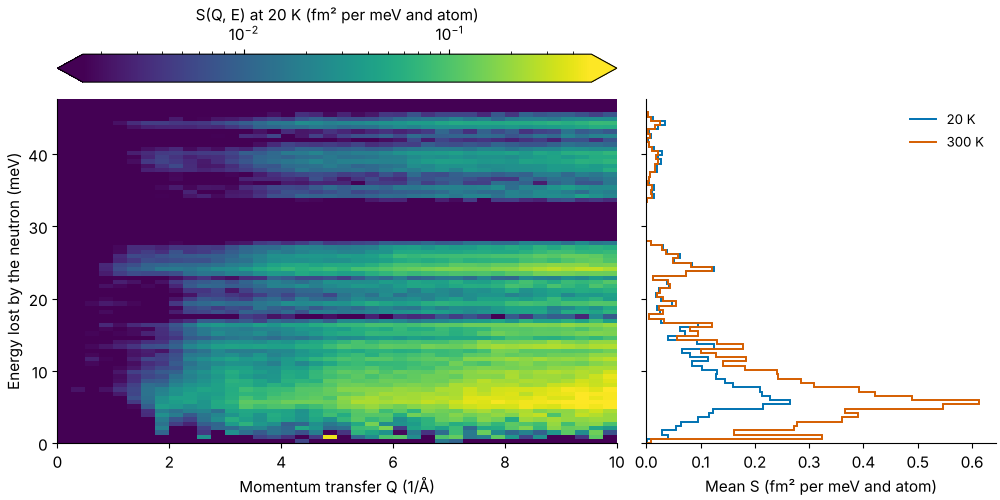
The coherent one-phonon scattering by a powder of ordering F2-5 at 20 K (left, on a logarithmic scale), and its mean over Q from 2 to 10 1/Å at two temperatures (right). The speckle comes from sampling 100 vectors in each shell of Q.

These are the peaks of the mean spectrum at 20 K. A peak is a bin, 0.59 meV wide, that stands over three combined standard errors above the dip between it and any higher one. The search starts after the first bin that lies wholly above 0.1 THz, and at most the ten highest are listed.

| Energy (meV) | THz | S (fm² per meV and atom) | Standard error of S over ten batches of directions |
| --- | --- | --- | --- |
| 5.6 | 1.37 | 0.2652 | ±0.0054 |
| 11.6 | 2.80 | 0.1136 | ±0.0035 |
| 13.4 | 3.24 | 0.1257 | ±0.0019 |
| 16.4 | 3.95 | 0.0948 | ±0.0029 |
| 19.3 | 4.67 | 0.0473 | ±0.0015 |
| 21.7 | 5.25 | 0.0414 | ±0.0011 |
| 24.1 | 5.82 | 0.1243 | ±0.0025 |
| 25.9 | 6.25 | 0.0617 | ±0.0009 |
| 40.1 | 9.71 | 0.0282 | ±0.0006 |
| 44.3 | 10.71 | 0.0343 | ±0.0007 |

### Ordering F2-1

The phonons are the learned potential's, from a supercell of 180 atoms. In each of 40 shells of Q, 0.25 1/Å thick, 100 vectors were drawn at random. The table gives S(Q, E) in thousandths of fm² per meV and atom, averaged over ranges of Q in 1/Å. Empty rows are skipped. Below the optical modes the scattering comes from few of the vectors, and is the least sure. Warming fills the low modes, but its thermal factor also weakens every one-phonon line, so the warm spectrum can lie under the cold one at high energies.

| Energy (meV) | 20 K, Q 0 to 2 | 20 K, Q 2 to 4 | 20 K, Q 4 to 6 | 20 K, Q 6 to 8 | 20 K, Q 8 to 10 | 300 K, Q 2 to 10 |
| --- | --- | --- | --- | --- | --- | --- |
| 0.0 to 1.2 | 0.0 | 2.6 | 6.6 | 5.6 | 29.7 | 72.8 |
| 1.2 to 2.4 | 2.2 | 11.2 | 22.5 | 24.2 | 61.5 | 168.9 |
| 2.4 to 3.6 | 1.3 | 28.1 | 52.5 | 100.5 | 156.9 | 354.1 |
| 3.6 to 4.8 | 2.8 | 32.4 | 87.9 | 161.0 | 199.5 | 395.6 |
| 4.8 to 5.9 | 6.2 | 65.9 | 160.2 | 291.5 | 403.1 | 574.5 |
| 5.9 to 7.1 | 7.0 | 65.4 | 151.9 | 285.7 | 449.6 | 492.3 |
| 7.1 to 8.3 | 4.9 | 46.7 | 124.5 | 221.7 | 333.7 | 348.7 |
| 8.3 to 9.5 | 3.2 | 37.0 | 91.3 | 172.1 | 252.6 | 269.7 |
| 9.5 to 10.7 | 2.6 | 31.1 | 81.6 | 147.8 | 242.2 | 225.8 |
| 10.7 to 11.9 | 2.3 | 28.4 | 70.3 | 122.1 | 188.3 | 170.9 |
| 11.9 to 13.1 | 1.7 | 19.6 | 57.9 | 97.7 | 145.1 | 123.7 |
| 13.1 to 14.3 | 1.7 | 20.2 | 50.8 | 85.4 | 134.1 | 103.0 |
| 14.3 to 15.5 | 1.8 | 19.8 | 51.6 | 92.5 | 145.1 | 108.0 |
| 15.5 to 16.7 | 1.9 | 18.4 | 46.1 | 83.8 | 144.7 | 93.4 |
| 16.7 to 17.8 | 0.6 | 5.1 | 12.6 | 21.2 | 32.6 | 22.4 |
| 17.8 to 19.0 | 0.6 | 5.8 | 14.9 | 25.0 | 37.6 | 25.1 |
| 19.0 to 20.2 | 1.0 | 7.9 | 19.8 | 35.5 | 58.4 | 35.6 |
| 20.2 to 21.4 | 0.9 | 7.4 | 19.3 | 34.4 | 56.2 | 32.0 |
| 21.4 to 22.6 | 1.5 | 11.4 | 28.4 | 53.3 | 80.0 | 44.8 |
| 22.6 to 23.8 | 1.4 | 8.5 | 24.1 | 45.2 | 68.5 | 36.0 |
| 23.8 to 25.0 | 5.5 | 26.3 | 70.9 | 132.9 | 211.7 | 108.7 |
| 25.0 to 26.2 | 2.7 | 12.4 | 31.9 | 58.6 | 97.2 | 48.1 |
| 26.2 to 27.4 | 1.7 | 9.0 | 23.0 | 46.3 | 74.6 | 36.1 |
| 27.4 to 28.6 | 0.2 | 0.8 | 2.7 | 5.4 | 6.5 | 3.6 |
| 33.3 to 34.5 | 0.4 | 2.0 | 5.6 | 10.6 | 16.0 | 6.8 |
| 34.5 to 35.7 | 0.4 | 2.4 | 7.0 | 13.5 | 19.4 | 8.5 |
| 35.7 to 36.9 | 0.2 | 1.6 | 3.9 | 8.4 | 11.7 | 5.3 |
| 36.9 to 38.1 | 0.6 | 1.8 | 5.8 | 10.3 | 17.5 | 7.0 |
| 38.1 to 39.3 | 0.8 | 3.7 | 10.3 | 21.1 | 30.2 | 13.0 |
| 39.3 to 40.4 | 1.5 | 6.6 | 18.4 | 39.5 | 53.4 | 23.7 |
| 40.4 to 41.6 | 1.1 | 4.6 | 12.9 | 24.3 | 36.8 | 15.8 |
| 41.6 to 42.8 | 1.0 | 3.4 | 10.1 | 18.5 | 27.7 | 11.7 |
| 42.8 to 44.0 | 0.6 | 2.6 | 6.8 | 12.2 | 19.0 | 7.8 |
| 44.0 to 45.2 | 0.8 | 3.5 | 10.9 | 19.6 | 29.2 | 11.9 |
| 45.2 to 46.4 | 0.1 | 0.6 | 1.3 | 2.5 | 3.1 | 1.5 |

These are the peaks of the mean spectrum at 20 K. A peak is a bin, 0.59 meV wide, that stands over three combined standard errors above the dip between it and any higher one. The search starts after the first bin that lies wholly above 0.1 THz, and at most the ten highest are listed.

| Energy (meV) | THz | S (fm² per meV and atom) | Standard error of S over ten batches of directions |
| --- | --- | --- | --- |
| 5.7 | 1.37 | 0.2570 | ±0.0066 |
| 10.4 | 2.52 | 0.1384 | ±0.0044 |
| 12.8 | 3.09 | 0.0853 | ±0.0021 |
| 14.6 | 3.52 | 0.0807 | ±0.0029 |
| 19.3 | 4.67 | 0.0425 | ±0.0015 |
| 20.5 | 4.96 | 0.0356 | ±0.0019 |
| 21.7 | 5.25 | 0.0540 | ±0.0016 |
| 24.1 | 5.83 | 0.1215 | ±0.0023 |
| 26.5 | 6.40 | 0.0568 | ±0.0015 |
| 40.2 | 9.71 | 0.0500 | ±0.0008 |

### Limits

The bars cover the sampling alone. Incoherent scattering, absorption, scattering by several phonons and the modes' widths are left out, as is which Q and E an instrument can reach. No separate long-range electric term is added to the phonons, so the splitting of longitudinal from transverse optical modes is missing at Γ and rough near it.

## Powder patterns and thermal motion of polymorph F2

DFT here is VASP in r²SCAN+rVV10.

The phonons here are calculated in the learned interatomic potential that was used for the structure search.

A powder pattern is how a laboratory would recognise the phase. The lines' places follow from the cell by Bragg's law, λ = 2d sin θ, and their strengths from the structure factor F = Σ f·exp(−2π² g·U·g)·exp(2πi g·r), summed over the atoms. Here g is the reciprocal vector of length 1/d, r an atom's place, U its tensor of mean square displacements, and f its scattering strength. For X-rays f starts at the atomic number and falls with sin θ/λ, and for neutrons it's a fixed length, which doesn't grow with the atomic number. Both come from standard tables for neutral, natural atoms. The wavelength is set to λ = 1.5406 Å (copper Kα₁) throughout.

Polymorph F2 is an ensemble of orderings. Patterns were simulated for ordering F2-5 (P-1, 40 atoms) and ordering F2-1 (P2_1/m, 20 atoms), which stand for 52% and 44% of its weight at 300 K, each for itself and for any uncalculated orderings that are assigned to it. The drawn pattern is their sum with those weights. Each is a periodic ordering, so disorder within a crystal isn't included.

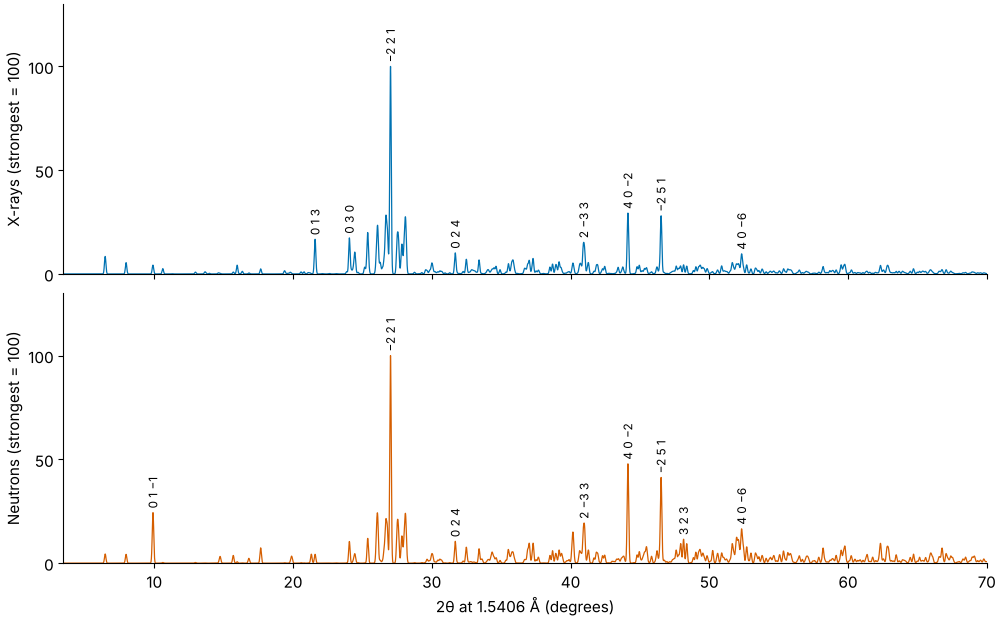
The calculated powder pattern of ordering F2-5 and ordering F2-1, added by their weights as separate crystallites, for X-rays (top) and neutrons (bottom). Lines are given a full width of 0.12°, and some strong peaks are labelled, in the conventional cell of ordering F2-5, by the reflection that adds the most at their top.

### Ordering F2-5

DFT's static cell, in P-1, has a = 8.181, b = 11.050 and c = 14.164 Å, with α = 93.5°, β = 106.1° and γ = 90.0°. The thermal strain comes from the learned potential's phonons in twelve strained cells. To first order it is the elastic compliance times Σ E·γ/V, where E is a mode's energy with its zero-point part, γ its Grüneisen tensor and V the volume. At 300 K that gives 0.28%, 0.55% and 0.46% along a, b and c. The cell then has a = 8.204, b = 11.111 and c = 14.229 Å, with α = 93.8°, β = 106.0° and γ = 90.0°, which is 1.3% larger in volume. The fractional coordinates are left as DFT's.

#### Thermal motion

An atom of mass m has U = Σ E·e·e*/(m·ω²), averaged over the mesh's wave vectors and summed over the branches, where E is a mode's energy with its zero-point part and e the atom's part of its eigenvector. These come from the learned potential's harmonic phonons, on a mesh of 10×8×6. A finite mesh misses a little of the longest waves' motion. At 300 K the distinct sites have the following, in Å², with B = 8π²U for the mean.

| Element and Wyckoff letter | x | y | z | Least U | Middle | Greatest | Mean U | B |
| --- | --- | --- | --- | --- | --- | --- | --- | --- |
| Al i | 0.1641 | 0.5484 | 0.0769 | 0.0102 | 0.0103 | 0.0147 | 0.0118 | 0.93 |
| Al i | 0.5466 | 0.0273 | 0.3370 | 0.0101 | 0.0105 | 0.0125 | 0.0110 | 0.87 |
| Al i | 0.6631 | 0.5485 | 0.0777 | 0.0103 | 0.0104 | 0.0149 | 0.0119 | 0.94 |
| Al i | 0.8924 | 0.1854 | 0.5416 | 0.0101 | 0.0113 | 0.0121 | 0.0112 | 0.88 |
| As i | 0.3090 | 0.1595 | 0.3541 | 0.0095 | 0.0105 | 0.0112 | 0.0104 | 0.82 |
| As i | 0.4257 | 0.4258 | 0.1025 | 0.0100 | 0.0116 | 0.0163 | 0.0127 | 1.00 |
| As i | 0.4698 | 0.9061 | 0.1777 | 0.0103 | 0.0106 | 0.0126 | 0.0112 | 0.88 |
| As i | 0.3180 | 0.6994 | 0.3932 | 0.0095 | 0.0109 | 0.0135 | 0.0113 | 0.89 |
| As i | 0.8009 | 0.1596 | 0.3604 | 0.0094 | 0.0099 | 0.0119 | 0.0104 | 0.82 |
| As i | 0.9263 | 0.4276 | 0.1034 | 0.0100 | 0.0115 | 0.0162 | 0.0126 | 0.99 |
| As i | 0.9656 | 0.9035 | 0.1715 | 0.0106 | 0.0107 | 0.0128 | 0.0114 | 0.90 |
| As i | 0.8297 | 0.7031 | 0.3956 | 0.0096 | 0.0115 | 0.0131 | 0.0114 | 0.90 |
| Sn i | 0.4022 | 0.1610 | 0.5482 | 0.0102 | 0.0106 | 0.0112 | 0.0107 | 0.84 |
| Sn i | 0.2312 | 0.7540 | 0.2026 | 0.0081 | 0.0098 | 0.0158 | 0.0112 | 0.88 |
| Sn i | 0.0511 | 0.0100 | 0.3516 | 0.0098 | 0.0100 | 0.0117 | 0.0105 | 0.83 |
| Sn i | 0.7314 | 0.7535 | 0.2040 | 0.0081 | 0.0098 | 0.0157 | 0.0112 | 0.88 |
| Cs i | 0.5596 | 0.4338 | 0.3598 | 0.0176 | 0.0214 | 0.0262 | 0.0217 | 1.72 |
| Cs i | 0.8244 | 0.8384 | 0.9071 | 0.0197 | 0.0226 | 0.0235 | 0.0219 | 1.73 |
| Cs i | 0.0590 | 0.4256 | 0.3599 | 0.0177 | 0.0214 | 0.0237 | 0.0209 | 1.65 |
| Cs i | 0.3226 | 0.8390 | 0.9071 | 0.0200 | 0.0224 | 0.0240 | 0.0221 | 1.75 |

| T (K) | Mean U of Al | Mean U of As | Mean U of Sn | Mean U of Cs |
| --- | --- | --- | --- | --- |
| 0 | 0.0029 | 0.0019 | 0.0016 | 0.0024 |
| 100 | 0.0049 | 0.0042 | 0.0039 | 0.0075 |
| 200 | 0.0080 | 0.0077 | 0.0074 | 0.0145 |
| 300 | 0.0115 | 0.0114 | 0.0109 | 0.0217 |
| 400 | 0.0150 | 0.0151 | 0.0145 | 0.0288 |
| 600 | 0.0222 | 0.0225 | 0.0216 | 0.0432 |
| 900 | 0.0331 | 0.0337 | 0.0324 | 0.0648 |

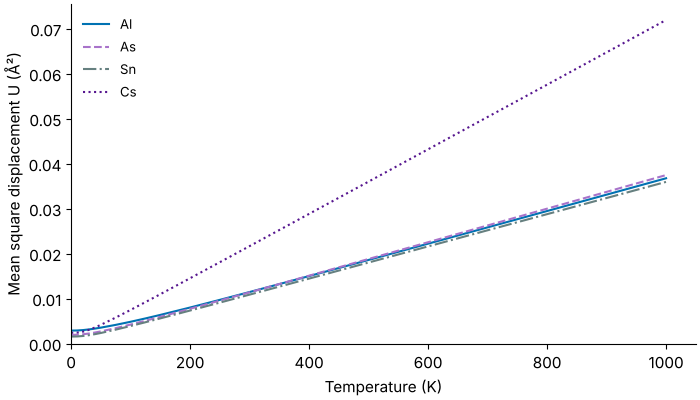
The harmonic mean square displacement along one direction in ordering F2-5, averaged over directions and over each element's atoms. What remains at 0 K is zero-point motion.

#### The strongest X-ray line, worked through

For −2 2 1, d = 3.2965 Å, so 2θ = 27.03° and sin θ/λ = 0.1517 per Å. Each element's sum is over its atoms in the calculated cell of 40, and holds their phases and thermal factors.

| Element | f (electrons) | Sum, real part | Imaginary part |
| --- | --- | --- | --- |
| Al | 10.02 | 3.022 | 0.000 |
| As | 28.23 | 12.746 | 0.000 |
| Sn | 43.20 | 1.602 | 0.000 |
| Cs | 47.18 | 6.656 | 0.000 |

Adding f times each sum gives |F| = 773.3 electrons. The line's strength is |F|² times the number of equivalent reflections, 2, times the Lorentz and polarisation factor (1 + cos²2θ)/(sin²θ·cos θ) = 33.8. Neutrons have the same form without the factor 1 + cos²2θ.

#### Lines

From 2θ = 3.1° to 70°, 359 distinct reflections reach 1% of the strongest for X-rays or for neutrons. These are the 150 strongest. Reflections that overlap are listed apart.

| h k l | d (Å) | 2θ (°) | Equivalents | X-ray F (electrons) | X-ray strength (strongest = 100) | Neutron F (fm) | Neutron strength (strongest = 100) |
| --- | --- | --- | --- | --- | --- | --- | --- |
| 0 0 1 | 13.6443 | 6.47 | 2 | 66.7 | 13.7 | 10.0 | 8.5 |
| 0 1 0 | 11.0848 | 7.97 | 2 | 82.6 | 13.9 | 12.2 | 8.4 |
| 0 1 −1 | 8.9078 | 9.92 | 2 | 75.9 | 7.5 | 36.6 | 48.6 |
| 0 1 −2 | 5.9966 | 14.76 | 2 | 39.6 | 0.9 | 22.8 | 8.5 |
| 0 1 2 | 5.6397 | 15.70 | 2 | 67.1 | 2.3 | 22.5 | 7.4 |
| 1 1 −2 | 5.4186 | 16.35 | 2 | 100.2 | 4.8 | 5.3 | 0.4 |
| 0 2 −1 | 5.2624 | 16.83 | 2 | 57.7 | 1.5 | 18.6 | 4.4 |
| 0 2 1 | 5.0163 | 17.67 | 2 | 60.3 | 1.5 | 33.2 | 12.8 |
| 0 2 −2 | 4.4539 | 19.92 | 2 | 23.7 | 0.2 | 30.9 | 8.7 |
| 0 2 2 | 4.1641 | 21.32 | 2 | 3.7 | 0.0 | 33.9 | 9.2 |
| 0 1 3 | 4.1098 | 21.61 | 2 | 353.1 | 33.3 | 33.0 | 8.5 |
| 0 3 0 | 3.6949 | 24.07 | 2 | 340.6 | 24.8 | 52.3 | 17.4 |
| 0 2 −3 | 3.6405 | 24.43 | 2 | 332.7 | 22.9 | 40.1 | 9.9 |
| 0 3 −1 | 3.6299 | 24.50 | 2 | 203.5 | 8.5 | 24.2 | 3.6 |
| 2 0 1 | 3.5356 | 25.17 | 2 | 225.5 | 9.9 | 2.6 | 0.0 |
| 0 3 1 | 3.5063 | 25.38 | 2 | 480.2 | 44.0 | 66.5 | 25.3 |
| 2 0 −3 | 3.4955 | 25.46 | 2 | 214.2 | 8.7 | 4.4 | 0.1 |
| 0 0 4 | 3.4111 | 26.10 | 2 | 615.6 | 68.2 | 111.6 | 67.6 |
| 2 1 −3 | 3.3681 | 26.44 | 2 | 188.4 | 6.2 | 18.9 | 1.9 |
| 0 3 −2 | 3.3466 | 26.61 | 2 | 303.3 | 15.9 | 52.9 | 14.6 |
| 2 1 1 | 3.3346 | 26.71 | 2 | 205.2 | 7.2 | 20.9 | 2.3 |
| 0 1 −4 | 3.3250 | 26.79 | 2 | 617.3 | 64.9 | 103.2 | 55.0 |
| −2 1 3 | 3.3002 | 27.00 | 2 | 221.3 | 8.2 | 22.7 | 2.6 |
| 2 2 −1 | 3.2978 | 27.02 | 2 | 716.7 | 86.0 | 131.9 | 88.3 |
| −2 2 1 | 3.2965 | 27.03 | 2 | 773.3 | 100.0 | 140.3 | 100.0 |
| 2 −2 0 | 3.2424 | 27.49 | 2 | 487.9 | 38.4 | 81.7 | 32.8 |
| 2 2 −2 | 3.2280 | 27.61 | 2 | 522.3 | 43.6 | 87.6 | 37.4 |
| 0 1 4 | 3.1991 | 27.87 | 2 | 474.9 | 35.3 | 80.3 | 30.9 |
| 2 2 0 | 3.1834 | 28.01 | 2 | 539.1 | 45.1 | 88.2 | 36.9 |
| −2 2 2 | 3.1675 | 28.15 | 2 | 501.4 | 38.5 | 82.2 | 31.7 |
| 2 −1 2 | 2.9904 | 29.85 | 2 | 212.9 | 6.1 | 27.6 | 3.2 |
| 0 3 −3 | 2.9693 | 30.07 | 2 | 273.9 | 10.0 | 51.8 | 11.1 |
| 2 2 1 | 2.9343 | 30.44 | 2 | 169.2 | 3.7 | 35.3 | 5.1 |
| −2 2 3 | 2.9103 | 30.70 | 2 | 163.1 | 3.4 | 34.1 | 4.7 |
| 0 2 4 | 2.8199 | 31.71 | 2 | 411.0 | 20.1 | 72.8 | 19.9 |
| 0 4 −1 | 2.7528 | 32.50 | 2 | 427.7 | 20.6 | 75.7 | 20.5 |
| 0 4 1 | 2.6801 | 33.41 | 2 | 311.0 | 10.3 | 56.4 | 10.9 |
| 0 1 5 | 2.6085 | 34.35 | 2 | 203.1 | 4.1 | 58.7 | 11.2 |
| 2 −1 3 | 2.5989 | 34.48 | 2 | 265.0 | 7.0 | 37.3 | 4.5 |
| 2 1 −5 | 2.5673 | 34.92 | 2 | 252.8 | 6.2 | 35.3 | 3.9 |
| 2 1 3 | 2.5377 | 35.34 | 2 | 190.4 | 3.4 | 40.4 | 5.0 |
| 0 2 −5 | 2.5176 | 35.63 | 2 | 154.4 | 2.2 | 52.8 | 8.4 |
| 2 3 1 | 2.5107 | 35.73 | 2 | 319.7 | 9.4 | 52.6 | 8.3 |
| −2 1 5 | 2.5077 | 35.78 | 2 | 233.3 | 5.0 | 45.1 | 6.1 |
| −2 3 3 | 2.4954 | 35.96 | 2 | 269.1 | 6.5 | 45.1 | 6.1 |
| 0 4 −3 | 2.4422 | 36.77 | 2 | 284.3 | 7.0 | 39.7 | 4.5 |
| 2 −2 3 | 2.4335 | 36.91 | 2 | 429.7 | 15.8 | 86.7 | 21.3 |
| 2 −3 2 | 2.4146 | 37.21 | 2 | 236.2 | 4.7 | 42.2 | 5.0 |
| 2 2 −5 | 2.4078 | 37.32 | 2 | 401.0 | 13.4 | 84.2 | 19.7 |
| 2 3 −4 | 2.3960 | 37.51 | 2 | 247.8 | 5.1 | 45.0 | 5.6 |
| 0 2 5 | 2.3842 | 37.70 | 2 | 236.6 | 4.6 | 49.7 | 6.8 |
| 2 2 3 | 2.3356 | 38.51 | 2 | 399.3 | 12.4 | 71.2 | 13.3 |
| −2 2 5 | 2.3120 | 38.92 | 2 | 401.5 | 12.2 | 74.0 | 14.1 |
| 2 3 2 | 2.3078 | 39.00 | 2 | 357.0 | 9.6 | 50.8 | 6.6 |
| 0 4 3 | 2.2975 | 39.18 | 2 | 325.4 | 7.9 | 61.6 | 9.7 |
| −2 3 4 | 2.2903 | 39.31 | 2 | 376.3 | 10.5 | 52.5 | 7.0 |
| 2 4 −2 | 2.2835 | 39.43 | 2 | 36.0 | 0.1 | 41.6 | 4.4 |
| 2 4 0 | 2.2467 | 40.10 | 2 | 251.6 | 4.5 | 85.3 | 17.8 |
| −2 4 2 | 2.2406 | 40.22 | 2 | 259.6 | 4.8 | 85.7 | 17.8 |
| 2 −4 1 | 2.2194 | 40.62 | 2 | 258.0 | 4.6 | 59.7 | 8.5 |
| 2 1 4 | 2.2136 | 40.73 | 2 | 379.6 | 9.9 | 52.9 | 6.6 |
| 2 4 −3 | 2.2101 | 40.80 | 2 | 302.3 | 6.3 | 64.5 | 9.9 |
| 2 −3 3 | 2.2036 | 40.92 | 2 | 537.1 | 19.6 | 100.2 | 23.7 |
| 0 1 6 | 2.1981 | 41.03 | 2 | 242.2 | 4.0 | 75.9 | 13.5 |
| −2 1 6 | 2.1888 | 41.21 | 2 | 367.6 | 9.0 | 51.5 | 6.2 |
| 2 3 −5 | 2.1846 | 41.29 | 2 | 510.7 | 17.4 | 95.0 | 20.9 |
| 2 −2 4 | 2.1570 | 41.85 | 2 | 334.4 | 7.2 | 63.8 | 9.2 |
| 0 2 −6 | 2.1565 | 41.86 | 2 | 224.9 | 3.3 | 54.1 | 6.6 |
| 2 2 −6 | 2.1346 | 42.31 | 2 | 374.7 | 8.9 | 72.0 | 11.5 |
| 0 3 5 | 2.1265 | 42.48 | 2 | 329.6 | 6.8 | 54.5 | 6.6 |
| 0 4 4 | 2.0821 | 43.43 | 2 | 281.1 | 4.7 | 34.9 | 2.6 |
| 2 2 4 | 2.0716 | 43.66 | 2 | 227.5 | 3.0 | 58.8 | 7.3 |
| 0 5 2 | 2.0671 | 43.76 | 2 | 322.1 | 6.1 | 45.5 | 4.3 |
| −2 2 6 | 2.0511 | 44.12 | 2 | 221.6 | 2.8 | 58.2 | 7.0 |
| 4 0 −2 | 2.0509 | 44.12 | 2 | 1019.4 | 59.6 | 212.1 | 92.8 |
| 0 4 −5 | 2.0147 | 44.96 | 2 | 516.0 | 14.6 | 95.9 | 18.4 |
| 2 0 5 | 1.9998 | 45.31 | 2 | 166.0 | 1.5 | 56.1 | 6.2 |
| 0 3 −6 | 1.9989 | 45.33 | 2 | 324.2 | 5.7 | 36.4 | 2.6 |
| 2 0 −7 | 1.9780 | 45.84 | 2 | 203.6 | 2.2 | 63.2 | 7.7 |
| 2 −4 3 | 1.9638 | 46.19 | 2 | 332.7 | 5.7 | 67.1 | 8.6 |
| 2 5 −1 | 1.9507 | 46.52 | 2 | 668.8 | 22.8 | 130.8 | 32.2 |
| 2 4 −5 | 1.9505 | 46.52 | 2 | 321.9 | 5.3 | 64.5 | 7.8 |
| −2 5 1 | 1.9500 | 46.54 | 2 | 677.0 | 23.3 | 132.9 | 33.2 |
| 0 0 7 | 1.9492 | 46.56 | 2 | 501.7 | 12.8 | 94.4 | 16.7 |
| 2 −2 5 | 1.9183 | 47.35 | 2 | 257.8 | 3.3 | 50.7 | 4.7 |
| 2 −5 1 | 1.9088 | 47.60 | 2 | 288.8 | 4.0 | 60.2 | 6.6 |
| 2 5 −3 | 1.9030 | 47.76 | 2 | 300.7 | 4.3 | 62.5 | 7.0 |
| 2 2 −7 | 1.8993 | 47.85 | 2 | 264.9 | 3.4 | 51.6 | 4.8 |
| 2 3 4 | 1.8959 | 47.95 | 2 | 460.7 | 10.1 | 119.7 | 25.6 |
| −2 3 6 | 1.8800 | 48.38 | 2 | 442.8 | 9.1 | 115.5 | 23.5 |
| 0 2 −7 | 1.8796 | 48.39 | 2 | 238.3 | 2.6 | 51.2 | 4.6 |
| 2 4 3 | 1.8627 | 48.85 | 2 | 350.5 | 5.6 | 64.1 | 7.1 |
| −2 4 5 | 1.8505 | 49.20 | 2 | 375.4 | 6.3 | 68.8 | 8.1 |
| 2 5 1 | 1.8492 | 49.24 | 2 | 314.2 | 4.4 | 55.8 | 5.3 |
| 2 2 5 | 1.8460 | 49.33 | 2 | 393.7 | 6.9 | 72.9 | 9.0 |
| −2 5 3 | 1.8428 | 49.42 | 2 | 310.7 | 4.3 | 57.4 | 5.6 |
| −2 2 7 | 1.8286 | 49.83 | 2 | 372.4 | 6.0 | 68.5 | 7.9 |
| 0 6 1 | 1.8143 | 50.25 | 2 | 151.6 | 1.0 | 69.6 | 8.0 |
| 2 −3 5 | 1.8048 | 50.53 | 2 | 132.9 | 0.7 | 52.3 | 4.5 |
| 2 3 −7 | 1.7890 | 51.01 | 2 | 155.6 | 1.0 | 56.2 | 5.1 |
| 0 5 −5 | 1.7816 | 51.24 | 2 | 248.2 | 2.5 | 57.5 | 5.3 |
| 4 3 −1 | 1.7732 | 51.50 | 2 | 333.1 | 4.5 | 56.5 | 5.1 |
| 2 0 6 | 1.7694 | 51.61 | 2 | 230.0 | 2.1 | 55.0 | 4.8 |
| 4 0 2 | 1.7678 | 51.66 | 2 | 462.0 | 8.6 | 101.8 | 16.3 |
| −4 3 3 | 1.7675 | 51.68 | 2 | 385.7 | 6.0 | 66.8 | 7.0 |
| 2 −1 6 | 1.7644 | 51.77 | 2 | 352.6 | 5.0 | 70.5 | 7.8 |
| 2 5 2 | 1.7585 | 51.96 | 2 | 220.8 | 1.9 | 64.1 | 6.4 |
| 4 −1 2 | 1.7554 | 52.06 | 2 | 456.1 | 8.2 | 95.5 | 14.2 |
| 0 6 −3 | 1.7541 | 52.10 | 2 | 204.9 | 1.7 | 71.5 | 8.0 |
| −2 5 4 | 1.7505 | 52.21 | 2 | 206.0 | 1.7 | 60.0 | 5.6 |
| 4 0 −6 | 1.7477 | 52.30 | 2 | 464.9 | 8.4 | 106.5 | 17.5 |
| 2 1 −8 | 1.7470 | 52.33 | 2 | 321.3 | 4.0 | 67.5 | 7.0 |
| 2 −5 3 | 1.7436 | 52.44 | 2 | 356.1 | 4.9 | 79.4 | 9.7 |
| 4 1 2 | 1.7363 | 52.67 | 2 | 348.0 | 4.6 | 72.1 | 7.9 |
| 4 1 −6 | 1.7359 | 52.69 | 2 | 483.0 | 8.9 | 97.7 | 14.6 |
| 2 5 −5 | 1.7344 | 52.74 | 2 | 348.6 | 4.7 | 78.0 | 9.3 |
| −4 1 6 | 1.7171 | 53.31 | 2 | 385.2 | 5.5 | 78.8 | 9.3 |
| 2 −2 6 | 1.7168 | 53.32 | 2 | 305.4 | 3.5 | 65.2 | 6.4 |
| 0 1 −8 | 1.7034 | 53.77 | 2 | 345.5 | 4.4 | 73.9 | 8.1 |
| 2 2 −8 | 1.7008 | 53.86 | 2 | 283.1 | 2.9 | 59.9 | 5.3 |
| 0 3 7 | 1.6771 | 54.68 | 2 | 275.1 | 2.7 | 74.2 | 7.9 |
| 4 2 2 | 1.6673 | 55.03 | 2 | 328.7 | 3.8 | 69.7 | 6.9 |
| 0 5 5 | 1.6656 | 55.09 | 2 | 155.9 | 0.8 | 57.2 | 4.6 |
| −4 2 6 | 1.6501 | 55.66 | 2 | 310.2 | 3.3 | 67.0 | 6.3 |
| −4 4 1 | 1.6464 | 55.79 | 2 | 327.2 | 3.6 | 69.7 | 6.8 |
| 4 4 −3 | 1.6429 | 55.92 | 2 | 327.5 | 3.6 | 70.1 | 6.8 |
| 4 1 3 | 1.6221 | 56.70 | 2 | 199.9 | 1.3 | 64.3 | 5.6 |
| 0 7 0 | 1.5835 | 58.21 | 2 | 476.8 | 7.0 | 102.5 | 13.7 |
| 0 7 1 | 1.5608 | 59.15 | 2 | 370.7 | 4.1 | 74.9 | 7.1 |
| 2 −6 3 | 1.5526 | 59.49 | 2 | 327.5 | 3.1 | 59.7 | 4.5 |
| 2 6 2 | 1.5512 | 59.55 | 2 | 357.4 | 3.7 | 65.3 | 5.4 |
| 2 6 −5 | 1.5461 | 59.76 | 2 | 354.3 | 3.6 | 64.7 | 5.2 |
| −2 6 4 | 1.5456 | 59.79 | 2 | 353.7 | 3.6 | 66.2 | 5.5 |
| 0 4 7 | 1.5452 | 59.80 | 2 | 341.7 | 3.4 | 75.7 | 7.2 |
| 4 4 1 | 1.5352 | 60.23 | 2 | 275.5 | 2.2 | 59.2 | 4.3 |
| 0 3 8 | 1.5096 | 61.36 | 2 | 330.1 | 3.0 | 70.4 | 6.0 |
| 4 1 4 | 1.5091 | 61.39 | 2 | 226.0 | 1.4 | 76.1 | 7.0 |
| −4 1 8 | 1.4903 | 62.25 | 2 | 183.1 | 0.9 | 70.1 | 5.8 |
| 2 −3 7 | 1.4890 | 62.31 | 2 | 455.5 | 5.5 | 96.3 | 10.9 |
| 2 3 −9 | 1.4771 | 62.86 | 2 | 442.0 | 5.0 | 93.7 | 10.2 |
| 0 7 −4 | 1.4755 | 62.94 | 2 | 385.6 | 3.8 | 93.3 | 10.1 |
| 0 7 3 | 1.4646 | 63.46 | 2 | 303.8 | 2.3 | 82.7 | 7.8 |
| 4 −4 3 | 1.4440 | 64.48 | 2 | 407.2 | 4.0 | 85.8 | 8.3 |
| 4 4 −7 | 1.4307 | 65.15 | 2 | 424.3 | 4.3 | 93.5 | 9.6 |
| 4 0 5 | 1.4221 | 65.59 | 2 | 407.1 | 3.9 | 90.5 | 9.0 |
| 0 7 −5 | 1.4124 | 66.10 | 2 | 261.6 | 1.6 | 76.4 | 6.3 |
| 4 0 −9 | 1.4039 | 66.56 | 2 | 401.5 | 3.7 | 85.6 | 7.8 |
| 0 7 4 | 1.4001 | 66.76 | 2 | 347.9 | 2.7 | 77.1 | 6.3 |
| 0 8 −1 | 1.3881 | 67.41 | 2 | 311.0 | 2.1 | 73.2 | 5.6 |
| −4 6 3 | 1.3575 | 69.15 | 2 | 153.0 | 0.5 | 71.7 | 5.2 |

### Ordering F2-1

DFT's static cell, in P2_1/m, has a = 11.056, b = 4.087 and c = 13.642 Å, with α = 90.0°, β = 93.8° and γ = 90.0°. The thermal strain comes from the learned potential's phonons in twelve strained cells. To first order it is the elastic compliance times Σ E·γ/V, where E is a mode's energy with its zero-point part, γ its Grüneisen tensor and V the volume. At 300 K that gives 0.56%, 0.29% and 0.57% along a, b and c. The cell then has a = 11.119, b = 4.099 and c = 13.720 Å, with α = 90.0°, β = 94.1° and γ = 90.0°, which is 1.4% larger in volume. The fractional coordinates are left as DFT's.

#### Thermal motion

An atom of mass m has U = Σ E·e·e*/(m·ω²), averaged over the mesh's wave vectors and summed over the branches, where E is a mode's energy with its zero-point part and e the atom's part of its eigenvector. These come from the learned potential's harmonic phonons, on a mesh of 20×8×6. A finite mesh misses a little of the longest waves' motion. At 300 K the distinct sites have the following, in Å², with B = 8π²U for the mean.

| Element and Wyckoff letter | x | y | z | Least U | Middle | Greatest | Mean U | B |
| --- | --- | --- | --- | --- | --- | --- | --- | --- |
| Al e | 0.9496 | 0.7500 | 0.9232 | 0.0102 | 0.0102 | 0.0147 | 0.0117 | 0.93 |
| Al e | 0.4732 | 0.2500 | 0.6656 | 0.0101 | 0.0103 | 0.0120 | 0.0108 | 0.85 |
| As e | 0.3459 | 0.7500 | 0.6464 | 0.0089 | 0.0103 | 0.0114 | 0.0102 | 0.81 |
| As e | 0.0709 | 0.2500 | 0.8965 | 0.0098 | 0.0116 | 0.0159 | 0.0125 | 0.98 |
| As e | 0.5924 | 0.2500 | 0.8240 | 0.0100 | 0.0104 | 0.0125 | 0.0110 | 0.87 |
| As e | 0.8005 | 0.7500 | 0.6083 | 0.0101 | 0.0108 | 0.0133 | 0.0114 | 0.90 |
| Sn e | 0.3416 | 0.7500 | 0.4524 | 0.0101 | 0.0102 | 0.0114 | 0.0106 | 0.83 |
| Sn e | 0.7430 | 0.7500 | 0.7979 | 0.0081 | 0.0097 | 0.0155 | 0.0111 | 0.87 |
| Cs e | 0.0755 | 0.2500 | 0.6390 | 0.0177 | 0.0215 | 0.0249 | 0.0214 | 1.69 |
| Cs e | 0.6625 | 0.2500 | 0.0892 | 0.0197 | 0.0222 | 0.0225 | 0.0214 | 1.69 |

| T (K) | Mean U of Al | Mean U of As | Mean U of Sn | Mean U of Cs |
| --- | --- | --- | --- | --- |
| 0 | 0.0029 | 0.0019 | 0.0016 | 0.0024 |
| 100 | 0.0048 | 0.0042 | 0.0039 | 0.0074 |
| 200 | 0.0079 | 0.0077 | 0.0073 | 0.0144 |
| 300 | 0.0113 | 0.0113 | 0.0108 | 0.0214 |
| 400 | 0.0147 | 0.0149 | 0.0144 | 0.0285 |
| 600 | 0.0218 | 0.0223 | 0.0215 | 0.0427 |
| 900 | 0.0325 | 0.0334 | 0.0321 | 0.0640 |

#### The strongest X-ray line, worked through

For 2 1 0, d = 3.2961 Å, so 2θ = 27.03° and sin θ/λ = 0.1517 per Å. Each element's sum is over its atoms in the calculated cell of 20, and holds their phases and thermal factors.

| Element | f (electrons) | Sum, real part | Imaginary part |
| --- | --- | --- | --- |
| Al | 10.02 | 0.513 | 0.000 |
| As | 28.23 | 6.320 | 0.000 |
| Sn | 43.20 | 1.619 | 0.000 |
| Cs | 47.18 | 3.280 | 0.000 |

Adding f times each sum gives |F| = 408.3 electrons. The line's strength is |F|² times the number of equivalent reflections, 4, times the Lorentz and polarisation factor (1 + cos²2θ)/(sin²θ·cos θ) = 33.8. Neutrons have the same form without the factor 1 + cos²2θ.

#### Lines

From 2θ = 3.1° to 70°, 196 distinct reflections reach 1% of the strongest for X-rays or for neutrons. These are the 150 strongest. Reflections that overlap are listed apart.

| h k l | d (Å) | 2θ (°) | Equivalents | X-ray F (electrons) | X-ray strength (strongest = 100) | Neutron F (fm) | Neutron strength (strongest = 100) |
| --- | --- | --- | --- | --- | --- | --- | --- |
| 0 0 1 | 13.6849 | 6.45 | 2 | 42.3 | 10.0 | 5.2 | 4.5 |
| 1 0 0 | 11.0899 | 7.97 | 2 | 31.5 | 3.6 | 6.1 | 4.0 |
| 1 0 −1 | 8.9355 | 9.89 | 2 | 45.7 | 4.9 | 18.9 | 25.3 |
| 1 0 1 | 8.3285 | 10.61 | 2 | 39.4 | 3.2 | 1.9 | 0.2 |
| 1 0 −2 | 6.0195 | 14.70 | 2 | 16.4 | 0.3 | 9.3 | 2.8 |
| 1 0 2 | 5.6450 | 15.69 | 2 | 25.6 | 0.6 | 11.2 | 3.5 |
| 2 0 0 | 5.5449 | 15.97 | 2 | 86.2 | 6.6 | 5.8 | 0.9 |
| 2 0 −1 | 5.2725 | 16.80 | 2 | 15.0 | 0.2 | 10.1 | 2.5 |
| 2 0 1 | 5.0153 | 17.67 | 2 | 75.5 | 4.1 | 18.9 | 8.0 |
| 2 0 −2 | 4.4677 | 19.86 | 2 | 32.4 | 0.6 | 13.6 | 3.3 |
| 2 0 2 | 4.1643 | 21.32 | 2 | 20.8 | 0.2 | 15.4 | 3.7 |
| 1 0 3 | 4.1160 | 21.57 | 2 | 191.8 | 17.7 | 17.1 | 4.5 |
| 1 1 −1 | 3.7256 | 23.87 | 4 | 52.8 | 2.2 | 2.8 | 0.2 |
| 3 0 0 | 3.6966 | 24.05 | 2 | 230.5 | 20.4 | 31.0 | 11.8 |
| 1 1 1 | 3.6776 | 24.18 | 4 | 59.7 | 2.7 | 1.7 | 0.1 |
| 2 0 −3 | 3.6538 | 24.34 | 2 | 104.8 | 4.1 | 13.5 | 2.2 |
| 3 0 −1 | 3.6350 | 24.47 | 2 | 140.0 | 7.3 | 15.8 | 3.0 |
| 0 1 2 | 3.5162 | 25.31 | 4 | 96.5 | 6.4 | 2.9 | 0.2 |
| 3 0 1 | 3.5059 | 25.38 | 2 | 195.1 | 13.0 | 30.3 | 10.2 |
| 0 0 4 | 3.4212 | 26.02 | 2 | 260.8 | 22.1 | 50.9 | 27.5 |
| 1 1 −2 | 3.3880 | 26.28 | 4 | 130.2 | 10.8 | 11.7 | 2.8 |
| 3 0 −2 | 3.3546 | 26.55 | 2 | 171.3 | 9.1 | 29.2 | 8.7 |
| 1 0 −4 | 3.3374 | 26.69 | 2 | 382.8 | 45.1 | 59.5 | 35.7 |
| 1 1 2 | 3.3167 | 26.86 | 4 | 110.6 | 7.4 | 11.3 | 2.5 |
| 2 1 0 | 3.2961 | 27.03 | 4 | 408.3 | 100.0 | 71.2 | 100.0 |
| 2 1 −1 | 3.2360 | 27.54 | 4 | 183.5 | 19.4 | 36.1 | 24.8 |
| 1 0 4 | 3.2050 | 27.81 | 2 | 223.0 | 14.0 | 37.7 | 13.3 |
| 2 1 1 | 3.1738 | 28.09 | 4 | 265.2 | 38.9 | 43.9 | 35.2 |
| 2 1 −2 | 3.0203 | 29.55 | 4 | 86.0 | 3.7 | 5.2 | 0.5 |
| 2 0 −4 | 3.0098 | 29.66 | 2 | 109.8 | 3.0 | 21.4 | 3.8 |
| 3 0 −3 | 2.9785 | 29.98 | 2 | 123.1 | 3.6 | 23.6 | 4.5 |
| 1 1 −3 | 2.9765 | 30.00 | 4 | 106.0 | 5.4 | 13.6 | 3.0 |
| 2 1 2 | 2.9212 | 30.58 | 4 | 62.2 | 1.8 | 14.7 | 3.4 |
| 2 0 4 | 2.8225 | 31.68 | 2 | 223.3 | 10.7 | 39.6 | 11.4 |
| 4 0 0 | 2.7725 | 32.26 | 2 | 103.1 | 2.2 | 15.4 | 1.7 |
| 4 0 −1 | 2.7560 | 32.46 | 2 | 140.2 | 4.0 | 26.9 | 5.0 |
| 1 0 −5 | 2.7028 | 33.12 | 2 | 100.2 | 1.9 | 8.2 | 0.4 |
| 4 0 1 | 2.6801 | 33.41 | 2 | 206.8 | 8.2 | 35.1 | 8.1 |
| 3 1 1 | 2.6643 | 33.61 | 4 | 24.4 | 0.2 | 14.7 | 2.8 |
| 1 0 5 | 2.6140 | 34.28 | 2 | 105.7 | 2.0 | 27.6 | 4.8 |
| 1 1 −4 | 2.5880 | 34.63 | 4 | 141.6 | 7.1 | 18.4 | 4.2 |
| 2 0 −5 | 2.5274 | 35.49 | 2 | 101.8 | 1.7 | 31.0 | 5.7 |
| 1 1 4 | 2.5248 | 35.53 | 4 | 159.7 | 8.5 | 27.0 | 8.6 |
| 3 1 2 | 2.5021 | 35.86 | 4 | 185.3 | 11.2 | 27.6 | 8.9 |
| 4 0 −3 | 2.4485 | 36.67 | 2 | 164.7 | 4.2 | 23.1 | 3.0 |
| 2 1 −4 | 2.4260 | 37.03 | 4 | 203.3 | 12.6 | 41.8 | 19.1 |
| 3 1 −3 | 2.4095 | 37.29 | 4 | 161.9 | 7.8 | 28.7 | 8.9 |
| 2 0 5 | 2.3872 | 37.65 | 2 | 97.4 | 1.4 | 22.4 | 2.7 |
| 2 1 4 | 2.3246 | 38.70 | 4 | 186.7 | 9.6 | 35.1 | 12.5 |
| 3 1 3 | 2.2986 | 39.16 | 4 | 143.6 | 5.5 | 20.9 | 4.3 |
| 4 0 3 | 2.2971 | 39.19 | 2 | 119.8 | 1.9 | 25.8 | 3.3 |
| 4 1 −1 | 2.2871 | 39.36 | 4 | 1.9 | 0.0 | 18.7 | 3.4 |
| 4 1 1 | 2.2431 | 40.17 | 4 | 171.3 | 7.5 | 45.7 | 19.7 |
| 4 1 −2 | 2.2173 | 40.66 | 4 | 111.7 | 3.1 | 25.7 | 6.1 |
| 1 1 5 | 2.2039 | 40.91 | 4 | 235.1 | 13.5 | 31.6 | 9.2 |
| 1 0 6 | 2.2031 | 40.93 | 2 | 76.9 | 0.7 | 36.0 | 5.9 |
| 3 1 −4 | 2.1991 | 41.01 | 4 | 277.1 | 18.6 | 51.0 | 23.7 |
| 2 0 −6 | 2.1647 | 41.69 | 2 | 113.1 | 1.5 | 27.0 | 3.2 |
| 2 1 −5 | 2.1513 | 41.96 | 4 | 152.9 | 5.4 | 30.4 | 8.1 |
| 3 0 5 | 2.1278 | 42.45 | 2 | 183.3 | 3.8 | 32.0 | 4.4 |
| 3 1 4 | 2.0875 | 43.31 | 4 | 78.8 | 1.3 | 21.3 | 3.8 |
| 4 0 4 | 2.0821 | 43.43 | 2 | 184.3 | 3.6 | 21.0 | 1.8 |
| 5 0 2 | 2.0668 | 43.76 | 2 | 170.8 | 3.1 | 23.9 | 2.3 |
| 2 1 5 | 2.0629 | 43.85 | 4 | 87.8 | 1.6 | 26.2 | 5.6 |
| 0 2 0 | 2.0494 | 44.16 | 2 | 513.0 | 27.0 | 106.7 | 45.6 |
| 4 0 −5 | 2.0217 | 44.79 | 2 | 262.3 | 6.8 | 45.7 | 8.2 |
| 3 0 −6 | 2.0065 | 45.15 | 2 | 166.2 | 2.7 | 20.8 | 1.7 |
| 4 1 3 | 2.0039 | 45.21 | 4 | 46.8 | 0.4 | 19.8 | 3.0 |
| 1 2 −1 | 1.9976 | 45.36 | 4 | 39.1 | 0.3 | 19.0 | 2.8 |
| 0 1 6 | 1.9930 | 45.47 | 4 | 147.6 | 4.2 | 36.7 | 10.2 |
| 3 1 −5 | 1.9920 | 45.50 | 4 | 86.3 | 1.4 | 23.8 | 4.3 |
| 4 1 −4 | 1.9615 | 46.25 | 4 | 162.2 | 4.9 | 35.6 | 9.4 |
| 0 0 7 | 1.9550 | 46.41 | 2 | 220.0 | 4.4 | 43.8 | 7.0 |
| 5 1 0 | 1.9507 | 46.52 | 4 | 351.1 | 22.5 | 69.0 | 34.8 |
| 2 1 −6 | 1.9142 | 47.46 | 4 | 113.1 | 2.2 | 21.0 | 3.1 |
| 5 1 −2 | 1.9080 | 47.62 | 4 | 177.3 | 5.4 | 35.2 | 8.7 |
| 1 0 7 | 1.9021 | 47.78 | 2 | 170.0 | 2.5 | 24.7 | 2.1 |
| 2 2 1 | 1.8971 | 47.91 | 4 | 59.3 | 0.6 | 18.3 | 2.3 |
| 3 1 5 | 1.8885 | 48.14 | 4 | 221.6 | 8.3 | 58.1 | 23.3 |
| 4 1 4 | 1.8563 | 49.03 | 4 | 207.3 | 7.0 | 38.2 | 9.8 |
| 5 1 2 | 1.8455 | 49.34 | 4 | 123.4 | 2.4 | 25.4 | 4.3 |
| 2 1 6 | 1.8392 | 49.52 | 4 | 179.0 | 5.1 | 31.4 | 6.5 |
| 5 1 −3 | 1.8360 | 49.61 | 4 | 97.6 | 1.5 | 18.1 | 2.1 |
| 1 2 3 | 1.8346 | 49.65 | 4 | 139.7 | 3.1 | 15.3 | 1.5 |
| 4 0 −6 | 1.8269 | 49.88 | 2 | 105.0 | 0.9 | 24.1 | 1.9 |
| 6 0 1 | 1.8145 | 50.24 | 2 | 68.8 | 0.4 | 32.9 | 3.5 |
| 4 1 −5 | 1.8131 | 50.28 | 4 | 16.2 | 0.0 | 19.0 | 2.3 |
| 3 1 −6 | 1.8022 | 50.61 | 4 | 100.5 | 1.5 | 28.8 | 5.3 |
| 3 2 0 | 1.7924 | 50.90 | 4 | 173.8 | 4.5 | 29.0 | 5.3 |
| 3 2 1 | 1.7693 | 51.62 | 4 | 144.8 | 3.0 | 28.0 | 4.8 |
| 0 1 7 | 1.7646 | 51.77 | 4 | 113.6 | 1.9 | 26.7 | 4.3 |
| 1 1 −7 | 1.7604 | 51.90 | 4 | 183.0 | 4.8 | 38.1 | 8.8 |
| 0 2 4 | 1.7581 | 51.97 | 4 | 196.5 | 5.5 | 47.8 | 13.8 |
| 6 0 −3 | 1.7575 | 51.99 | 2 | 78.1 | 0.4 | 33.4 | 3.4 |
| 5 1 3 | 1.7540 | 52.10 | 4 | 82.6 | 1.0 | 28.0 | 4.7 |
| 6 0 2 | 1.7530 | 52.13 | 2 | 184.5 | 2.4 | 33.2 | 3.3 |
| 3 2 −2 | 1.7489 | 52.27 | 4 | 127.6 | 2.3 | 27.1 | 4.4 |
| 1 2 −4 | 1.7464 | 52.34 | 4 | 294.0 | 12.1 | 56.0 | 18.8 |
| 5 1 −4 | 1.7426 | 52.47 | 4 | 144.6 | 2.9 | 37.9 | 8.6 |
| 1 2 4 | 1.7266 | 52.99 | 4 | 173.7 | 4.1 | 35.8 | 7.5 |
| 1 1 7 | 1.7254 | 53.03 | 4 | 77.6 | 0.8 | 22.0 | 2.9 |
| 2 1 −7 | 1.7139 | 53.42 | 4 | 151.0 | 3.0 | 29.2 | 4.9 |
| 1 0 −8 | 1.7092 | 53.57 | 2 | 203.2 | 2.7 | 45.0 | 5.9 |
| 2 2 −4 | 1.6940 | 54.09 | 4 | 85.9 | 1.0 | 20.3 | 2.3 |
| 3 2 −3 | 1.6884 | 54.29 | 4 | 95.0 | 1.2 | 22.2 | 2.8 |
| 3 0 7 | 1.6791 | 54.61 | 2 | 157.7 | 1.6 | 39.5 | 4.4 |
| 5 0 5 | 1.6657 | 55.09 | 2 | 113.0 | 0.8 | 33.8 | 3.2 |
| 6 1 1 | 1.6592 | 55.33 | 4 | 92.8 | 1.1 | 26.3 | 3.8 |
| 2 2 4 | 1.6584 | 55.36 | 4 | 174.6 | 3.8 | 37.4 | 7.7 |
| 4 0 −7 | 1.6546 | 55.49 | 2 | 134.5 | 1.1 | 27.4 | 2.0 |
| 5 0 −6 | 1.6504 | 55.64 | 2 | 144.9 | 1.3 | 35.3 | 3.4 |
| 4 2 −1 | 1.6446 | 55.86 | 4 | 106.7 | 1.4 | 24.8 | 3.3 |
| 4 2 1 | 1.6280 | 56.48 | 4 | 163.0 | 3.1 | 33.1 | 5.8 |
| 6 1 −3 | 1.6153 | 56.96 | 4 | 92.6 | 1.0 | 20.7 | 2.2 |
| 1 2 5 | 1.6128 | 57.06 | 4 | 87.7 | 0.9 | 26.7 | 3.7 |
| 2 2 −5 | 1.5918 | 57.88 | 4 | 88.3 | 0.9 | 30.6 | 4.8 |
| 7 0 0 | 1.5843 | 58.18 | 2 | 231.4 | 2.9 | 51.6 | 6.8 |
| 4 2 −3 | 1.5716 | 58.70 | 4 | 128.6 | 1.8 | 21.4 | 2.3 |
| 7 0 −2 | 1.5684 | 58.83 | 2 | 206.4 | 2.3 | 37.0 | 3.4 |
| 7 0 1 | 1.5610 | 59.14 | 2 | 175.0 | 1.6 | 38.1 | 3.6 |
| 2 2 5 | 1.5550 | 59.39 | 4 | 77.5 | 0.6 | 21.1 | 2.2 |
| 6 1 −4 | 1.5524 | 59.50 | 4 | 213.9 | 4.8 | 36.3 | 6.5 |
| 1 1 8 | 1.5486 | 59.66 | 4 | 160.2 | 2.7 | 32.3 | 5.1 |
| 6 1 3 | 1.5480 | 59.69 | 4 | 167.2 | 2.9 | 29.5 | 4.2 |
| 4 0 7 | 1.5463 | 59.76 | 2 | 147.2 | 1.1 | 32.7 | 2.6 |
| 4 2 3 | 1.5293 | 60.49 | 4 | 94.2 | 0.9 | 24.0 | 2.7 |
| 3 0 8 | 1.5116 | 61.27 | 2 | 183.7 | 1.7 | 38.0 | 3.4 |
| 1 2 6 | 1.5005 | 61.77 | 4 | 67.1 | 0.4 | 34.9 | 5.6 |
| 2 2 −6 | 1.4883 | 62.34 | 4 | 93.2 | 0.8 | 25.9 | 3.1 |
| 3 1 −8 | 1.4878 | 62.36 | 4 | 199.3 | 3.7 | 44.8 | 9.1 |
| 6 1 −5 | 1.4787 | 62.79 | 4 | 160.9 | 2.4 | 35.0 | 5.6 |
| 7 0 −4 | 1.4787 | 62.79 | 2 | 151.9 | 1.1 | 39.1 | 3.5 |
| 3 2 5 | 1.4761 | 62.91 | 4 | 144.8 | 1.9 | 29.6 | 4.0 |
| 7 0 3 | 1.4644 | 63.48 | 2 | 148.0 | 1.0 | 40.9 | 3.7 |
| 4 2 4 | 1.4606 | 63.66 | 4 | 146.8 | 1.9 | 19.3 | 1.6 |
| 5 2 2 | 1.4553 | 63.92 | 4 | 135.1 | 1.6 | 21.9 | 2.1 |
| 4 2 −5 | 1.4392 | 64.72 | 4 | 213.5 | 4.0 | 43.1 | 8.0 |
| 7 0 −5 | 1.4159 | 65.92 | 2 | 123.6 | 0.6 | 37.7 | 3.0 |
| 0 2 7 | 1.4146 | 65.99 | 4 | 177.7 | 2.6 | 41.0 | 7.1 |
| 1 1 9 | 1.4021 | 66.65 | 4 | 88.9 | 0.6 | 23.2 | 2.2 |
| 7 0 4 | 1.3998 | 66.77 | 2 | 155.8 | 1.0 | 36.0 | 2.7 |
| 6 1 −6 | 1.3997 | 66.78 | 4 | 118.5 | 1.1 | 37.7 | 5.9 |
| 6 1 5 | 1.3947 | 67.05 | 4 | 148.9 | 1.8 | 35.3 | 5.1 |
| 1 2 7 | 1.3942 | 67.08 | 4 | 137.5 | 1.5 | 23.0 | 2.2 |
| 8 0 −1 | 1.3892 | 67.35 | 2 | 149.3 | 0.9 | 33.5 | 2.3 |
| 4 2 5 | 1.3860 | 67.53 | 4 | 62.4 | 0.3 | 21.5 | 1.9 |
| 8 0 1 | 1.3694 | 68.46 | 2 | 109.0 | 0.5 | 34.4 | 2.4 |
| 4 2 −6 | 1.3637 | 68.78 | 4 | 87.5 | 0.6 | 23.0 | 2.1 |
| 3 1 −9 | 1.3612 | 68.93 | 4 | 103.8 | 0.8 | 25.0 | 2.5 |
| 6 2 1 | 1.3585 | 69.08 | 4 | 62.2 | 0.3 | 32.3 | 4.1 |

### Limits

Texture, absorption, anomalous scattering and diffuse scattering are left out. Each ordering is periodic, so lines that come only from its order would be weaker, broader or absent in a disordered sample. No separate long-range electric term is added to the phonons, so the splitting of longitudinal from transverse optical modes is missing at Γ and rough near it.

## Local structure and the atoms' vibrations of polymorph F2

The phonons here are calculated in the learned interatomic potential that was used for the structure search.

Total scattering and X-ray absorption fine structure see distances between atoms, blurred by vibration. Neighbours tend to move together, so the blur is less than their separate motions would give. For two atoms joined by the unit vector d, the mean square relative displacement is σ² = d·U₁·d + d·U₂·d − 2⟨(d·u₁)(d·u₂)⟩, where U is an atom's own mean square displacement and the last term is summed over all the phonons with their phases.

Polymorph F2 is an ensemble of orderings. This covers ordering F2-5 (P-1, 40 atoms) and ordering F2-1 (P2_1/m, 20 atoms), which stand for 52% and 44% of its weight at 300 K, each for itself and for any uncalculated orderings that are assigned to it.

### Ordering F2-5

The phonons are the learned potential's, from a supercell of 200 atoms and a mesh of 10×8×6 wave vectors. Distances are those of its static structure, with no thermal expansion.

#### Near contacts

Each row is a set of contacts that symmetry makes equal, in the first shell of its two elements. Two elements are listed if their shortest distance is within 1.25 times the larger of their nearest-neighbour distances. A shell ends at the widest gap in their distances that begins within 1.35 times the shortest. σ² is in Å². The last column is the share of the two atoms' separate motion at 300 K that their moving together removes.

| Pair | Length (Å) | In the primitive cell | σ² at 20 K | σ² at 100 K | σ² at 200 K | σ² at 300 K | σ² at 450 K | σ² at 600 K | Correlation |
| --- | --- | --- | --- | --- | --- | --- | --- | --- | --- |
| Al–Al | 3.073 | 1 | 0.0045 | 0.0052 | 0.0072 | 0.0097 | 0.0138 | 0.0180 | 54% |
| Al–Al | 3.075 | 2 | 0.0045 | 0.0052 | 0.0072 | 0.0098 | 0.0138 | 0.0181 | 54% |
| Al–Al | 3.077 | 1 | 0.0045 | 0.0052 | 0.0073 | 0.0098 | 0.0139 | 0.0181 | 54% |
| Al–As | 2.464 | 2 | 0.0027 | 0.0028 | 0.0035 | 0.0045 | 0.0062 | 0.0080 | 80% |
| Al–As | 2.469 | 2 | 0.0027 | 0.0028 | 0.0035 | 0.0045 | 0.0062 | 0.0080 | 78% |
| Al–As | 2.478 | 2 | 0.0028 | 0.0029 | 0.0036 | 0.0047 | 0.0065 | 0.0084 | 78% |
| Al–As | 2.478 | 2 | 0.0028 | 0.0029 | 0.0036 | 0.0047 | 0.0065 | 0.0083 | 77% |
| Al–As | 2.479 | 2 | 0.0028 | 0.0030 | 0.0037 | 0.0049 | 0.0068 | 0.0088 | 78% |
| Al–As | 2.479 | 2 | 0.0028 | 0.0030 | 0.0038 | 0.0049 | 0.0068 | 0.0088 | 78% |
| Al–As | 2.479 | 2 | 0.0027 | 0.0029 | 0.0036 | 0.0046 | 0.0064 | 0.0082 | 77% |
| Al–As | 2.479 | 2 | 0.0028 | 0.0030 | 0.0037 | 0.0049 | 0.0068 | 0.0087 | 78% |
| Al–As | 2.479 | 2 | 0.0028 | 0.0030 | 0.0037 | 0.0049 | 0.0068 | 0.0088 | 78% |
| Al–As | 2.485 | 2 | 0.0029 | 0.0030 | 0.0039 | 0.0050 | 0.0070 | 0.0091 | 81% |
| Al–As | 2.486 | 2 | 0.0029 | 0.0031 | 0.0039 | 0.0051 | 0.0071 | 0.0092 | 81% |
| Al–As | 2.490 | 2 | 0.0028 | 0.0030 | 0.0038 | 0.0049 | 0.0068 | 0.0088 | 77% |
| Al–Sn | 2.664 | 2 | 0.0025 | 0.0027 | 0.0035 | 0.0046 | 0.0064 | 0.0082 | 80% |
| Al–Sn | 2.666 | 2 | 0.0025 | 0.0027 | 0.0035 | 0.0046 | 0.0064 | 0.0083 | 80% |
| Al–Sn | 2.742 | 2 | 0.0028 | 0.0031 | 0.0042 | 0.0057 | 0.0080 | 0.0104 | 70% |
| Al–Sn | 2.745 | 2 | 0.0028 | 0.0031 | 0.0043 | 0.0057 | 0.0081 | 0.0105 | 69% |
| Cs–Al | 4.244 | 2 | 0.0052 | 0.0102 | 0.0182 | 0.0267 | 0.0395 | 0.0524 | 24% |
| Cs–Al | 4.252 | 2 | 0.0050 | 0.0096 | 0.0171 | 0.0249 | 0.0369 | 0.0489 | 24% |
| Cs–Al | 4.260 | 2 | 0.0052 | 0.0102 | 0.0183 | 0.0267 | 0.0396 | 0.0526 | 22% |
| Cs–Al | 4.309 | 2 | 0.0052 | 0.0104 | 0.0188 | 0.0275 | 0.0407 | 0.0540 | 20% |
| Cs–Al | 4.329 | 2 | 0.0052 | 0.0097 | 0.0173 | 0.0253 | 0.0374 | 0.0496 | 27% |
| Cs–Al | 4.329 | 2 | 0.0051 | 0.0096 | 0.0170 | 0.0248 | 0.0366 | 0.0486 | 27% |
| Cs–Al | 4.485 | 2 | 0.0050 | 0.0093 | 0.0164 | 0.0240 | 0.0355 | 0.0471 | 19% |
| Cs–Al | 4.517 | 2 | 0.0056 | 0.0120 | 0.0219 | 0.0322 | 0.0479 | 0.0636 | 17% |
| Cs–Al | 4.531 | 2 | 0.0048 | 0.0092 | 0.0164 | 0.0239 | 0.0353 | 0.0469 | 18% |
| Cs–Al | 4.534 | 2 | 0.0055 | 0.0116 | 0.0211 | 0.0310 | 0.0460 | 0.0611 | 17% |
| Cs–Al | 4.562 | 2 | 0.0055 | 0.0115 | 0.0209 | 0.0306 | 0.0455 | 0.0604 | 17% |
| Cs–Al | 4.574 | 2 | 0.0054 | 0.0110 | 0.0198 | 0.0291 | 0.0431 | 0.0573 | 18% |
| Cs–Al | 4.589 | 2 | 0.0056 | 0.0117 | 0.0213 | 0.0312 | 0.0463 | 0.0615 | 15% |
| Cs–Al | 4.591 | 2 | 0.0056 | 0.0116 | 0.0211 | 0.0310 | 0.0460 | 0.0610 | 15% |
| Cs–Al | 4.601 | 2 | 0.0057 | 0.0119 | 0.0216 | 0.0317 | 0.0471 | 0.0626 | 14% |
| Cs–Al | 4.603 | 2 | 0.0056 | 0.0117 | 0.0213 | 0.0313 | 0.0464 | 0.0616 | 15% |
| Sn–As | 2.631 | 2 | 0.0018 | 0.0020 | 0.0029 | 0.0041 | 0.0058 | 0.0077 | 81% |
| Sn–As | 2.638 | 2 | 0.0018 | 0.0021 | 0.0030 | 0.0041 | 0.0060 | 0.0079 | 79% |
| Sn–As | 2.643 | 2 | 0.0018 | 0.0021 | 0.0030 | 0.0042 | 0.0060 | 0.0079 | 81% |
| Sn–As | 2.645 | 2 | 0.0018 | 0.0021 | 0.0031 | 0.0042 | 0.0061 | 0.0081 | 80% |
| Sn–As | 2.650 | 2 | 0.0018 | 0.0021 | 0.0031 | 0.0043 | 0.0062 | 0.0081 | 79% |
| Sn–As | 2.660 | 2 | 0.0019 | 0.0022 | 0.0032 | 0.0045 | 0.0065 | 0.0085 | 79% |
| Sn–As | 2.663 | 2 | 0.0019 | 0.0022 | 0.0033 | 0.0046 | 0.0066 | 0.0087 | 80% |
| Sn–As | 2.663 | 2 | 0.0019 | 0.0022 | 0.0033 | 0.0045 | 0.0066 | 0.0087 | 80% |
| Sn–As | 2.664 | 2 | 0.0019 | 0.0022 | 0.0033 | 0.0045 | 0.0066 | 0.0086 | 80% |
| Sn–As | 2.664 | 2 | 0.0019 | 0.0022 | 0.0033 | 0.0045 | 0.0066 | 0.0086 | 80% |
| Sn–As | 2.685 | 2 | 0.0020 | 0.0024 | 0.0036 | 0.0050 | 0.0073 | 0.0096 | 82% |
| Sn–As | 2.685 | 2 | 0.0020 | 0.0024 | 0.0036 | 0.0050 | 0.0073 | 0.0096 | 81% |
| Cs–As | 3.471 | 2 | 0.0033 | 0.0060 | 0.0109 | 0.0161 | 0.0239 | 0.0317 | 56% |
| Cs–As | 3.476 | 2 | 0.0034 | 0.0064 | 0.0116 | 0.0170 | 0.0253 | 0.0336 | 57% |
| Cs–As | 3.541 | 2 | 0.0036 | 0.0068 | 0.0124 | 0.0183 | 0.0273 | 0.0362 | 47% |
| Cs–As | 3.543 | 2 | 0.0035 | 0.0069 | 0.0127 | 0.0187 | 0.0279 | 0.0370 | 42% |
| Cs–As | 3.544 | 2 | 0.0036 | 0.0067 | 0.0123 | 0.0181 | 0.0269 | 0.0358 | 46% |
| Cs–As | 3.545 | 2 | 0.0036 | 0.0069 | 0.0126 | 0.0186 | 0.0276 | 0.0367 | 46% |
| Cs–As | 3.549 | 2 | 0.0036 | 0.0068 | 0.0124 | 0.0183 | 0.0272 | 0.0362 | 46% |
| Cs–As | 3.583 | 2 | 0.0035 | 0.0068 | 0.0124 | 0.0182 | 0.0271 | 0.0360 | 40% |
| Cs–As | 3.585 | 2 | 0.0035 | 0.0065 | 0.0119 | 0.0175 | 0.0260 | 0.0346 | 39% |
| Cs–As | 3.588 | 2 | 0.0034 | 0.0064 | 0.0116 | 0.0170 | 0.0253 | 0.0337 | 40% |
| Cs–As | 3.611 | 2 | 0.0035 | 0.0069 | 0.0127 | 0.0187 | 0.0278 | 0.0369 | 36% |
| Cs–As | 3.611 | 2 | 0.0038 | 0.0078 | 0.0143 | 0.0212 | 0.0315 | 0.0419 | 39% |
| Cs–As | 3.615 | 2 | 0.0035 | 0.0067 | 0.0122 | 0.0180 | 0.0267 | 0.0355 | 38% |
| Cs–As | 3.615 | 2 | 0.0036 | 0.0068 | 0.0125 | 0.0184 | 0.0273 | 0.0363 | 39% |
| Cs–As | 3.617 | 2 | 0.0036 | 0.0072 | 0.0132 | 0.0195 | 0.0290 | 0.0386 | 36% |
| Cs–As | 3.621 | 2 | 0.0035 | 0.0069 | 0.0127 | 0.0187 | 0.0279 | 0.0371 | 41% |
| Cs–As | 3.652 | 2 | 0.0037 | 0.0073 | 0.0135 | 0.0199 | 0.0296 | 0.0393 | 35% |
| Cs–As | 3.673 | 2 | 0.0040 | 0.0088 | 0.0164 | 0.0243 | 0.0362 | 0.0481 | 33% |
| Cs–As | 3.695 | 2 | 0.0038 | 0.0079 | 0.0146 | 0.0216 | 0.0321 | 0.0427 | 36% |
| Cs–As | 3.703 | 2 | 0.0040 | 0.0086 | 0.0161 | 0.0237 | 0.0354 | 0.0471 | 30% |
| Cs–As | 3.713 | 2 | 0.0040 | 0.0089 | 0.0166 | 0.0245 | 0.0366 | 0.0486 | 30% |
| Cs–As | 3.719 | 2 | 0.0040 | 0.0087 | 0.0163 | 0.0241 | 0.0359 | 0.0478 | 29% |
| Cs–As | 3.729 | 2 | 0.0041 | 0.0090 | 0.0168 | 0.0249 | 0.0372 | 0.0494 | 28% |
| Cs–As | 3.736 | 2 | 0.0044 | 0.0102 | 0.0192 | 0.0285 | 0.0424 | 0.0565 | 27% |
| Cs–Cs | 4.021 | 2 | 0.0045 | 0.0112 | 0.0216 | 0.0321 | 0.0480 | 0.0640 | 30% |
| Cs–Cs | 4.023 | 2 | 0.0044 | 0.0108 | 0.0206 | 0.0307 | 0.0458 | 0.0610 | 29% |
| Cs–Cs | 4.043 | 2 | 0.0045 | 0.0114 | 0.0218 | 0.0325 | 0.0486 | 0.0647 | 29% |
| Cs–Cs | 4.044 | 2 | 0.0044 | 0.0110 | 0.0211 | 0.0314 | 0.0469 | 0.0624 | 27% |
| Cs–Cs | 4.543 | 1 | 0.0050 | 0.0134 | 0.0260 | 0.0387 | 0.0579 | 0.0772 | 16% |
| Cs–Cs | 4.575 | 2 | 0.0048 | 0.0130 | 0.0250 | 0.0373 | 0.0558 | 0.0743 | 16% |
| Cs–Cs | 4.597 | 1 | 0.0047 | 0.0125 | 0.0241 | 0.0360 | 0.0538 | 0.0716 | 15% |
| Cs–Cs | 4.618 | 1 | 0.0047 | 0.0121 | 0.0234 | 0.0348 | 0.0521 | 0.0694 | 13% |
| Cs–Cs | 4.625 | 2 | 0.0047 | 0.0124 | 0.0238 | 0.0355 | 0.0531 | 0.0707 | 14% |
| Cs–Cs | 4.632 | 1 | 0.0048 | 0.0127 | 0.0245 | 0.0365 | 0.0546 | 0.0727 | 13% |
| Cs–Cs | 4.922 | 2 | 0.0047 | 0.0122 | 0.0235 | 0.0350 | 0.0523 | 0.0696 | 16% |
| Cs–Cs | 4.928 | 2 | 0.0046 | 0.0119 | 0.0229 | 0.0341 | 0.0510 | 0.0679 | 17% |
| Cs–Cs | 4.984 | 2 | 0.0047 | 0.0120 | 0.0232 | 0.0345 | 0.0516 | 0.0688 | 17% |
| Cs–Cs | 4.995 | 2 | 0.0046 | 0.0118 | 0.0226 | 0.0337 | 0.0503 | 0.0670 | 17% |

Where a shell is narrow, a measurement sees its thermal σ² and the static variance of its lengths added together. By kind, and split at any gap of over 0.2 Å, these are:

| Pair | Contacts in the primitive cell | Mean length (Å) | Static variance (Å²) | Thermal σ² at 20 K (Å²) | At 300 K | Range of lengths (Å) | Range of σ² at 300 K |
| --- | --- | --- | --- | --- | --- | --- | --- |
| Al–Al | 4 | 3.075 | 0.0000 | 0.0045 | 0.0098 | 3.073 to 3.077 | 0.0097 to 0.0098 |
| Al–As | 24 | 2.479 | 0.0000 | 0.0028 | 0.0048 | 2.464 to 2.490 | 0.0045 to 0.0051 |
| Al–Sn | 8 | 2.704 | 0.0015 | 0.0027 | 0.0051 | 2.664 to 2.745 | 0.0046 to 0.0057 |
| Cs–Al | 32 | 4.457 | 0.0187 | 0.0053 | 0.0282 | 4.244 to 4.603 | 0.0239 to 0.0322 |
| Sn–As | 24 | 2.658 | 0.0003 | 0.0019 | 0.0045 | 2.631 to 2.685 | 0.0041 to 0.0050 |
| Cs–As | 48 | 3.614 | 0.0056 | 0.0037 | 0.0202 | 3.471 to 3.736 | 0.0161 to 0.0285 |
| Cs–Cs from 4.02 Å | 8 | 4.033 | 0.0001 | 0.0044 | 0.0317 | 4.021 to 4.044 | 0.0307 to 0.0325 |
| Cs–Cs from 4.54 Å | 8 | 4.599 | 0.0009 | 0.0048 | 0.0365 | 4.543 to 4.632 | 0.0348 to 0.0387 |
| Cs–Cs from 4.92 Å | 8 | 4.957 | 0.0011 | 0.0046 | 0.0343 | 4.922 to 4.995 | 0.0337 to 0.0350 |

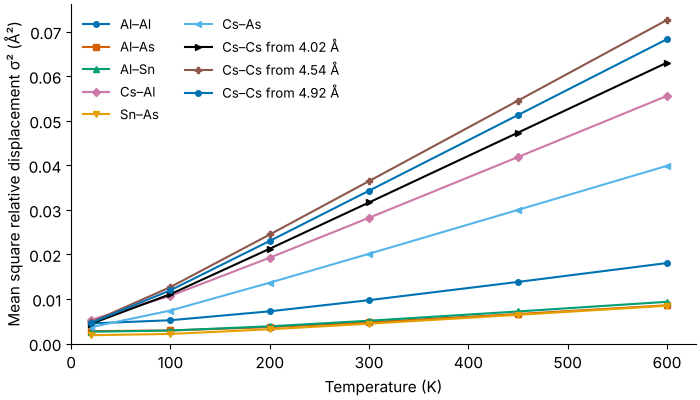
The mean σ² of each kind of near contact in ordering F2-5. A stiff bond has a small value that rises slowly.

#### Pair distribution

Every pair within 13.5 Å adds a Gaussian of variance σ² at its distance. With ρᵢⱼ(r) the pairs of two elements per Å and per atom, each counted from both of its atoms, ρ the atoms per Å³ and w an element's weight, G(r) = Σ wᵢ·wⱼ·ρᵢⱼ(r)/(⟨w⟩²·r) − 4πr·ρ. Here ρ = 1/30.217. For X-rays w is taken as the atomic number, and for neutrons it is the natural element's scattering length in pymatgen's table. At 300 K, in 1/Å²:

| r (Å) | X-rays | neutrons |
| --- | --- | --- |
| 1.20 | −0.50 | −0.50 |
| 1.30 | −0.54 | −0.54 |
| 1.40 | −0.58 | −0.58 |
| 1.50 | −0.62 | −0.62 |
| 1.60 | −0.67 | −0.67 |
| 1.70 | −0.71 | −0.71 |
| 1.80 | −0.75 | −0.75 |
| 1.90 | −0.79 | −0.79 |
| 2.00 | −0.83 | −0.83 |
| 2.10 | −0.87 | −0.87 |
| 2.20 | −0.91 | −0.91 |
| 2.30 | −0.92 | −0.88 |
| 2.40 | −0.52 | 0.08 |
| 2.50 | 0.04 | 1.09 |
| 2.60 | 1.61 | 2.02 |
| 2.70 | 1.79 | 2.07 |
| 2.80 | −0.64 | −0.55 |
| 2.90 | −1.17 | −1.15 |
| 3.00 | −1.22 | −1.17 |
| 3.10 | −1.25 | −1.19 |
| 3.20 | −1.25 | −1.23 |
| 3.30 | −1.03 | −1.08 |
| 3.40 | −0.41 | −0.58 |
| 3.50 | 0.46 | 0.15 |
| 3.60 | 0.97 | 0.57 |
| 3.70 | 0.79 | 0.45 |
| 3.80 | 0.56 | 0.38 |
| 3.90 | 1.03 | 0.99 |
| 4.00 | 1.40 | 1.52 |
| 4.10 | 1.00 | 1.33 |
| 4.20 | 0.54 | 0.89 |
| 4.30 | 0.69 | 0.87 |
| 4.40 | 0.97 | 0.86 |
| 4.50 | 1.08 | 0.67 |
| 4.60 | 1.16 | 0.63 |
| 4.70 | 1.17 | 0.66 |
| 4.80 | 0.84 | 0.44 |
| 4.90 | 0.13 | −0.14 |
| 5.00 | −0.59 | −0.71 |
| 5.10 | −0.93 | −0.89 |
| 5.20 | −0.89 | −0.72 |
| 5.30 | −0.71 | −0.51 |
| 5.40 | −0.69 | −0.54 |
| 5.50 | −0.89 | −0.77 |
| 5.60 | −1.14 | −0.97 |
| 5.70 | −1.29 | −1.02 |
| 5.80 | −1.24 | −0.91 |
| 5.90 | −0.96 | −0.64 |
| 6.00 | −0.57 | −0.32 |
| 6.10 | −0.17 | −0.06 |
| 6.20 | 0.17 | 0.13 |
| 6.30 | 0.14 | 0.02 |
| 6.40 | −0.32 | −0.44 |
| 6.50 | −0.62 | −0.72 |
| 6.60 | −0.44 | −0.58 |
| 6.70 | −0.08 | −0.25 |
| 6.80 | 0.17 | 0.08 |
| 6.90 | 0.36 | 0.49 |
| 7.00 | 0.70 | 1.10 |
| 7.10 | 1.12 | 1.61 |
| 7.20 | 1.27 | 1.53 |
| 7.30 | 1.05 | 0.86 |
| 7.40 | 0.75 | 0.23 |
| 7.50 | 0.60 | 0.05 |
| 7.60 | 0.56 | 0.16 |
| 7.70 | 0.63 | 0.34 |
| 7.80 | 0.77 | 0.52 |
| 7.90 | 0.75 | 0.61 |
| 8.00 | 0.55 | 0.63 |

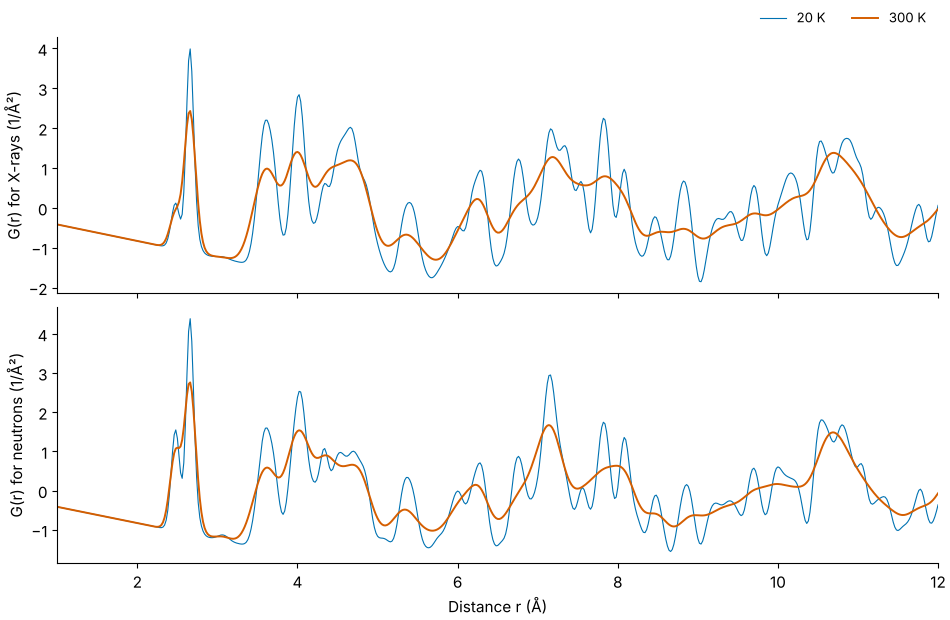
The reduced pair distribution function of ordering F2-5 at 20 and 300 K, weighted for X-rays and for neutrons. The peaks' widths come from harmonic vibration alone, with no instrument's blur.

#### Kinetic energies and isotopes

An atom's kinetic energy K is half of its share of every mode's energy, and its mean force constant is its mass times its mean square angular frequency. K exceeds the classical 3kT/2 by an amount that, when hot, goes as the force constant over the mass, so among one element's sites the stiffest draws the heavy isotopes most. Modes too soft to count elsewhere are given their classical energy here. For a nominal isotope one unit heavier than the element's mean mass m, whether or not it has one, ln β = (K/kT − 3/2)/(m + 1), to first order in the mass. For the first site below at 300 K that is (44.867/25.852 − 1.5)/(26.98 + 1) = 8.42×10⁻³. Between two phases at equilibrium the difference of their 1000 ln β is the vibrational part of the fractionation, per thousand. In the heaviest elements the nucleus's size matters more.

| Element | Atoms | Nearest neighbour (Å) | K at 20 K (meV) | K at 300 K | K at 600 K | Force constant (N/m) | 1000 ln β at 300 K | At 600 K |
| --- | --- | --- | --- | --- | --- | --- | --- | --- |
| Al | 2 | 2.479 | 25.912 | 44.867 | 80.687 | 135 | 8.42 | 2.16 |
| Al | 2 | 2.469 | 27.068 | 45.414 | 80.976 | 148 | 9.17 | 2.36 |
| Al | 2 | 2.479 | 25.882 | 44.853 | 80.680 | 135 | 8.40 | 2.16 |
| Al | 2 | 2.464 | 26.873 | 45.323 | 80.927 | 146 | 9.05 | 2.33 |
| As | 2 | 2.479 | 14.951 | 41.000 | 78.683 | 134 | 1.13 | 0.29 |
| As | 2 | 2.479 | 14.138 | 40.928 | 78.650 | 131 | 1.10 | 0.28 |
| As | 2 | 2.478 | 14.430 | 40.857 | 78.609 | 126 | 1.06 | 0.27 |
| As | 2 | 2.478 | 14.468 | 40.867 | 78.614 | 126 | 1.06 | 0.27 |
| As | 2 | 2.464 | 14.766 | 41.025 | 78.699 | 137 | 1.14 | 0.29 |
| As | 2 | 2.479 | 14.144 | 40.931 | 78.652 | 131 | 1.10 | 0.28 |
| As | 2 | 2.643 | 14.735 | 40.872 | 78.614 | 126 | 1.07 | 0.27 |
| As | 2 | 2.490 | 14.334 | 40.824 | 78.592 | 124 | 1.04 | 0.26 |
| Sn | 2 | 2.631 | 12.133 | 40.410 | 78.384 | 156 | 0.53 | 0.13 |
| Sn | 2 | 2.663 | 11.728 | 40.251 | 78.301 | 141 | 0.48 | 0.12 |
| Sn | 2 | 2.638 | 12.172 | 40.417 | 78.387 | 157 | 0.53 | 0.13 |
| Sn | 2 | 2.663 | 11.721 | 40.249 | 78.300 | 141 | 0.48 | 0.12 |
| Cs | 2 | 3.476 | 5.664 | 39.063 | 77.699 | 30 | 0.08 | 0.02 |
| Cs | 2 | 3.541 | 5.584 | 39.051 | 77.693 | 29 | 0.08 | 0.02 |
| Cs | 2 | 3.471 | 5.750 | 39.072 | 77.703 | 31 | 0.08 | 0.02 |
| Cs | 2 | 3.544 | 5.516 | 39.043 | 77.689 | 28 | 0.08 | 0.02 |

### Ordering F2-1

The phonons are the learned potential's, from a supercell of 180 atoms and a mesh of 20×8×6 wave vectors. Distances are those of its static structure, with no thermal expansion.

#### Near contacts

Each row is a set of contacts that symmetry makes equal, in the first shell of its two elements. Two elements are listed if their shortest distance is within 1.25 times the larger of their nearest-neighbour distances. A shell ends at the widest gap in their distances that begins within 1.35 times the shortest. σ² is in Å². The last column is the share of the two atoms' separate motion at 300 K that their moving together removes.

| Pair | Length (Å) | In the primitive cell | σ² at 20 K | σ² at 100 K | σ² at 200 K | σ² at 300 K | σ² at 450 K | σ² at 600 K | Correlation |
| --- | --- | --- | --- | --- | --- | --- | --- | --- | --- |
| Al–Al | 3.078 | 2 | 0.0045 | 0.0053 | 0.0073 | 0.0098 | 0.0139 | 0.0182 | 53% |
| Al–As | 2.464 | 2 | 0.0027 | 0.0028 | 0.0035 | 0.0044 | 0.0061 | 0.0079 | 78% |
| Al–As | 2.477 | 4 | 0.0027 | 0.0029 | 0.0036 | 0.0046 | 0.0064 | 0.0083 | 77% |
| Al–As | 2.479 | 4 | 0.0028 | 0.0030 | 0.0037 | 0.0049 | 0.0067 | 0.0087 | 78% |
| Al–As | 2.488 | 2 | 0.0029 | 0.0031 | 0.0039 | 0.0051 | 0.0071 | 0.0093 | 80% |
| Al–Sn | 2.671 | 2 | 0.0026 | 0.0028 | 0.0036 | 0.0047 | 0.0065 | 0.0085 | 79% |
| Al–Sn | 2.743 | 2 | 0.0028 | 0.0031 | 0.0042 | 0.0057 | 0.0080 | 0.0104 | 70% |
| Cs–Al | 4.258 | 4 | 0.0052 | 0.0101 | 0.0181 | 0.0265 | 0.0393 | 0.0522 | 21% |
| Cs–Al | 4.305 | 2 | 0.0051 | 0.0095 | 0.0168 | 0.0245 | 0.0362 | 0.0481 | 27% |
| Cs–Al | 4.393 | 2 | 0.0047 | 0.0088 | 0.0156 | 0.0227 | 0.0336 | 0.0446 | 22% |
| Cs–Al | 4.502 | 4 | 0.0056 | 0.0115 | 0.0208 | 0.0305 | 0.0452 | 0.0601 | 15% |
| Cs–Al | 4.616 | 4 | 0.0055 | 0.0116 | 0.0211 | 0.0309 | 0.0459 | 0.0610 | 17% |
| Sn–As | 2.627 | 2 | 0.0018 | 0.0020 | 0.0029 | 0.0040 | 0.0058 | 0.0077 | 81% |
| Sn–As | 2.655 | 4 | 0.0019 | 0.0022 | 0.0032 | 0.0044 | 0.0064 | 0.0084 | 80% |
| Sn–As | 2.658 | 4 | 0.0019 | 0.0021 | 0.0032 | 0.0044 | 0.0063 | 0.0083 | 79% |
| Sn–As | 2.693 | 2 | 0.0020 | 0.0024 | 0.0036 | 0.0051 | 0.0074 | 0.0098 | 81% |
| Cs–As | 3.484 | 2 | 0.0034 | 0.0064 | 0.0117 | 0.0172 | 0.0255 | 0.0339 | 55% |
| Cs–As | 3.540 | 4 | 0.0036 | 0.0067 | 0.0122 | 0.0180 | 0.0268 | 0.0356 | 47% |
| Cs–As | 3.587 | 4 | 0.0035 | 0.0067 | 0.0123 | 0.0181 | 0.0269 | 0.0358 | 39% |
| Cs–As | 3.593 | 2 | 0.0037 | 0.0075 | 0.0138 | 0.0204 | 0.0304 | 0.0404 | 37% |
| Cs–As | 3.630 | 2 | 0.0036 | 0.0069 | 0.0126 | 0.0186 | 0.0276 | 0.0368 | 40% |
| Cs–As | 3.634 | 4 | 0.0036 | 0.0070 | 0.0128 | 0.0189 | 0.0281 | 0.0374 | 36% |
| Cs–As | 3.702 | 2 | 0.0042 | 0.0096 | 0.0179 | 0.0265 | 0.0396 | 0.0527 | 30% |
| Cs–As | 3.717 | 4 | 0.0040 | 0.0087 | 0.0162 | 0.0240 | 0.0357 | 0.0475 | 29% |
| Cs–Cs | 4.035 | 2 | 0.0044 | 0.0109 | 0.0209 | 0.0311 | 0.0465 | 0.0620 | 28% |
| Cs–Cs | 4.035 | 2 | 0.0045 | 0.0112 | 0.0216 | 0.0321 | 0.0480 | 0.0640 | 28% |
| Cs–Cs | 4.541 | 2 | 0.0049 | 0.0130 | 0.0251 | 0.0374 | 0.0559 | 0.0744 | 15% |
| Cs–Cs | 4.646 | 2 | 0.0047 | 0.0122 | 0.0234 | 0.0349 | 0.0521 | 0.0694 | 14% |
| Cs–Cs | 4.960 | 4 | 0.0046 | 0.0119 | 0.0229 | 0.0341 | 0.0510 | 0.0679 | 16% |

Where a shell is narrow, a measurement sees its thermal σ² and the static variance of its lengths added together. By kind, and split at any gap of over 0.2 Å, these are:

| Pair | Contacts in the primitive cell | Mean length (Å) | Static variance (Å²) | Thermal σ² at 20 K (Å²) | At 300 K | Range of lengths (Å) | Range of σ² at 300 K |
| --- | --- | --- | --- | --- | --- | --- | --- |
| Al–Al | 2 | 3.078 | 0.0000 | 0.0045 | 0.0098 | 3.078 to 3.078 | 0.0098 to 0.0098 |
| Al–As | 12 | 2.477 | 0.0000 | 0.0028 | 0.0048 | 2.464 to 2.488 | 0.0044 to 0.0051 |
| Al–Sn | 4 | 2.707 | 0.0013 | 0.0027 | 0.0052 | 2.671 to 2.743 | 0.0047 to 0.0057 |
| Cs–Al | 16 | 4.431 | 0.0195 | 0.0053 | 0.0279 | 4.258 to 4.616 | 0.0227 to 0.0309 |
| Sn–As | 12 | 2.658 | 0.0004 | 0.0019 | 0.0045 | 2.627 to 2.693 | 0.0040 to 0.0051 |
| Cs–As | 24 | 3.614 | 0.0050 | 0.0037 | 0.0201 | 3.484 to 3.717 | 0.0172 to 0.0265 |
| Cs–Cs from 4.04 Å | 4 | 4.035 | 0.0000 | 0.0044 | 0.0316 | 4.035 to 4.035 | 0.0311 to 0.0321 |
| Cs–Cs from 4.54 Å | 4 | 4.594 | 0.0028 | 0.0048 | 0.0361 | 4.541 to 4.646 | 0.0349 to 0.0374 |
| Cs–Cs from 4.96 Å | 4 | 4.960 | 0.0000 | 0.0046 | 0.0341 | 4.960 to 4.960 | 0.0341 to 0.0341 |

#### Pair distribution

Every pair within 13.5 Å adds a Gaussian of variance σ² at its distance. With ρᵢⱼ(r) the pairs of two elements per Å and per atom, each counted from both of its atoms, ρ the atoms per Å³ and w an element's weight, G(r) = Σ wᵢ·wⱼ·ρᵢⱼ(r)/(⟨w⟩²·r) − 4πr·ρ. Here ρ = 1/30.186. For X-rays w is taken as the atomic number, and for neutrons it is the natural element's scattering length in pymatgen's table. At 300 K, in 1/Å²:

| r (Å) | X-rays | neutrons |
| --- | --- | --- |
| 1.20 | −0.50 | −0.50 |
| 1.30 | −0.54 | −0.54 |
| 1.40 | −0.58 | −0.58 |
| 1.50 | −0.62 | −0.62 |
| 1.60 | −0.67 | −0.67 |
| 1.70 | −0.71 | −0.71 |
| 1.80 | −0.75 | −0.75 |
| 1.90 | −0.79 | −0.79 |
| 2.00 | −0.83 | −0.83 |
| 2.10 | −0.87 | −0.87 |
| 2.20 | −0.92 | −0.92 |
| 2.30 | −0.92 | −0.88 |
| 2.40 | −0.50 | 0.11 |
| 2.50 | 0.04 | 1.09 |
| 2.60 | 1.58 | 1.99 |
| 2.70 | 1.77 | 2.05 |
| 2.80 | −0.62 | −0.53 |
| 2.90 | −1.17 | −1.15 |
| 3.00 | −1.22 | −1.17 |
| 3.10 | −1.25 | −1.19 |
| 3.20 | −1.25 | −1.23 |
| 3.30 | −1.05 | −1.10 |
| 3.40 | −0.43 | −0.59 |
| 3.50 | 0.43 | 0.13 |
| 3.60 | 0.90 | 0.54 |
| 3.70 | 0.67 | 0.40 |
| 3.80 | 0.46 | 0.34 |
| 3.90 | 1.02 | 1.00 |
| 4.00 | 1.67 | 1.66 |
| 4.10 | 1.40 | 1.48 |
| 4.20 | 0.96 | 1.15 |
| 4.30 | 0.99 | 1.17 |
| 4.40 | 0.82 | 0.75 |
| 4.50 | 0.59 | 0.24 |
| 4.60 | 0.66 | 0.20 |
| 4.70 | 0.88 | 0.48 |
| 4.80 | 0.84 | 0.53 |
| 4.90 | 0.26 | 0.03 |
| 5.00 | −0.46 | −0.56 |
| 5.10 | −0.84 | −0.78 |
| 5.20 | −0.85 | −0.71 |
| 5.30 | −0.67 | −0.54 |
| 5.40 | −0.61 | −0.50 |
| 5.50 | −0.76 | −0.65 |
| 5.60 | −1.06 | −0.89 |
| 5.70 | −1.33 | −1.08 |
| 5.80 | −1.32 | −1.02 |
| 5.90 | −1.02 | −0.72 |
| 6.00 | −0.68 | −0.47 |
| 6.10 | −0.29 | −0.21 |
| 6.20 | 0.16 | 0.12 |
| 6.30 | 0.19 | 0.08 |
| 6.40 | −0.21 | −0.31 |
| 6.50 | −0.47 | −0.56 |
| 6.60 | −0.37 | −0.53 |
| 6.70 | −0.14 | −0.30 |
| 6.80 | 0.00 | −0.02 |
| 6.90 | 0.24 | 0.41 |
| 7.00 | 0.76 | 1.16 |
| 7.10 | 1.31 | 1.82 |
| 7.20 | 1.36 | 1.66 |
| 7.30 | 0.98 | 0.79 |
| 7.40 | 0.63 | 0.07 |
| 7.50 | 0.45 | −0.10 |
| 7.60 | 0.46 | 0.08 |
| 7.70 | 0.61 | 0.32 |
| 7.80 | 0.76 | 0.45 |
| 7.90 | 0.71 | 0.51 |
| 8.00 | 0.55 | 0.62 |

#### Kinetic energies and isotopes

An atom's kinetic energy K is half of its share of every mode's energy, and its mean force constant is its mass times its mean square angular frequency. K exceeds the classical 3kT/2 by an amount that, when hot, goes as the force constant over the mass, so among one element's sites the stiffest draws the heavy isotopes most. Modes too soft to count elsewhere are given their classical energy here. For a nominal isotope one unit heavier than the element's mean mass m, whether or not it has one, ln β = (K/kT − 3/2)/(m + 1), to first order in the mass. For the first site below at 300 K that is (44.854/25.852 − 1.5)/(26.98 + 1) = 8.40×10⁻³. Between two phases at equilibrium the difference of their 1000 ln β is the vibrational part of the fractionation, per thousand. In the heaviest elements the nucleus's size matters more.

| Element | Atoms | Nearest neighbour (Å) | K at 20 K (meV) | K at 300 K | K at 600 K | Force constant (N/m) | 1000 ln β at 300 K | At 600 K |
| --- | --- | --- | --- | --- | --- | --- | --- | --- |
| Al | 2 | 2.479 | 25.887 | 44.854 | 80.680 | 135 | 8.40 | 2.16 |
| Al | 2 | 2.464 | 27.045 | 45.394 | 80.965 | 147 | 9.15 | 2.36 |
| As | 2 | 2.477 | 14.719 | 41.006 | 78.688 | 135 | 1.13 | 0.29 |
| As | 2 | 2.479 | 14.123 | 40.923 | 78.648 | 130 | 1.09 | 0.28 |
| As | 2 | 2.464 | 14.639 | 40.922 | 78.643 | 130 | 1.09 | 0.28 |
| As | 2 | 2.658 | 14.516 | 40.809 | 78.582 | 122 | 1.03 | 0.26 |
| Sn | 2 | 2.627 | 12.083 | 40.396 | 78.376 | 155 | 0.52 | 0.13 |
| Sn | 2 | 2.655 | 11.758 | 40.260 | 78.305 | 142 | 0.48 | 0.12 |
| Cs | 2 | 3.484 | 5.674 | 39.063 | 77.699 | 30 | 0.08 | 0.02 |
| Cs | 2 | 3.540 | 5.597 | 39.052 | 77.693 | 29 | 0.08 | 0.02 |

### Limits

The motion is harmonic, so the peaks are symmetric. These values have no error bar of their own. No separate long-range electric term is added to the phonons, so the splitting of longitudinal from transverse optical modes is missing at Γ and rough near it.

## Optical properties of CsAlSnAs2 in polymorph F2

Values are weighted means over 2 orderings of this polymorph, ordering F2-5 (P-1) (52%) and ordering F2-1 (P21/m) (44%), which together stand for 96% of its weight at 300 K. Each one's share includes the orderings that it stands for, which have no DFT of their own.

### Ordering F2-5 (P-1)

#### Set-up

The cell has 40 atoms, and these vectors in Å, which fix the axes x, y and z and all fractional coordinates: a₁ = (8.1810, -0.0009, 0.0492); a₂ = (-0.0016, 11.0500, -0.0079); a₃ = (-3.9977, -0.8435, 13.5616). The ground state is that of r²SCAN+rVV10 in VASP, at 600 eV on a 2×2×2 mesh, with 448 valence electrons.

```
       N       E                     dE             d eps       ncg     rms          rms(c)
DAV:   1    -0.708217171967E+03   -0.70822E+03   -0.13491E+01  6304   0.158E+01    0.707E+00
DAV:   2    -0.708160404706E+03    0.56767E-01   -0.90136E-01  7248   0.703E+00    0.446E+00
DAV:   3    -0.708189963546E+03   -0.29559E-01   -0.53687E-01  7304   0.239E+00    0.142E+00
DAV:   4    -0.708179504825E+03    0.10459E-01   -0.88347E-02  7248   0.172E+00    0.134E+00
DAV:   5    -0.708180805739E+03   -0.13009E-02   -0.98279E-03  8040   0.532E-01    0.812E-01
DAV:   6    -0.708180467611E+03    0.33813E-03   -0.23176E-03  6712   0.281E-01    0.147E-01
DAV:   7    -0.708180430859E+03    0.36753E-04   -0.10224E-03  7312   0.172E-01    0.583E-02
DAV:   8    -0.708180407763E+03    0.23096E-04   -0.34366E-05  3504   0.570E-02    0.385E-02
DAV:   9    -0.708180348413E+03    0.59350E-04   -0.18829E-05  3072   0.648E-02    0.636E-03
DAV:  10    -0.708180352024E+03   -0.36110E-05   -0.29319E-05  3136   0.626E-02
   1 F= -.70818035E+03 E0= -.70818035E+03  d E =-.270373E-19
```

Its density was then held while many empty bands were found on other meshes. ε₂ is the sum of the squared dipoles of all the vertical transitions at each energy, broadened by Gaussians of 0.1 eV, since tetrahedra need too much memory in so large a cell. This treats electrons and holes as independent, so it has no excitons, no local fields and no transitions that need a phonon. These are the optical run's main settings.

```
ENCUT = 600
NBANDS = 563
ISMEAR = 0
SIGMA = 0.1
METAGGA = R2SCAN
LUSE_VDW = True
BPARAM = 11.95
CPARAM = 0.0093
ICHARG = 11
LOPTICS = True
OMEGAMAX = 120
NEDOS = 12001
CSHIFT = 1e-06
```

#### Convergence

Both meshes are moved off Γ by half a step, along each axis that has more than one point. A point that lies right on a light band's edge gives that edge too much weight. Here the edge isn't at Γ, so the mesh whose least direct gap is nearer the true one may overshoot, and the other fall short.

On the 2×2×1 mesh VASP's real part begins with the static tensor:

```
  frequency dependent      REAL DIELECTRIC FUNCTION (independent particle, no local field effects) density-density
     E(ev)        X           Y           Z
    0.000000    8.027695    8.546845    9.017671
```

On the 3×3×2 mesh VASP's real part begins with the static tensor:

```
  frequency dependent      REAL DIELECTRIC FUNCTION (independent particle, no local field effects) density-density
     E(ev)        X           Y           Z
    0.000000    8.943395    8.642787    9.034217
```

| Mesh | Distinct points | Bands | Complete to (eV) | Least direct gap (eV) | ε₁(0) along x | Along y | Along z | Mean |
| --- | --- | --- | --- | --- | --- | --- | --- | --- |
| 2×2×1 | 2 | 576 | 20.57 | 1.759 | 8.025 | 8.544 | 9.014 | 8.528 |
| 3×3×2 | 9 | 576 | 20.18 | 1.527 | 8.940 | 8.640 | 9.031 | 8.870 |

A run is complete up to its top band's lowest level, measured from the valence top. VASP rounds the number of bands up to suit its processors, so two meshes can have unlike numbers. The finer mesh is the one used from here on. As a check, the static limit was also summed directly from the dipoles at the mesh's points, as ε = 1 + (8π e²/V) Σ w r²/ΔE, where r² is the squared dipole as a mean over x, y and z, with e² = 14.400 eV Å, V = 1228.08 Å³ and w each point's weight with its spins. That gives 8.870, against 8.873 from VASP. Up to 18 eV, where both runs are complete, this sum is 8.463 on the coarser mesh and 8.804 on the finer. The table shows how this sum and the oscillator strengths build up with the transitions' energy.

| Up to (eV) | ε₁(0) so far | Electrons' worth of strength |
| --- | --- | --- |
| 2 | 1.261 | 0.76 |
| 3 | 2.496 | 8.22 |
| 4 | 4.666 | 32.53 |
| 5 | 6.668 | 68.18 |
| 6 | 7.574 | 92.06 |
| 7 | 7.990 | 107.47 |
| 8 | 8.213 | 118.55 |
| 9 | 8.338 | 126.50 |
| 10 | 8.414 | 132.60 |
| 12 | 8.531 | 145.38 |
| 14 | 8.655 | 163.83 |
| 16 | 8.744 | 181.52 |
| 18 | 8.804 | 196.93 |
| 20 | 8.828 | 204.27 |
| 22 | 8.840 | 209.03 |
| 24 | 8.846 | 212.11 |
| 26 | 8.852 | 215.41 |
| 28 | 8.856 | 218.12 |
| 30 | 8.859 | 219.74 |
| all | 8.870 | 235.29 |

A complete set of bands would give about the cell's 448 electrons, so 213 are missing, all in transitions above 20.18 eV. One electron's strength at the energy ΔE adds (4π e² ħ²/mV)/ΔE² = 1.12 eV²/ΔE² to the static permittivity. So the permittivity here is too low, by at most 213 × 1.12/20.18² = 0.59, and by less as far as those transitions lie higher.

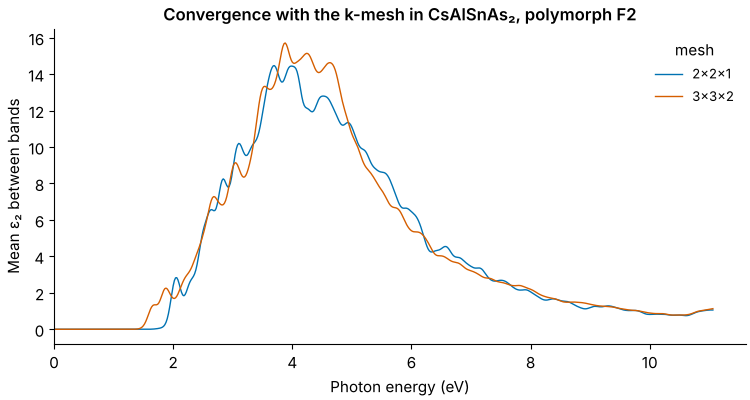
Ordering F2-5 (P-1). The mean ε₂ of transitions between bands on each k-mesh, as calculated, with no shift and no further smoothing.

#### The gap

The band edges were sought on the finer mesh and in a further run at the held density, at Γ and at the band edges' own points. These are VASP's levels in eV round the gap, where the edges and the least direct gap lie.

```
 k-point     2 :       0.0000    0.5000    0.5000
  band No.  band energies     occupation
    223       2.8978      2.00000
    224       3.1197      2.00000
    225       4.1963      0.00000
    226       4.3188      0.00000
```

So r²SCAN+rVV10 has the valence top at (0, 0.5, 0.5) and the conduction bottom at (0, 0.5, 0.5), and its gap is 4.1963 − 3.1197 = 1.077 eV. The least direct gap is 1.077 eV, at (0, 0.5, 0.5).

A semilocal functional tends to make gaps too narrow, so the levels were calculated again in the hybrid HSE06. A gap needs fewer k-points than a spectrum does. It was run at 500 eV on a 2×2×1 mesh, with the band edges' own points added at no weight where the mesh lacks them. r²SCAN was run first with the same settings and no rVV10, to give the starting orbitals and a gap to compare with.

```
 k-point     5 :       0.0000    0.5000    0.5000
  band No.  band energies     occupation
    223       2.9227      2.00000
    224       3.1421      1.70013
    225       4.2526      0.00000
    226       4.3685      0.00000
```

Filled bands are counted from the number of electrons, so the lower half of each point's levels is filled. VASP prints other occupations for some, since it smears them, and points of no weight don't set its Fermi level.

Its gap is 4.2526 − 3.1421 = 1.111 eV, and its least direct gap among these few points 1.111 eV. The hybrid then took these settings and cycles.

```
ENCUT = 500
NBANDS = 272
GGA = PE
LHFCALC = True
HFSCREEN = 0.20787
PRECFOCK = Fast
```

```
       N       E                     dE             d eps       ncg     rms          rms(c)
DAV:   1    -0.200344127270E+03   -0.20034E+03   -0.26858E+01  3936   0.174E+01    0.230E+01
DAV:   2    -0.200514095237E+03   -0.16997E+00   -0.13256E+00  5328   0.650E+00    0.321E+01
DAV:   3    -0.200484273173E+03    0.29822E-01   -0.96682E-02  4624   0.123E+00    0.279E+01
DAV:   4    -0.200463481668E+03    0.20792E-01   -0.18544E-02  3584   0.536E-01    0.220E+01
DAV:   5    -0.200453130855E+03    0.10351E-01   -0.69071E-03  2896   0.403E-01    0.166E+01
DAV:   6    -0.200447559474E+03    0.55714E-02   -0.16332E-03  1872   0.476E-01    0.125E+01
DAV:   7    -0.200444360792E+03    0.31987E-02   -0.16477E-03  1840   0.534E-01    0.943E+00
DAV:   8    -0.200442677389E+03    0.16834E-02   -0.23185E-03  2160   0.608E-01    0.715E+00
DAV:   9    -0.200441917620E+03    0.75977E-03   -0.26672E-03  1936   0.560E-01    0.537E+00
DAV:  10    -0.200441550078E+03    0.36754E-03   -0.15030E-03  1744   0.541E-01
   1 F= -.20044155E+03 E0= -.20044155E+03  d E =-.295679E-31
```

These are its levels at every point that was run.

```
 k-point     1 :       0.0000    0.0000    0.0000
  band No.  band energies     occupation
    223       2.2243      2.00000
    224       2.8502      2.00000
    225       4.6181      0.00000
    226       4.7783      0.00000
 k-point     2 :       0.5000    0.0000    0.0000
  band No.  band energies     occupation
    223       2.3926      2.00000
    224       2.4552      2.00000
    225       4.9714      0.00000
    226       5.0046      0.00000
 k-point     3 :       0.0000    0.5000    0.0000
  band No.  band energies     occupation
    223       2.5005      2.00000
    224       2.7598      2.00000
    225       4.5882      0.00000
    226       4.7013      0.00000
 k-point     4 :       0.5000    0.5000    0.0000
  band No.  band energies     occupation
    223       2.3154      2.00000
    224       2.3279      2.00000
    225       5.1515      0.00000
    226       5.1699      0.00000
 k-point     5 :       0.0000    0.5000    0.5000
  band No.  band energies     occupation
    223       2.7256      2.00000
    224       2.9874      2.00000
    225       4.3414      0.00000
    226       4.4572      0.00000
```

The valence top lies at (0, 0.5, 0.5) and the conduction bottom at (0, 0.5, 0.5), so the gap is 4.3414 − 2.9874 = 1.354 eV. Among these points the least direct gap is 1.354 eV, at (0, 0.5, 0.5). At the same settings the hybrid thus changes the gap by +0.244 eV. Those settings, with no rVV10, a lower cutoff and fewer points, take the gap from r²SCAN+rVV10's 1.077 to 1.111 eV, which no error bar here covers. Against the gap of the spectrum's own bands, HSE06's lies 1.3540 − 1.0766 = 0.2774 eV higher. Moving all their empty levels up by that puts their least direct gap at 1.077 + 0.277 = 1.35 eV.

For an error bar both were run again on a 2×1×1 mesh. First r²SCAN, then HSE06:

```
 k-point     3 :       0.0000    0.5000    0.5000
  band No.  band energies     occupation
    223       2.9172      2.00000
    224       3.1349      1.99898
    225       4.2477      0.00000
    226       4.3614      0.00000
```

```
 k-point     3 :       0.0000    0.5000    0.5000
  band No.  band energies     occupation
    223       2.7301      2.00000
    224       2.9804      1.59564
    225       4.3333      0.00000
    226       4.4466      0.00000
```

Here the gaps are 4.2477 − 3.1349 = 1.113 eV and 4.3333 − 2.9804 = 1.353 eV, so the hybrid's change is +0.240 eV. HSE06's gaps on the two meshes differ by |1.3540 − 1.3529| = 0.0011 eV.

Heavy atoms' orbitals make up part of the band edges, so r²SCAN was also run with spinors and spin–orbit coupling, self-consistently on a 2×1×1 mesh with the band edges' own points added. Without the coupling it gave edges that are already printed above. These are the edges with it, where each level holds one electron.

```
 k-point     3 :       0.0000    0.5000    0.5000
  band No.  band energies     occupation
    445       2.9256      1.00000
    446       2.9256      1.00000
    447       3.1475      0.77275
    448       3.1475      0.77274
    449       4.2417      0.00000
    450       4.2417      0.00000
    451       4.3592      0.00000
    452       4.3592      0.00000
```

The gap goes from 4.2477 − 3.1349 = 1.113 eV to 4.2417 − 3.1475 = 1.094 eV, a change of -0.019 eV. Added to HSE06's gap, that gives 1.34 eV. The spectrum below leaves the coupling out.

#### Which transitions are allowed

A transition's oscillator strength along an axis is f = ΔE |r|² / (ħ²/2m), with r the dipole between its two states, read from VASP's file WAVEDER. It is added up over degenerate levels, for one spin. ħ²/2m is 3.810 eV Å². Here and below, physical constants are CODATA's. V1 is the highest filled band and C1 the lowest empty one. Here a transition counts as allowed if f reaches 0.05 along some axis, as forbidden if it stays under 0.001, and as weak in between. These are the lowest at the points of the further run, among those from at most the 11 highest filled bands to at most the 7 lowest empty ones, with r²SCAN+rVV10's own energies.

At (0.167, 0.5, 0.25):

| ΔE (eV) | From | To | r² along x, y, z (Å²) | f along x | f along y | f along z | Kind |
| --- | --- | --- | --- | --- | --- | --- | --- |
| 1.527 | V1 (As p 65% and Sn p 20%) | C1 (As s 22%, Sn p 22% and As p 20%) | 0.0851, 0.0043, 0.1444 | 0.0341 | 0.0017 | 0.0579 | allowed |
| 1.627 | V1 (As p 65% and Sn p 20%) | C2 (As p 26%, Sn s 18% and Sn p 14%) | 0.0225, 0.8461, 0.4069 | 0.0096 | 0.3614 | 0.1738 | allowed |
| 1.666 | V2 (As p 65% and Sn p 18%) | C1 (As s 22%, Sn p 22% and As p 20%) | 0.2722, 0.9195, 0.0100 | 0.1190 | 0.4020 | 0.0044 | allowed |
| 1.698 | V1 (As p 65% and Sn p 20%) | C3 (As p 28%, Sn s 17% and Sn p 15%) | 0.0297, 1.5390, 1.0907 | 0.0132 | 0.6858 | 0.4860 | allowed |
| 1.766 | V2 (As p 65% and Sn p 18%) | C2 (As p 26%, Sn s 18% and Sn p 14%) | 0.0698, 0.0098, 0.0458 | 0.0323 | 0.0046 | 0.0212 | weak |
| 1.805 | V1 (As p 65% and Sn p 20%) | C4 (As p 28%, Sn p 16%, Sn s 11% and As s 10%) | 0.0174, 0.3570, 0.4020 | 0.0082 | 0.1692 | 0.1905 | allowed |
| 1.836 | V2 (As p 65% and Sn p 18%) | C3 (As p 28%, Sn s 17% and Sn p 15%) | 0.1974, 0.0744, 0.0457 | 0.0951 | 0.0358 | 0.0220 | allowed |
| 1.886 | V1 (As p 65% and Sn p 20%) | C5 (As p 29%, Sn s 15% and Sn p 15%) | 0.0005, 0.1091, 0.0038 | 0.0002 | 0.0540 | 0.0019 | allowed |
| 1.910 | V1 (As p 65% and Sn p 20%) | C6 (As p 33% and Sn s 13%) | 0.0702, 0.2019, 0.1347 | 0.0352 | 0.1012 | 0.0675 | allowed |
| 1.943 | V2 (As p 65% and Sn p 18%) | C4 (As p 28%, Sn p 16%, Sn s 11% and As s 10%) | 0.0126, 0.0007, 0.0414 | 0.0064 | 0.0004 | 0.0211 | weak |
| 1.984 | V1 (As p 65% and Sn p 20%) | C7 (As p 33%, Sn s 14%, Sn p 14% and As s 10%) | 0.0017, 0.0001, 0.0253 | 0.0009 | 0.0000 | 0.0132 | weak |
| 1.992 | V3 (As p 64% and Sn p 18%) | C1 (As s 22%, Sn p 22% and As p 20%) | 0.0452, 0.0108, 0.0298 | 0.0236 | 0.0056 | 0.0156 | weak |

At (0, 0.5, 0.5):

| ΔE (eV) | From | To | r² along x, y, z (Å²) | f along x | f along y | f along z | Kind |
| --- | --- | --- | --- | --- | --- | --- | --- |
| 1.077 | V1 (As p 65% and Sn p 21%) | C1 (As s 31% and Sn p 25%) | 0.0000, 0.0000, 0.0000 | 0.0000 | 0.0000 | 0.0000 | forbidden |
| 1.199 | V1 (As p 65% and Sn p 21%) | C2 (As p 22%, Sn s 19%, Sn p 17% and As s 14%) | 0.0015, 6.5149, 4.4759 | 0.0005 | 2.0504 | 1.4087 | allowed |
| 1.298 | V2 (As p 64% and Sn p 18%) | C1 (As s 31% and Sn p 25%) | 0.0000, 2.4868, 0.0444 | 0.0000 | 0.8475 | 0.0151 | allowed |
| 1.421 | V2 (As p 64% and Sn p 18%) | C2 (As p 22%, Sn s 19%, Sn p 17% and As s 14%) | 0.0000, 0.0000, 0.0000 | 0.0000 | 0.0000 | 0.0000 | forbidden |
| 1.484 | V1 (As p 65% and Sn p 21%) | C3 (As p 27%, Sn s 13%, As s 12%, Cs s 11% and Al s 10%) | 0.0000, 0.0000, 0.0000 | 0.0000 | 0.0000 | 0.0000 | forbidden |
| 1.506 | V1 (As p 65% and Sn p 21%) | C4 (As p 27%, Sn s 16%, Cs d 14% and Sn p 10%) | 0.0000, 0.0000, 0.0000 | 0.0000 | 0.0000 | 0.0000 | forbidden |
| 1.508 | V1 (As p 65% and Sn p 21%) | C5 (As p 26%, Sn s 20%, Sn p 12% and Cs d 10%) | 0.0003, 1.1370, 1.1324 | 0.0001 | 0.4501 | 0.4483 | allowed |
| 1.544 | V1 (As p 65% and Sn p 21%) | C6 (As p 31% and Sn s 20%) | 0.0002, 0.6309, 0.4355 | 0.0001 | 0.2557 | 0.1765 | allowed |
| 1.624 | V3 (As p 64% and Sn p 16%) | C1 (As s 31% and Sn p 25%) | 0.0000, 0.0000, 0.0000 | 0.0000 | 0.0000 | 0.0000 | forbidden |
| 1.706 | V2 (As p 64% and Sn p 18%) | C3 (As p 27%, Sn s 13%, As s 12%, Cs s 11% and Al s 10%) | 0.0001, 0.9002, 0.2020 | 0.0001 | 0.4031 | 0.0905 | allowed |
| 1.728 | V2 (As p 64% and Sn p 18%) | C4 (As p 27%, Sn s 16%, Cs d 14% and Sn p 10%) | 0.0000, 0.0270, 0.0776 | 0.0000 | 0.0122 | 0.0352 | weak |
| 1.730 | V2 (As p 64% and Sn p 18%) | C5 (As p 26%, Sn s 20%, Sn p 12% and Cs d 10%) | 0.0000, 0.0000, 0.0000 | 0.0000 | 0.0000 | 0.0000 | forbidden |

At Γ:

| ΔE (eV) | From | To | r² along x, y, z (Å²) | f along x | f along y | f along z | Kind |
| --- | --- | --- | --- | --- | --- | --- | --- |
| 1.459 | V1 (As p 67% and Sn p 16%) | C1 (Sn p 25%, As s 23% and As p 14%) | 0.0000, 0.0000, 0.0000 | 0.0000 | 0.0000 | 0.0000 | forbidden |
| 1.621 | V1 (As p 67% and Sn p 16%) | C2 (As p 24%, Sn s 19%, Sn p 19% and As s 13%) | 0.0005, 1.3196, 2.7478 | 0.0002 | 0.5614 | 1.1691 | allowed |
| 1.657 | V1 (As p 67% and Sn p 16%) | C3 (Cs d 18%, As d 15%, Sn p 14%, Al p 11% and As p 11%) | 0.0000, 0.0000, 0.0000 | 0.0000 | 0.0000 | 0.0000 | forbidden |
| 1.794 | V1 (As p 67% and Sn p 16%) | C4 (As p 31%, Sn s 19% and Cs d 10%) | 0.0001, 0.1260, 0.4519 | 0.0001 | 0.0593 | 0.2128 | allowed |
| 1.849 | V1 (As p 67% and Sn p 16%) | C5 (As p 30%, Sn s 16%, Cs d 15% and Sn p 10%) | 0.0000, 0.0000, 0.0000 | 0.0000 | 0.0000 | 0.0000 | forbidden |
| 1.902 | V1 (As p 67% and Sn p 16%) | C6 (As p 24%, Sn p 17% and Sn s 16%) | 0.0042, 0.2257, 0.4339 | 0.0021 | 0.1127 | 0.2166 | allowed |
| 1.983 | V1 (As p 67% and Sn p 16%) | C7 (As p 32%, Sn p 16%, Sn s 14% and As s 12%) | 0.0066, 0.3304, 0.9173 | 0.0034 | 0.1720 | 0.4775 | allowed |
| 2.025 | V2 (As p 61% and Sn p 18%) | C1 (Sn p 25%, As s 23% and As p 14%) | 0.0018, 0.0043, 0.0640 | 0.0010 | 0.0023 | 0.0340 | weak |
| 2.114 | V3 (As p 88%) | C1 (Sn p 25%, As s 23% and As p 14%) | 0.0000, 0.0000, 0.0000 | 0.0000 | 0.0000 | 0.0000 | forbidden |
| 2.187 | V2 (As p 61% and Sn p 18%) | C2 (As p 24%, Sn s 19%, Sn p 19% and As s 13%) | 0.0000, 0.0000, 0.0000 | 0.0000 | 0.0000 | 0.0000 | forbidden |
| 2.199 | V4 (As p 75% and Sn p 14%) | C1 (Sn p 25%, As s 23% and As p 14%) | 0.0000, 0.0000, 0.0000 | 0.0000 | 0.0000 | 0.0000 | forbidden |
| 2.223 | V2 (As p 61% and Sn p 18%) | C3 (Cs d 18%, As d 15%, Sn p 14%, Al p 11% and As p 11%) | 0.0001, 0.0026, 0.0276 | 0.0000 | 0.0015 | 0.0161 | weak |

The lowest transition, at (0, 0.5, 0.5), goes from As p 65% and Sn p 21% to As s 31% and Sn p 25%. It is forbidden. The lowest allowed one at the points listed lies 0.122 eV higher, at (0, 0.5, 0.5).

#### The spectrum

These are rows of VASP's imaginary part, every 0.1 eV and then every 0.5, on the 3×3×2 mesh, from just under the gap, before any shift.

```
  frequency dependent IMAGINARY DIELECTRIC FUNCTION (independent particle, no local field effects) density-density
     E(ev)      X         Y         Z
    0.800000    0.000000    0.000000    0.000000
    0.900000    0.000000    0.000000    0.000000
    1.000000    0.000000    0.000000    0.000000
    1.100000    0.000000    0.000000    0.000000
    1.200000    0.000001    0.000000    0.000002
    1.300000    0.000284    0.000039    0.000504
    1.400000    0.010114    0.006609    0.021975
    1.500000    0.064143    0.238262    0.255482
    1.600000    0.187795    1.583529    1.035829
    1.700000    0.310840    2.298416    1.495919
    1.800000    0.660126    2.304565    2.367295
    1.900000    1.039150    3.042124    2.488532
    2.000000    1.025795    2.503983    1.713228
    2.100000    1.164590    2.704662    2.395617
    2.200000    1.697517    3.205056    3.543266
    2.300000    2.576193    4.153802    3.267792
    2.400000    3.095900    5.589182    3.791539
    2.500000    4.114812    6.003583    5.513248
    2.600000    6.099771    6.617820    6.815038
    2.700000    6.451462    7.349371    8.024035
    2.800000    7.157924    6.129553    7.209111
    2.900000    7.745250    6.309876    7.727586
    3.000000    9.987957    7.570530    9.157804
    3.100000   10.694443    7.172099    8.714542
    3.200000   10.023684    6.247978    8.664331
    3.300000   11.260199    8.168143    8.677740
    3.400000   13.309966    9.800240   11.010589
    3.500000   14.278817   10.086693   15.179936
    3.600000   14.698546   10.207453   14.661144
    3.700000   15.354440   10.356680   14.780312
    3.800000   16.188326   11.560774   16.832327
    3.900000   18.297232   12.102880   16.453006
    4.000000   18.186706   11.953996   13.966107
    4.100000   18.195965   13.305077   12.655183
    4.200000   17.946117   13.908929   13.297137
    4.300000   16.513444   13.636833   14.628901
    4.400000   14.846112   13.543210   14.324514
    4.500000   15.578112   13.397514   13.822034
    4.600000   16.655024   13.184333   13.942662
    4.700000   16.131475   12.959388   13.995279
    4.800000   14.995274   11.872172   12.289762
    4.900000   13.399417   11.034566   10.943811
    5.000000   11.578179   10.570544   10.078665
    5.100000   10.293435   10.037385    9.617898
    5.200000    8.727613    9.936536    8.646616
    5.300000    8.277605    9.264614    8.423062
    5.400000    7.835090    8.335397    8.173351
    5.500000    7.310754    8.143211    7.408156
    5.600000    6.214634    7.964996    6.965692
    5.700000    5.404345    7.501738    7.189754
    5.800000    4.856524    7.440495    7.312364
    5.900000    4.054891    7.112047    6.450226
    6.000000    3.777603    6.411250    6.007418
    6.100000    3.890191    5.875768    6.194916
    6.200000    3.789278    5.501764    6.093884
    6.300000    3.510675    4.952059    5.456379
    6.400000    3.377066    4.310969    4.647510
    6.500000    3.301828    4.159029    4.657337
    6.600000    3.084381    3.978874    4.601199
    6.700000    2.754646    3.829368    4.462602
    6.800000    2.641189    3.775281    4.406114
    6.900000    2.475359    3.656846    3.955928
    7.000000    2.312735    3.731787    3.589967
    7.100000    2.183521    3.840956    3.178885
    7.200000    2.028931    3.754126    2.847888
    7.300000    2.095506    3.664174    2.633343
    7.400000    2.106005    3.409930    2.522774
    7.500000    2.017397    3.195102    2.551668
    7.600000    2.008973    3.066239    2.401067
    7.700000    2.001446    2.968555    2.216880
    7.800000    2.022774    2.936364    2.257221
    7.900000    1.914635    2.752229    2.253418
    8.000000    1.777407    2.613734    2.188929
    8.100000    1.757519    2.315480    1.970824
    8.200000    1.733080    2.089165    1.720144
    8.300000    1.672258    1.963251    1.585413
    8.400000    1.584377    1.872351    1.567700
    8.500000    1.448602    1.715463    1.512926
    8.600000    1.369077    1.642457    1.433446
    8.700000    1.481158    1.640046    1.372245
    8.800000    1.497958    1.579092    1.357263
    8.900000    1.402673    1.557641    1.375236
    9.000000    1.287941    1.547676    1.294987
    9.100000    1.201564    1.528128    1.180861
    9.200000    1.185708    1.504343    1.121560
    9.300000    1.205751    1.421551    1.118141
    9.400000    1.138119    1.390901    1.101610
    9.500000    1.102642    1.334273    0.975901
    9.600000    1.099130    1.247886    0.912443
    9.700000    1.031383    1.177436    0.927508
    9.800000    0.954933    1.122613    0.970293
    9.900000    0.851998    1.085749    0.905751
   10.000000    0.798537    1.054293    0.819920
   10.100000    0.765847    1.001281    0.818339
   10.200000    0.731446    1.019935    0.835912
   10.300000    0.677746    0.984946    0.772507
   10.400000    0.679305    0.915000    0.736703
   10.500000    0.689315    0.909213    0.747625
   10.600000    0.732563    0.905121    0.731746
   10.700000    0.830794    0.934352    0.801593
   10.800000    0.961424    1.036077    0.933436
   10.900000    1.047705    1.089218    0.959332
   11.000000    1.137289    1.121754    1.029199
   11.500000    1.015507    1.046667    1.006692
   12.000000    2.196382    1.089195    1.171394
   12.500000    1.608180    1.176393    1.279307
   13.000000    1.366078    1.008171    1.134530
   13.500000    1.221394    1.105396    1.291572
   14.000000    1.183960    1.020382    1.115827
   14.500000    1.061773    1.032680    0.990786
   15.000000    1.105584    0.977850    1.027987
   15.500000    0.999496    1.190392    1.066749
   16.000000    0.736719    1.127499    1.075184
   16.500000    0.817523    1.113035    1.184949
   17.000000    0.735963    0.960030    0.956317
   17.500000    0.546038    0.659922    0.593964
   18.000000    0.437551    0.508055    0.475004
   18.500000    0.343776    0.391322    0.413909
   19.000000    0.334611    0.378085    0.366356
   19.500000    0.286000    0.290065    0.291393
   20.000000    0.250862    0.232659    0.258140
```

Every transition under 30 eV was moved up by the 0.277 eV that brings the gap to HSE06's, with its dipole kept, and ε₁ was found again. That takes the mean static permittivity from 8.87 to 8.36, with principal values from 7.73 to 8.91.

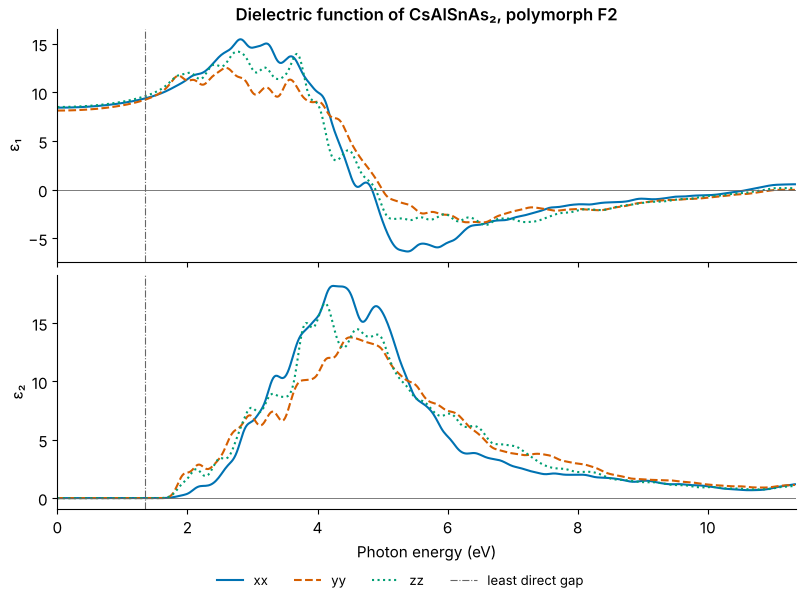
Ordering F2-5 (P-1). The real (top) and imaginary (bottom) diagonal parts of the dielectric tensor from independent transitions in r²SCAN+rVV10, moved up by 0.28 eV to HSE06's gap, smoothed by 0.05 eV.

The table gives the tensor that results, in the axes above, each value as a mean over 0.02 eV. The complex index is n + ik = √ε, the absorption coefficient is α = 4πk/λ, and the reflectance face on is |(√ε − 1)/(√ε + 1)|². In the table n, k and α are those of the mean of the tensor's diagonal, and R is the mean over its three principal polarisations.

| Energy (eV) | ε₁ xx | ε₁ yy | ε₁ zz | ε₁ xy | ε₁ xz | ε₁ yz | ε₂ xx | ε₂ yy | ε₂ zz | ε₂ xy | ε₂ xz | ε₂ yz | n | k | α (1/µm) | R (%) |
| --- | --- | --- | --- | --- | --- | --- | --- | --- | --- | --- | --- | --- | --- | --- | --- | --- |
| 0.0 | 8.43 | 8.14 | 8.50 | 0.03 | 0.01 | 0.56 | 0.00 | 0.00 | 0.00 | 0.00 | 0.00 | 0.00 | 2.891 | 0.000 | 0.00 | 23.6 |
| 0.4 | 8.50 | 8.21 | 8.58 | 0.03 | 0.01 | 0.58 | 0.00 | 0.00 | 0.00 | 0.00 | 0.00 | 0.00 | 2.904 | 0.000 | 0.00 | 23.8 |
| 0.5 | 8.54 | 8.26 | 8.62 | 0.03 | 0.02 | 0.59 | 0.00 | 0.00 | 0.00 | 0.00 | 0.00 | 0.00 | 2.911 | 0.000 | 0.00 | 23.8 |
| 0.6 | 8.60 | 8.31 | 8.68 | 0.03 | 0.02 | 0.60 | 0.00 | 0.00 | 0.00 | 0.00 | 0.00 | 0.00 | 2.920 | 0.000 | 0.00 | 24.0 |
| 0.7 | 8.66 | 8.38 | 8.75 | 0.03 | 0.02 | 0.62 | 0.00 | 0.00 | 0.00 | 0.00 | 0.00 | 0.00 | 2.932 | 0.000 | 0.00 | 24.1 |
| 0.8 | 8.73 | 8.46 | 8.83 | 0.03 | 0.02 | 0.64 | 0.00 | 0.00 | 0.00 | 0.00 | 0.00 | 0.00 | 2.945 | 0.000 | 0.00 | 24.3 |
| 0.9 | 8.81 | 8.55 | 8.93 | 0.03 | 0.02 | 0.67 | 0.00 | 0.00 | 0.00 | 0.00 | 0.00 | 0.00 | 2.961 | 0.000 | 0.00 | 24.5 |
| 1.0 | 8.91 | 8.67 | 9.04 | 0.04 | 0.02 | 0.70 | 0.00 | 0.00 | 0.00 | 0.00 | 0.00 | 0.00 | 2.979 | 0.000 | 0.00 | 24.7 |
| 1.1 | 9.02 | 8.80 | 9.17 | 0.04 | 0.02 | 0.73 | 0.00 | 0.00 | 0.00 | 0.00 | 0.00 | 0.00 | 3.000 | 0.000 | 0.00 | 25.0 |
| 1.2 | 9.15 | 8.95 | 9.33 | 0.04 | 0.02 | 0.78 | 0.00 | 0.00 | 0.00 | 0.00 | 0.00 | 0.00 | 3.024 | 0.000 | 0.00 | 25.3 |
| 1.3 | 9.30 | 9.14 | 9.51 | 0.04 | 0.02 | 0.84 | 0.00 | 0.00 | 0.00 | 0.00 | 0.00 | 0.00 | 3.052 | 0.000 | 0.00 | 25.6 |
| 1.4 | 9.47 | 9.36 | 9.73 | 0.05 | 0.02 | 0.91 | 0.00 | 0.00 | 0.00 | 0.00 | 0.00 | 0.00 | 3.086 | 0.000 | 0.00 | 26.0 |
| 1.5 | 9.67 | 9.64 | 10.00 | 0.06 | 0.03 | 1.02 | 0.00 | 0.00 | 0.00 | 0.00 | 0.00 | 0.00 | 3.126 | 0.000 | 0.00 | 26.5 |
| 1.6 | 9.91 | 10.01 | 10.34 | 0.07 | 0.04 | 1.16 | 0.00 | 0.00 | 0.00 | 0.00 | 0.00 | 0.00 | 3.176 | 0.000 | 0.00 | 27.1 |
| 1.7 | 10.21 | 10.58 | 10.85 | 0.11 | 0.07 | 1.43 | 0.02 | 0.02 | 0.05 | 0.00 | 0.03 | 0.01 | 3.247 | 0.005 | 0.08 | 27.9 |
| 1.8 | 10.56 | 11.55 | 11.55 | 0.21 | 0.05 | 1.94 | 0.09 | 0.46 | 0.39 | 0.08 | 0.11 | 0.30 | 3.350 | 0.047 | 0.85 | 29.0 |
| 1.9 | 10.92 | 11.78 | 11.86 | 0.09 | -0.05 | 1.95 | 0.23 | 1.95 | 1.20 | 0.38 | 0.14 | 1.21 | 3.398 | 0.165 | 3.19 | 29.7 |
| 2.0 | 11.35 | 11.04 | 11.98 | -0.37 | -0.18 | 1.45 | 0.33 | 2.15 | 1.57 | 0.25 | 0.09 | 1.42 | 3.390 | 0.199 | 4.02 | 29.8 |
| 2.1 | 11.84 | 11.47 | 11.97 | -0.34 | -0.20 | 1.26 | 0.78 | 2.57 | 2.60 | -0.25 | -0.12 | 1.94 | 3.441 | 0.288 | 6.13 | 30.6 |
| 2.2 | 11.89 | 10.70 | 11.10 | 0.07 | -0.07 | 0.30 | 1.07 | 3.00 | 2.23 | -0.37 | -0.23 | 1.68 | 3.366 | 0.312 | 6.96 | 30.0 |
| 2.3 | 12.28 | 10.99 | 12.11 | 0.32 | 0.19 | 0.61 | 1.04 | 2.32 | 1.72 | -0.13 | -0.24 | 1.09 | 3.443 | 0.246 | 5.74 | 30.5 |
| 2.4 | 13.02 | 11.78 | 13.03 | 0.27 | 0.28 | 0.93 | 1.25 | 2.83 | 2.74 | 0.19 | 0.11 | 1.42 | 3.565 | 0.319 | 7.75 | 31.9 |
| 2.5 | 13.77 | 12.19 | 12.58 | -0.02 | -0.02 | 0.70 | 1.86 | 3.39 | 3.58 | 0.27 | 0.22 | 1.80 | 3.608 | 0.408 | 10.34 | 32.7 |
| 2.6 | 14.20 | 12.68 | 12.93 | -0.17 | -0.12 | 0.44 | 2.72 | 4.53 | 3.24 | 0.03 | 0.10 | 1.86 | 3.674 | 0.476 | 12.55 | 33.6 |
| 2.7 | 14.65 | 11.98 | 14.14 | -0.10 | -0.25 | 0.33 | 3.17 | 5.80 | 4.15 | -0.01 | 0.01 | 1.94 | 3.733 | 0.586 | 16.03 | 34.6 |
| 2.8 | 15.68 | 11.50 | 14.20 | -0.06 | -0.18 | -0.04 | 4.54 | 5.94 | 5.83 | -0.33 | -0.25 | 2.07 | 3.783 | 0.719 | 20.40 | 35.5 |
| 2.9 | 14.98 | 11.34 | 13.77 | 0.42 | -0.04 | 0.04 | 6.41 | 6.95 | 7.26 | -0.02 | -0.22 | 2.11 | 3.768 | 0.912 | 26.80 | 36.1 |
| 3.0 | 14.51 | 9.76 | 12.17 | -0.17 | -0.06 | -0.74 | 6.45 | 7.14 | 7.94 | 0.24 | -0.52 | 2.59 | 3.623 | 0.990 | 30.11 | 35.5 |
| 3.1 | 14.72 | 9.85 | 12.01 | -0.02 | 0.76 | -1.26 | 7.33 | 6.03 | 7.10 | -0.48 | -0.41 | 1.99 | 3.617 | 0.943 | 29.63 | 35.0 |
| 3.2 | 15.16 | 10.71 | 12.83 | 0.62 | 0.48 | -1.68 | 8.15 | 6.60 | 8.10 | -0.21 | 0.52 | 1.98 | 3.733 | 1.020 | 33.09 | 36.5 |
| 3.3 | 14.54 | 10.08 | 11.69 | 0.53 | -0.20 | -2.32 | 10.41 | 7.66 | 9.14 | 0.38 | 0.15 | 0.78 | 3.690 | 1.229 | 41.11 | 37.2 |
| 3.4 | 12.85 | 9.25 | 11.30 | 0.06 | 0.16 | -1.27 | 10.47 | 6.85 | 8.66 | 0.30 | -0.10 | -0.06 | 3.552 | 1.219 | 42.01 | 35.8 |
| 3.5 | 13.26 | 10.90 | 11.62 | 0.49 | 0.30 | -0.74 | 10.17 | 6.53 | 8.70 | 0.09 | 0.10 | 0.39 | 3.644 | 1.162 | 41.21 | 36.3 |
| 3.6 | 13.91 | 11.49 | 12.95 | 0.44 | 0.01 | -0.79 | 11.68 | 8.63 | 8.81 | 0.94 | 0.43 | 0.57 | 3.797 | 1.278 | 46.63 | 38.3 |
| 3.7 | 12.99 | 10.34 | 14.56 | -0.42 | -0.26 | -0.81 | 13.66 | 10.02 | 12.12 | 1.00 | -0.03 | 0.56 | 3.873 | 1.541 | 57.77 | 40.6 |
| 3.8 | 11.51 | 9.28 | 11.35 | -0.96 | 0.12 | -0.87 | 14.33 | 10.10 | 15.51 | 0.38 | -0.04 | 0.56 | 3.728 | 1.786 | 68.78 | 41.4 |
| 3.9 | 10.80 | 8.96 | 8.97 | -0.49 | -0.21 | -0.70 | 14.92 | 10.18 | 14.39 | -0.37 | 0.15 | 0.38 | 3.595 | 1.831 | 72.36 | 41.1 |
| 4.0 | 9.92 | 9.12 | 9.16 | 0.05 | -0.14 | -0.48 | 15.43 | 10.44 | 15.13 | -0.06 | -0.47 | 0.81 | 3.605 | 1.896 | 76.86 | 41.7 |
| 4.1 | 9.71 | 8.71 | 6.85 | -0.24 | 0.51 | -1.08 | 16.80 | 11.90 | 17.08 | 0.35 | -0.36 | 1.05 | 3.595 | 2.122 | 88.19 | 43.8 |
| 4.2 | 7.25 | 7.33 | 3.39 | -0.57 | 0.61 | -1.32 | 18.36 | 12.00 | 15.89 | 0.00 | 0.24 | 0.58 | 3.356 | 2.297 | 97.79 | 44.7 |
| 4.3 | 5.34 | 7.45 | 2.88 | -0.36 | 0.08 | -1.11 | 18.11 | 12.19 | 13.50 | -0.32 | 0.56 | 0.34 | 3.219 | 2.267 | 98.82 | 44.0 |
| 4.4 | 3.64 | 6.61 | 3.71 | -0.21 | -0.26 | -0.94 | 18.17 | 13.54 | 12.64 | -0.32 | 0.00 | 0.67 | 3.174 | 2.328 | 103.84 | 44.3 |
| 4.5 | 1.58 | 4.99 | 4.29 | 0.10 | 0.37 | -1.60 | 17.83 | 13.84 | 13.68 | -0.46 | -0.14 | 0.73 | 3.095 | 2.441 | 111.35 | 45.6 |
| 4.6 | 0.01 | 3.88 | 2.71 | 0.36 | 0.28 | -1.66 | 15.95 | 13.70 | 14.72 | -0.03 | 0.44 | 0.01 | 2.928 | 2.525 | 117.74 | 46.5 |
| 4.7 | 0.72 | 2.88 | 1.36 | 0.12 | -0.12 | -1.21 | 14.84 | 13.45 | 14.06 | 0.25 | 0.29 | 0.08 | 2.816 | 2.506 | 119.37 | 46.1 |
| 4.8 | 0.74 | 2.07 | 0.89 | -0.24 | 0.04 | -1.67 | 15.86 | 13.33 | 13.74 | 0.31 | 0.00 | 0.37 | 2.792 | 2.562 | 124.66 | 46.7 |
| 4.9 | -1.19 | 1.12 | 0.06 | -0.47 | 0.30 | -2.09 | 16.67 | 13.14 | 14.08 | -0.10 | 0.26 | -0.38 | 2.704 | 2.705 | 134.32 | 48.7 |
| 5.0 | -3.26 | -0.08 | -1.93 | -0.21 | 0.09 | -1.48 | 15.98 | 12.82 | 13.80 | -0.39 | 0.49 | -0.94 | 2.505 | 2.834 | 143.64 | 50.7 |
| 5.1 | -4.92 | -0.95 | -3.05 | 0.08 | -0.19 | -1.33 | 14.69 | 11.67 | 11.93 | -0.34 | 0.64 | -0.57 | 2.251 | 2.835 | 146.56 | 51.5 |
| 5.2 | -6.04 | -1.10 | -2.99 | 0.20 | -0.64 | -1.64 | 12.97 | 10.93 | 10.72 | -0.18 | 0.30 | -1.06 | 2.079 | 2.775 | 146.26 | 51.8 |
| 5.3 | -6.21 | -1.38 | -2.90 | 0.11 | -0.38 | -1.01 | 11.24 | 10.41 | 9.96 | -0.02 | -0.20 | -1.62 | 1.950 | 2.702 | 145.15 | 51.6 |
| 5.4 | -6.46 | -1.48 | -3.16 | 0.19 | -0.10 | -0.38 | 9.92 | 9.97 | 9.45 | -0.08 | 0.01 | -1.38 | 1.838 | 2.661 | 145.64 | 51.6 |
| 5.5 | -5.89 | -1.95 | -2.99 | 0.11 | -0.26 | -0.19 | 8.53 | 9.85 | 8.50 | 0.22 | -0.02 | -1.04 | 1.739 | 2.576 | 143.59 | 51.2 |
| 5.6 | -5.47 | -2.53 | -2.75 | -0.11 | -0.17 | -0.16 | 8.21 | 9.01 | 8.41 | -0.03 | -0.12 | -0.75 | 1.685 | 2.535 | 143.87 | 50.8 |
| 5.7 | -5.61 | -2.33 | -3.12 | 0.15 | -0.03 | -0.35 | 7.77 | 8.27 | 7.99 | 0.03 | -0.16 | -0.61 | 1.602 | 2.501 | 144.47 | 51.0 |
| 5.8 | -5.92 | -2.25 | -3.01 | -0.10 | 0.06 | -0.47 | 7.12 | 8.15 | 7.29 | 0.27 | 0.02 | -0.69 | 1.527 | 2.462 | 144.71 | 51.3 |
| 5.9 | -5.89 | -2.56 | -2.57 | -0.35 | -0.07 | -0.49 | 5.94 | 7.84 | 6.96 | -0.10 | 0.09 | -0.77 | 1.441 | 2.398 | 143.41 | 51.6 |
| 6.0 | -5.38 | -2.54 | -2.48 | 0.05 | -0.16 | -0.59 | 5.31 | 7.43 | 7.28 | -0.29 | 0.05 | -1.02 | 1.424 | 2.344 | 142.53 | 51.3 |
| 6.1 | -5.23 | -2.75 | -3.16 | 0.08 | -0.19 | -0.16 | 4.63 | 7.39 | 7.15 | -0.03 | -0.11 | -1.36 | 1.356 | 2.356 | 145.68 | 52.8 |
| 6.2 | -4.58 | -3.22 | -3.27 | 0.07 | -0.01 | 0.30 | 3.94 | 6.98 | 6.24 | -0.09 | -0.16 | -1.09 | 1.249 | 2.291 | 143.96 | 52.9 |
| 6.3 | -3.91 | -3.38 | -2.78 | 0.12 | 0.00 | 0.30 | 3.78 | 6.26 | 6.06 | 0.04 | -0.07 | -0.67 | 1.220 | 2.201 | 140.52 | 51.1 |
| 6.4 | -3.62 | -3.28 | -2.94 | -0.01 | 0.06 | 0.01 | 3.91 | 5.82 | 6.24 | 0.10 | -0.12 | -0.63 | 1.219 | 2.183 | 141.62 | 50.6 |
| 6.5 | -3.62 | -3.36 | -3.42 | -0.13 | 0.13 | 0.10 | 3.73 | 5.41 | 6.01 | 0.03 | -0.02 | -0.87 | 1.153 | 2.190 | 144.30 | 52.0 |
| 6.6 | -3.41 | -3.36 | -3.73 | -0.11 | 0.15 | 0.32 | 3.46 | 4.79 | 5.22 | -0.18 | 0.08 | -0.77 | 1.048 | 2.144 | 143.41 | 52.8 |
| 6.7 | -3.20 | -2.95 | -3.21 | 0.16 | 0.02 | 0.34 | 3.35 | 4.23 | 4.58 | -0.21 | 0.20 | -0.68 | 1.000 | 2.030 | 137.83 | 51.1 |
| 6.8 | -3.14 | -2.62 | -2.94 | 0.20 | -0.08 | 0.48 | 3.27 | 4.12 | 4.66 | 0.05 | 0.16 | -0.65 | 1.013 | 1.981 | 136.55 | 49.5 |
| 6.9 | -3.13 | -2.44 | -2.96 | 0.04 | -0.13 | 0.53 | 3.01 | 3.94 | 4.56 | 0.07 | 0.10 | -0.38 | 0.982 | 1.952 | 136.51 | 49.6 |
| 7.0 | -2.92 | -2.22 | -2.97 | 0.04 | -0.15 | 0.34 | 2.72 | 3.83 | 4.50 | 0.05 | 0.09 | -0.28 | 0.966 | 1.907 | 135.28 | 49.1 |
| 7.1 | -2.73 | -2.10 | -3.27 | 0.01 | -0.23 | 0.33 | 2.62 | 3.75 | 4.33 | 0.04 | 0.02 | -0.38 | 0.942 | 1.893 | 136.25 | 49.1 |
| 7.2 | -2.61 | -1.91 | -3.34 | 0.04 | -0.17 | 0.37 | 2.43 | 3.65 | 3.86 | 0.02 | -0.15 | -0.29 | 0.896 | 1.849 | 134.95 | 49.3 |
| 7.3 | -2.41 | -1.78 | -3.30 | 0.02 | -0.01 | 0.35 | 2.27 | 3.77 | 3.50 | 0.07 | -0.10 | -0.28 | 0.880 | 1.808 | 133.81 | 48.9 |
| 7.4 | -2.25 | -1.89 | -3.19 | -0.03 | -0.03 | 0.35 | 2.16 | 3.82 | 3.08 | 0.07 | -0.03 | -0.22 | 0.849 | 1.778 | 133.35 | 49.1 |
| 7.5 | -1.99 | -1.98 | -2.92 | -0.06 | -0.06 | 0.30 | 2.01 | 3.72 | 2.78 | 0.04 | -0.02 | -0.23 | 0.823 | 1.724 | 131.08 | 48.5 |
| 7.6 | -1.79 | -2.11 | -2.67 | -0.07 | -0.05 | 0.38 | 2.13 | 3.64 | 2.60 | -0.02 | -0.06 | -0.25 | 0.823 | 1.693 | 130.45 | 47.1 |
| 7.7 | -1.79 | -2.18 | -2.43 | -0.01 | -0.04 | 0.44 | 2.09 | 3.31 | 2.53 | -0.06 | -0.04 | -0.10 | 0.795 | 1.663 | 129.78 | 47.0 |
| 7.8 | -1.67 | -2.04 | -2.37 | 0.02 | -0.05 | 0.31 | 2.00 | 3.17 | 2.53 | -0.01 | -0.06 | 0.02 | 0.788 | 1.627 | 128.63 | 46.3 |
| 7.9 | -1.55 | -2.02 | -2.33 | -0.01 | -0.04 | 0.18 | 2.00 | 3.05 | 2.34 | 0.00 | -0.08 | -0.06 | 0.770 | 1.600 | 128.12 | 46.0 |
| 8.0 | -1.49 | -1.96 | -2.10 | -0.01 | 0.00 | 0.23 | 2.00 | 2.96 | 2.21 | -0.02 | -0.09 | -0.14 | 0.766 | 1.561 | 126.61 | 45.0 |
| 8.1 | -1.50 | -2.02 | -1.99 | 0.02 | 0.01 | 0.27 | 2.02 | 2.91 | 2.27 | -0.03 | -0.06 | -0.08 | 0.770 | 1.558 | 127.90 | 44.6 |
| 8.2 | -1.53 | -2.07 | -2.01 | 0.02 | 0.04 | 0.24 | 1.88 | 2.72 | 2.26 | -0.01 | -0.04 | -0.09 | 0.737 | 1.553 | 129.09 | 45.7 |
| 8.3 | -1.41 | -2.12 | -2.09 | 0.03 | 0.00 | 0.29 | 1.77 | 2.56 | 2.16 | -0.03 | -0.02 | -0.08 | 0.703 | 1.538 | 129.37 | 46.3 |
| 8.4 | -1.32 | -2.09 | -2.10 | 0.08 | 0.02 | 0.28 | 1.75 | 2.25 | 1.90 | 0.01 | -0.04 | -0.05 | 0.654 | 1.506 | 128.18 | 47.3 |
| 8.5 | -1.29 | -1.92 | -1.94 | 0.04 | 0.02 | 0.30 | 1.72 | 2.06 | 1.67 | 0.06 | -0.01 | -0.01 | 0.625 | 1.452 | 125.13 | 47.0 |
| 8.6 | -1.27 | -1.78 | -1.74 | 0.01 | 0.00 | 0.26 | 1.66 | 1.95 | 1.57 | 0.05 | -0.02 | 0.02 | 0.614 | 1.406 | 122.54 | 46.2 |
| 8.7 | -1.25 | -1.71 | -1.62 | -0.01 | 0.04 | 0.27 | 1.55 | 1.84 | 1.57 | 0.05 | -0.03 | 0.04 | 0.602 | 1.374 | 121.16 | 45.7 |
| 8.8 | -1.15 | -1.58 | -1.56 | -0.03 | 0.03 | 0.24 | 1.42 | 1.68 | 1.49 | 0.03 | 0.05 | 0.10 | 0.577 | 1.327 | 118.39 | 45.6 |
| 8.9 | -0.95 | -1.40 | -1.46 | -0.03 | -0.04 | 0.20 | 1.39 | 1.65 | 1.42 | 0.00 | 0.02 | 0.12 | 0.586 | 1.269 | 114.50 | 43.1 |
| 9.0 | -0.91 | -1.33 | -1.35 | 0.02 | -0.04 | 0.14 | 1.50 | 1.63 | 1.36 | 0.00 | -0.03 | 0.15 | 0.600 | 1.246 | 113.69 | 41.9 |
| 9.1 | -0.97 | -1.23 | -1.24 | 0.00 | 0.00 | 0.06 | 1.49 | 1.57 | 1.36 | 0.05 | -0.04 | 0.09 | 0.600 | 1.228 | 113.24 | 41.1 |
| 9.2 | -0.99 | -1.14 | -1.23 | -0.03 | 0.02 | 0.08 | 1.37 | 1.56 | 1.36 | 0.04 | -0.02 | 0.03 | 0.590 | 1.212 | 112.98 | 41.0 |
| 9.3 | -0.91 | -1.09 | -1.22 | -0.04 | 0.01 | 0.11 | 1.26 | 1.54 | 1.27 | 0.01 | 0.00 | 0.04 | 0.573 | 1.185 | 111.65 | 41.0 |
| 9.4 | -0.81 | -1.05 | -1.14 | -0.02 | 0.00 | 0.09 | 1.18 | 1.53 | 1.17 | 0.00 | 0.00 | 0.06 | 0.564 | 1.148 | 109.35 | 40.3 |
| 9.5 | -0.70 | -1.05 | -1.03 | -0.02 | 0.00 | 0.07 | 1.20 | 1.49 | 1.11 | 0.01 | 0.00 | 0.04 | 0.566 | 1.117 | 107.54 | 38.9 |
| 9.6 | -0.70 | -1.00 | -0.94 | -0.03 | -0.01 | 0.07 | 1.20 | 1.40 | 1.12 | 0.00 | 0.01 | 0.03 | 0.566 | 1.096 | 106.66 | 38.1 |
| 9.7 | -0.67 | -0.95 | -0.95 | 0.00 | -0.04 | 0.07 | 1.12 | 1.38 | 1.08 | -0.01 | -0.01 | 0.01 | 0.554 | 1.078 | 105.99 | 38.1 |
| 9.8 | -0.59 | -0.94 | -0.87 | -0.01 | -0.01 | 0.11 | 1.11 | 1.32 | 0.96 | 0.02 | -0.04 | 0.00 | 0.539 | 1.045 | 103.77 | 37.8 |
| 9.9 | -0.59 | -0.89 | -0.73 | -0.02 | 0.01 | 0.13 | 1.08 | 1.23 | 0.91 | 0.00 | -0.03 | 0.02 | 0.532 | 1.010 | 101.36 | 36.8 |
| 10.0 | -0.56 | -0.82 | -0.62 | -0.02 | 0.00 | 0.11 | 1.01 | 1.16 | 0.94 | 0.01 | -0.01 | 0.06 | 0.533 | 0.975 | 98.87 | 35.3 |
| 10.1 | -0.53 | -0.74 | -0.62 | -0.04 | 0.00 | 0.09 | 0.93 | 1.11 | 0.96 | -0.02 | -0.01 | 0.05 | 0.527 | 0.953 | 97.53 | 34.9 |
| 10.2 | -0.44 | -0.66 | -0.60 | -0.01 | 0.00 | 0.10 | 0.83 | 1.08 | 0.88 | -0.04 | -0.01 | 0.04 | 0.511 | 0.911 | 94.21 | 34.3 |
| 10.3 | -0.33 | -0.61 | -0.49 | 0.02 | 0.00 | 0.12 | 0.79 | 1.04 | 0.82 | -0.01 | -0.01 | 0.07 | 0.512 | 0.861 | 89.92 | 32.3 |
| 10.4 | -0.24 | -0.52 | -0.39 | -0.01 | 0.00 | 0.09 | 0.76 | 1.00 | 0.82 | 0.01 | -0.01 | 0.11 | 0.529 | 0.814 | 85.79 | 29.6 |
| 10.5 | -0.16 | -0.46 | -0.36 | -0.01 | 0.00 | 0.03 | 0.72 | 1.02 | 0.83 | -0.01 | -0.02 | 0.11 | 0.543 | 0.788 | 83.86 | 27.7 |
| 10.6 | -0.03 | -0.44 | -0.30 | 0.00 | 0.02 | 0.01 | 0.67 | 0.97 | 0.76 | -0.02 | -0.02 | 0.08 | 0.539 | 0.740 | 79.53 | 25.8 |
| 10.7 | 0.10 | -0.34 | -0.18 | 0.01 | 0.03 | 0.01 | 0.68 | 0.91 | 0.74 | 0.01 | 0.01 | 0.07 | 0.571 | 0.682 | 73.98 | 22.0 |
| 10.8 | 0.23 | -0.24 | -0.10 | -0.01 | 0.00 | -0.02 | 0.69 | 0.91 | 0.74 | 0.01 | 0.02 | 0.06 | 0.609 | 0.641 | 70.12 | 18.9 |
| 10.9 | 0.37 | -0.15 | 0.03 | 0.00 | -0.02 | -0.04 | 0.75 | 0.90 | 0.74 | -0.01 | 0.02 | 0.02 | 0.664 | 0.599 | 66.16 | 15.6 |
| 11.0 | 0.49 | -0.03 | 0.16 | 0.02 | -0.03 | -0.03 | 0.86 | 0.96 | 0.83 | 0.01 | -0.02 | -0.04 | 0.745 | 0.592 | 65.99 | 12.8 |
| 11.1 | 0.52 | 0.00 | 0.16 | -0.02 | 0.01 | 0.03 | 0.99 | 1.05 | 0.95 | 0.03 | -0.04 | -0.07 | 0.790 | 0.630 | 70.85 | 12.7 |
| 11.2 | 0.54 | 0.00 | 0.17 | -0.04 | 0.03 | 0.09 | 1.07 | 1.10 | 0.97 | 0.00 | 0.01 | -0.04 | 0.809 | 0.648 | 73.50 | 13.0 |
| 11.3 | 0.56 | -0.02 | 0.16 | -0.02 | -0.02 | 0.08 | 1.16 | 1.12 | 1.04 | -0.03 | 0.02 | 0.00 | 0.828 | 0.671 | 76.80 | 13.4 |
| 11.5 | 0.41 | -0.03 | 0.16 | 0.00 | 0.00 | 0.08 | 1.34 | 1.14 | 0.97 | 0.00 | 0.00 | -0.03 | 0.821 | 0.702 | 81.78 | 14.3 |
| 12.0 | 0.94 | 0.07 | 0.36 | -0.02 | -0.03 | 0.14 | 1.32 | 0.98 | 1.11 | -0.01 | 0.00 | 0.09 | 0.917 | 0.620 | 75.44 | 11.5 |
| 12.5 | -0.10 | 0.10 | 0.20 | 0.00 | 0.00 | -0.01 | 2.00 | 1.16 | 1.37 | 0.02 | 0.00 | 0.16 | 0.887 | 0.850 | 107.72 | 17.0 |
| 13.0 | -0.38 | 0.05 | 0.18 | 0.00 | 0.03 | -0.01 | 1.50 | 1.05 | 1.14 | -0.03 | 0.00 | 0.08 | 0.769 | 0.800 | 105.41 | 18.2 |
| 13.5 | -0.10 | 0.24 | 0.26 | -0.02 | -0.03 | -0.02 | 1.25 | 1.11 | 1.34 | -0.02 | 0.03 | 0.17 | 0.829 | 0.744 | 101.82 | 15.2 |
| 14.0 | 0.03 | 0.11 | 0.02 | 0.02 | -0.01 | -0.11 | 1.03 | 0.98 | 1.05 | -0.04 | 0.00 | 0.00 | 0.733 | 0.697 | 98.94 | 16.0 |
| 14.5 | -0.03 | 0.29 | 0.08 | -0.02 | 0.01 | -0.12 | 1.03 | 0.98 | 1.05 | 0.01 | 0.05 | 0.02 | 0.755 | 0.676 | 99.31 | 14.9 |
| 15.0 | 0.02 | 0.18 | 0.18 | -0.01 | -0.02 | -0.18 | 1.13 | 0.98 | 0.90 | 0.01 | 0.03 | 0.03 | 0.753 | 0.666 | 101.19 | 14.5 |
| 15.5 | -0.07 | 0.36 | 0.14 | 0.05 | -0.02 | -0.12 | 0.98 | 1.12 | 1.22 | 0.02 | -0.05 | -0.16 | 0.792 | 0.699 | 109.75 | 15.1 |
| 16.0 | -0.25 | 0.14 | 0.08 | 0.03 | 0.03 | 0.01 | 0.95 | 1.18 | 0.95 | 0.00 | 0.02 | -0.08 | 0.714 | 0.718 | 116.47 | 17.9 |
| 16.5 | -0.08 | 0.02 | 0.08 | -0.03 | 0.00 | 0.09 | 0.77 | 1.11 | 1.04 | 0.04 | -0.02 | -0.17 | 0.701 | 0.695 | 116.31 | 17.3 |
| 17.0 | -0.11 | -0.14 | -0.12 | 0.00 | 0.01 | 0.11 | 0.78 | 1.19 | 1.13 | 0.00 | -0.06 | 0.01 | 0.677 | 0.763 | 131.45 | 20.5 |
| 17.5 | -0.14 | -0.33 | -0.32 | 0.03 | 0.00 | 0.04 | 0.57 | 0.75 | 0.67 | -0.01 | 0.05 | 0.01 | 0.475 | 0.699 | 123.91 | 28.5 |
| 18.0 | -0.10 | -0.22 | -0.21 | -0.01 | 0.02 | 0.03 | 0.47 | 0.66 | 0.56 | -0.01 | 0.00 | 0.02 | 0.456 | 0.619 | 112.90 | 27.2 |
| 18.5 | -0.02 | -0.16 | -0.07 | 0.01 | 0.00 | 0.00 | 0.36 | 0.45 | 0.43 | 0.00 | 0.00 | 0.02 | 0.412 | 0.504 | 94.57 | 26.6 |
| 19.0 | 0.10 | -0.03 | 0.00 | 0.00 | 0.01 | 0.02 | 0.33 | 0.37 | 0.39 | 0.00 | 0.01 | 0.01 | 0.443 | 0.412 | 79.38 | 21.4 |
| 19.5 | 0.12 | 0.03 | 0.04 | 0.00 | 0.00 | 0.00 | 0.32 | 0.35 | 0.29 | 0.00 | 0.00 | 0.04 | 0.439 | 0.362 | 71.63 | 20.5 |
| 20.0 | 0.17 | 0.09 | 0.12 | 0.00 | -0.01 | -0.01 | 0.25 | 0.26 | 0.27 | 0.00 | -0.01 | 0.02 | 0.457 | 0.281 | 57.01 | 17.0 |

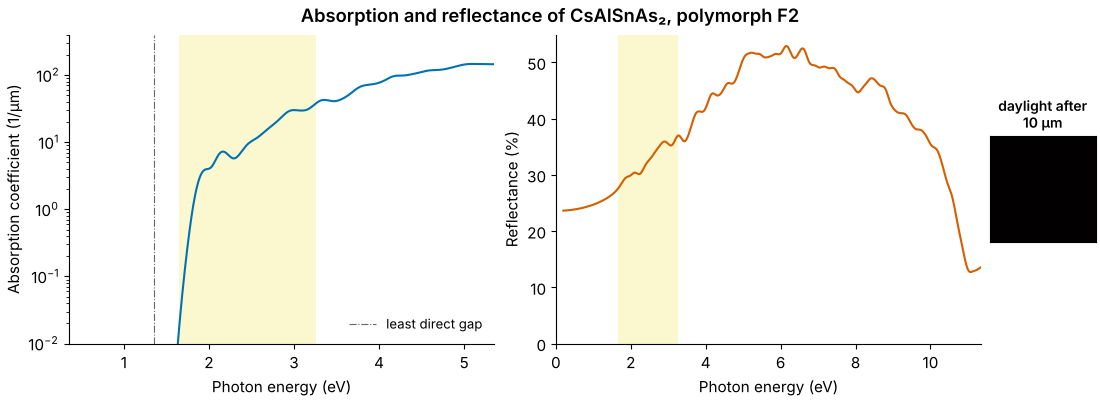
Ordering F2-5 (P-1). The absorption coefficient of the mean permittivity (left), and the reflectance face on as a mean over polarisations, smoothed by 0.05 eV (middle), moved up by 0.28 eV to HSE06's gap. Yellow marks the visible range. The square is the colour of daylight after 10 µm of the crystal, with no loss to reflection.

Daylight that has passed 10 µm of the crystal has the CIELAB coordinates L* 0, a* 0, b* 0, which is black. With no shift it has L* 0, a* 0, b* 0, which is black. Daylight and the eye are the CIE's standards, D65 and the observer of 1931.

These are the most prominent peaks of the mean ε₂ between bands below 11 eV, after smoothing by 0.1 eV. The shares are those of the transitions within 0.25 eV of each, by the shells on which they start and end.

| Energy (eV) | ε₂ | Largest shares |
| --- | --- | --- |
| 4.20 | 15.04 | As p → As p 19%, As p → Sn p 12% and As p → Cs d 9% |

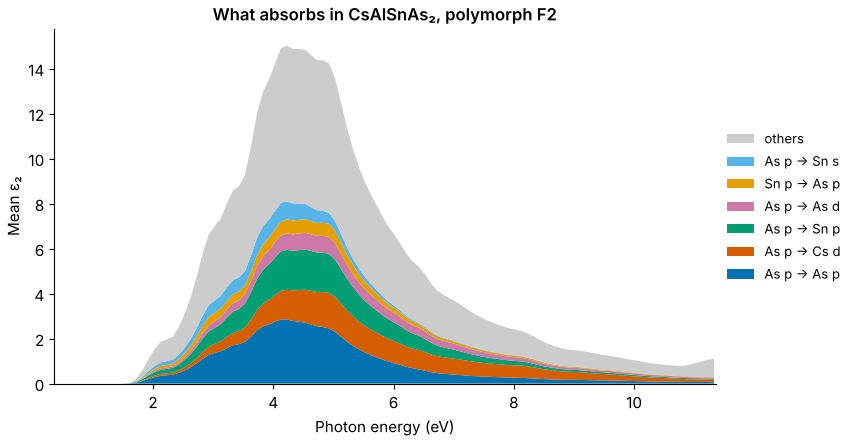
Ordering F2-5 (P-1). The mean ε₂, moved up by 0.28 eV to HSE06's gap, smoothed by 0.1 eV and split by the shells on which its transitions start and end. The shares are those at the coarser mesh's points, by the states' weights in the atoms' spheres.

#### Energy loss and films

A fast electron loses energy in proportion to −Im(1/ε), which peaks at a plasmon, where ε₁ passes through zero. A peak at which ε₁ stays far from zero comes from transitions between bands, and the main plasmon can lie above the range shown. Local fields, which are left out, move such peaks, and transitions above 30 eV count here only by their static part. The curve is highest near the end of its range, and isn't reliable there, since local fields can damp such a rise strongly and the calculated bands are running out.

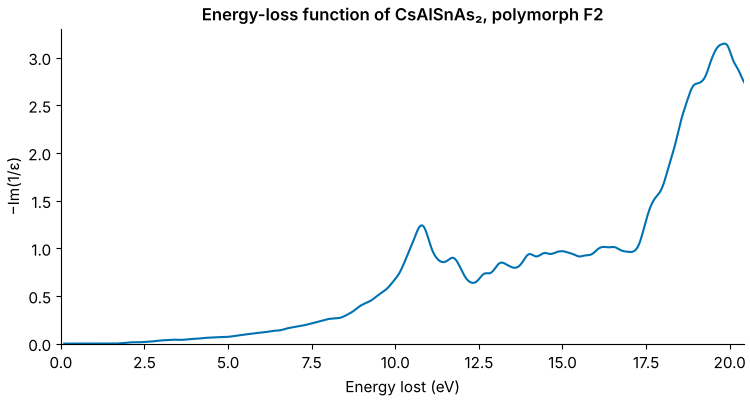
Ordering F2-5 (P-1). The loss function of the mean permittivity, as fast electrons would see it at small angles, moved up by 0.28 eV to HSE06's gap, smoothed by 0.1 eV.

| Peak (eV) | −Im(1/ε) | ε₁ there | ε₂ there |
| --- | --- | --- | --- |
| 10.80 | 1.24 | -0.04 | 0.78 |
| 19.84 | 3.15 | 0.10 | 0.29 |

A free-standing film of thickness d passes the share |(1 − r²) e^(iδ) / (1 − r² e^(2iδ))|² of the light, with r = (√ε − 1)/(√ε + 1) and δ = 2π √ε d/λ. The table gives it in %, for the mean permittivity.

| Wavelength (nm) | 50 nm | 200 nm | 1000 nm |
| --- | --- | --- | --- |
| 193 | 0.1 | 0.0 | 0.0 |
| 248 | 0.0 | 0.0 | 0.0 |
| 355 | 6.2 | 0.0 | 0.0 |
| 405 | 12.0 | 0.1 | 0.0 |
| 486 | 26.3 | 5.1 | 0.0 |
| 589 | 25.3 | 12.5 | 0.1 |
| 656 | 27.1 | 37.0 | 2.5 |
| 1064 | 47.9 | 77.0 | 42.6 |
| 1550 | 65.1 | 55.7 | 63.0 |
| 2500 | 82.6 | 38.0 | 45.1 |

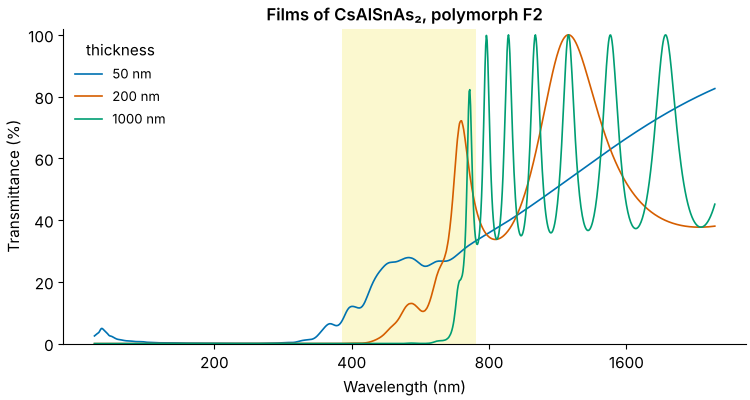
Ordering F2-5 (P-1). The transmittance of free-standing films of fine grains, with their interference fringes, moved up by 0.28 eV to HSE06's gap. Yellow marks the visible range.

#### Refractive index

Under the gap the principal indices are the roots of the tensor's eigenvalues, and the birefringence is the greatest less the least. The lattice's part, which lowers the index in the infrared, is left out.

| Wavelength (nm) | Least | Middle | Greatest | Mean | Birefringence |
| --- | --- | --- | --- | --- | --- |
| 1064 | 2.881 | 3.017 | 3.142 | 3.013 | 0.262 |
| 1550 | 2.824 | 2.954 | 3.052 | 2.944 | 0.228 |
| 2500 | 2.796 | 2.923 | 3.010 | 2.910 | 0.213 |
| 5000 | 2.784 | 2.908 | 2.991 | 2.894 | 0.207 |

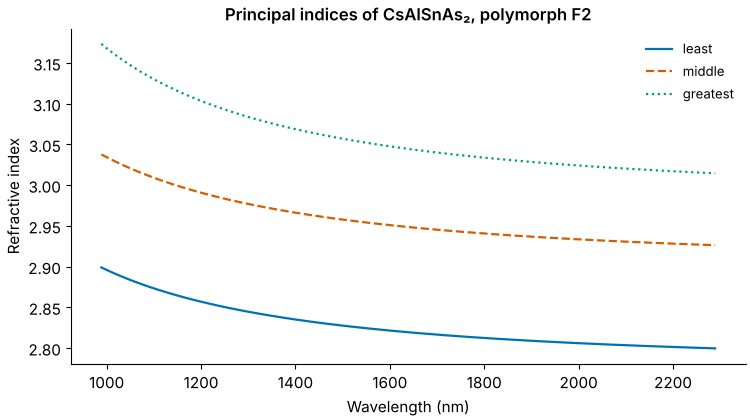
Ordering F2-5 (P-1). The three principal refractive indices where the crystal doesn't absorb by direct transitions, moved up by 0.28 eV to HSE06's gap. The lattice's part is left out.

Up to 1.02 eV the mean permittivity fits Sellmeier's form n² = 4.0679 + 4.2888 λ²/(λ² − 0.16516), with λ in µm, and misses by 7.3e-05 as a root mean square. From it come the group index, n − λ dn/dλ, and the dispersion of the group velocity, λ³/(2πc²) d²n/dλ². The lattice's part, which turns the dispersion negative in the infrared, is left out.

| Wavelength (nm) | Index | Group index | Dispersion (fs²/mm) |
| --- | --- | --- | --- |
| 1550 | 2.945 | 3.060 | 1032 |
| 2500 | 2.911 | 2.952 | 563 |

#### Excitons

The band structure's run gave the edges' curvatures along x, y and z, as inverse masses in units of the free electron's: 0.882, 1.984, 2.866 for holes and 6.016, 2.572, 2.940 for electrons. Their means are 1.911 and 3.843, so the reduced mass is μ = 1/(1.911 + 3.843) = 0.174. With the electronic permittivity ε = 8.36, the hydrogen model binds an exciton by 13.606 eV × μ/ε² = 34 meV, at a radius of 0.529 Å × ε/μ = 25.4 Å. The model leaves out the masses' anisotropy, and the lattice's own screening, which would lower the binding. kT at 300 K is 25.9 meV.

#### As a solar absorber

A film of thickness d with a mirror behind it absorbs the share 1 − exp(−2αd) of each energy in the standard spectrum AM1.5G (ASTM G173, 1000 W/m²), which gives its short-circuit current J. Its dark current is taken as the emission of a perfect absorber with its gap of 1.3540 eV, without spin–orbit coupling, at 300 K: J₀ = 2πq (kT)³ (x² + 2x + 2) exp(−x)/(h³c²) = 1.40e-17 mA/cm², with q the electron's charge and x the gap over kT. So a weak edge lowers the current, and isn't allowed to raise the open-circuit voltage, V = kT ln(J/J₀ + 1)/q. The efficiency is the greatest power on the diode's curve, J × V × the fill factor, over the sunlight's. All the sunlight above the gap would give 34.5 mA/cm² and 33.7%, which is Shockley and Queisser's limit. Defects, reflection and transport are left out.

| Thickness (nm) | J (mA/cm²) | Share of the light above the gap (%) | V (V) | Fill factor | Efficiency (%) |
| --- | --- | --- | --- | --- | --- |
| 50 | 10.56 | 31 | 1.064 | 0.888 | 10.0 |
| 100 | 14.30 | 41 | 1.072 | 0.888 | 13.6 |
| 200 | 17.49 | 51 | 1.077 | 0.889 | 16.7 |
| 500 | 19.95 | 58 | 1.081 | 0.889 | 19.2 |
| 1000 | 20.97 | 61 | 1.082 | 0.889 | 20.2 |
| 2000 | 21.80 | 63 | 1.083 | 0.889 | 21.0 |
| 5000 | 22.78 | 66 | 1.084 | 0.889 | 22.0 |

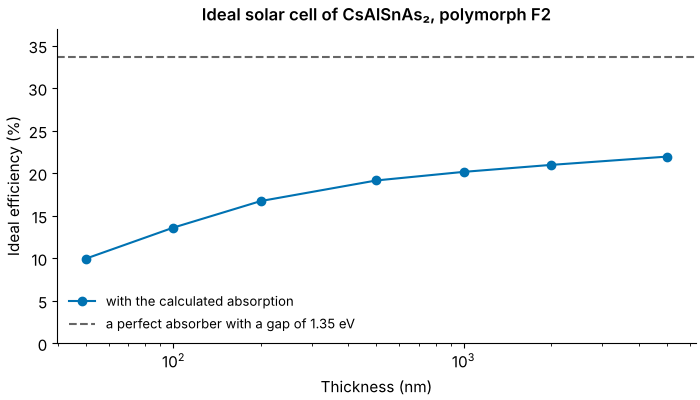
Ordering F2-5 (P-1). An ideal solar cell's efficiency against the film's thickness, with two passes of the light and a perfect absorber's dark current.

#### Error bars

Each value was found again from the coarser mesh's spectrum, and with the gap raised by its own error bar. Its error bar is the root of the sum of the two changes' squares. That covers the sampling of the Brillouin zone alone. The last column has each value with r²SCAN+rVV10's own gap, and so shows how much it hangs on the functional. Neither covers excitons, local fields or the lattice's motion.

|  | Finer mesh | Coarser mesh | Gap raised by its error bar | ± | With no shift |
| --- | --- | --- | --- | --- | --- |
| Mean electronic permittivity after the shift | 8.357 | 8.052 | 8.355 | 0.304 | 8.870 |
| Least principal permittivity | 7.727 | 7.580 | 7.725 | 0.147 | 8.165 |
| Greatest principal permittivity | 8.911 | 8.843 | 8.908 | 0.068 | 9.507 |
| Mean index at 1064 nm | 3.0133 | 2.9448 | 3.0129 | 0.0685 | – |
| Birefringence at 1064 nm without local fields | 0.2616 | 0.2652 | 0.2615 | 0.0035 | – |
| Energy at which absorption first reaches 1 per µm (eV) | 1.808 | 2.148 | 1.809 | 0.340 | 1.541 |
| Absorption 0.5 eV above the least direct gap (1/µm) | 2.04 | 0.00 | 2.04 | 2.03 | 1.71 |
| Absorption 1 eV above the least direct gap (1/µm) | 6.49 | 9.38 | 6.49 | 2.89 | 5.67 |
| Ideal solar efficiency of a 500 nm film (%) | 19.16 | 11.63 | 19.14 | 7.53 | 20.03 |
| Ideal solar efficiency of a 2 µm film (%) | 20.98 | 13.23 | 20.97 | 7.76 | 21.89 |
| Solar limit of a perfect absorber with the same gap (%) | 33.65 | 33.65 | 33.65 | 0.00 | 32.28 |
| Reflectance at 589 nm (%) | 30.61 | 29.69 | 30.61 | 0.92 | 32.03 |

The error bar of HSE06's gaps is the 0.0011 eV between its two meshes, and covers the mesh alone.

### Ordering F2-1 (P21/m)

#### Set-up

The cell has 20 atoms, and these vectors in Å, which fix the axes x, y and z and all fractional coordinates: a₁ = (0.0000, -4.0870, 0.0000); a₂ = (-11.0564, 0.0000, 0.0186); a₃ = (0.8766, 0.0000, -13.6140). The ground state is that of r²SCAN+rVV10 in VASP, at 600 eV on a 6×2×2 mesh, with 224 valence electrons.

```
       N       E                     dE             d eps       ncg     rms          rms(c)
DAV:   1    -0.354290233621E+03   -0.35429E+03   -0.74506E+00  6552   0.173E+01    0.538E+00
DAV:   2    -0.354262907099E+03    0.27327E-01   -0.38005E-01  7656   0.730E+00    0.337E+00
DAV:   3    -0.354274384934E+03   -0.11478E-01   -0.19782E-01  7128   0.272E+00    0.726E-01
DAV:   4    -0.354272604695E+03    0.17802E-02   -0.38030E-02  7456   0.185E+00    0.628E-01
DAV:   5    -0.354273101390E+03   -0.49670E-03   -0.57856E-03  8304   0.665E-01    0.361E-01
DAV:   6    -0.354273024914E+03    0.76476E-04   -0.14035E-03  7280   0.462E-01    0.111E-01
DAV:   7    -0.354272969144E+03    0.55770E-04   -0.23720E-04  7152   0.168E-01    0.311E-02
DAV:   8    -0.354272979679E+03   -0.10535E-04   -0.21415E-05  3928   0.848E-02    0.170E-02
DAV:   9    -0.354272973186E+03    0.64934E-05   -0.61574E-05  4328   0.547E-02    0.191E-02
DAV:  10    -0.354272980015E+03   -0.68289E-05   -0.39325E-06  2944   0.649E-02    0.643E-03
DAV:  11    -0.354272980367E+03   -0.35289E-06   -0.63932E-06  3184   0.293E-02
   1 F= -.35427298E+03 E0= -.35427298E+03  d E =-.206471E-22
```

Its density was then held while many empty bands were found on other meshes. ε₂ is the sum of the squared dipoles of all the vertical transitions at each energy, integrated by tetrahedra, and ε₁ follows from it by the Kramers–Kronig relation. This treats electrons and holes as independent, so it has no excitons, no local fields and no transitions that need a phonon. These are the optical run's main settings.

```
ENCUT = 600
NBANDS = 292
ISMEAR = -5
SIGMA = 0.03
METAGGA = R2SCAN
LUSE_VDW = True
BPARAM = 11.95
CPARAM = 0.0093
ICHARG = 11
LOPTICS = True
OMEGAMAX = 120
NEDOS = 12001
CSHIFT = 1e-06
```

#### Convergence

On the 7×3×2 mesh VASP's real part begins with the static tensor:

```
  frequency dependent      REAL DIELECTRIC FUNCTION (independent particle, no local field effects) density-density
     E(ev)        X           Y           Z          XY          YZ          ZX
    0.000000    8.490192    9.287166    9.328275    0.000000    0.000000    0.604574
```

On the 9×4×3 mesh VASP's real part begins with the static tensor:

```
  frequency dependent      REAL DIELECTRIC FUNCTION (independent particle, no local field effects) density-density
     E(ev)        X           Y           Z          XY          YZ          ZX
    0.000000    8.516746    9.177416    9.271879    0.000000    0.000000    0.650622
```

| Mesh | Distinct points | Bands | Complete to (eV) | Least direct gap (eV) | ε₁(0) along x | Along y | Along z | Mean |
| --- | --- | --- | --- | --- | --- | --- | --- | --- |
| 7×3×2 | 16 | 304 | 21.2 | 1.276 | 8.490 | 9.287 | 9.328 | 9.035 |
| 9×4×3 | 35 | 304 | 21.17 | 1.228 | 8.517 | 9.177 | 9.272 | 8.989 |

A run is complete up to its top band's lowest level, measured from the valence top. VASP rounds the number of bands up to suit its processors, so two meshes can have unlike numbers. The finer mesh is the one used from here on. As a check, the static limit was also summed directly from the dipoles at the mesh's points, as ε = 1 + (8π e²/V) Σ w r²/ΔE, where r² is the squared dipole as a mean over x, y and z, with e² = 14.400 eV Å, V = 615.12 Å³ and w each point's weight with its spins. That gives 9.073, against 8.989 from VASP. Up to 19 eV, where both runs are complete, this sum is 9.104 on the coarser mesh and 9.017 on the finer. The table shows how this sum and the oscillator strengths build up with the transitions' energy.

| Up to (eV) | ε₁(0) so far | Electrons' worth of strength |
| --- | --- | --- |
| 2 | 1.327 | 0.42 |
| 3 | 2.596 | 4.20 |
| 4 | 4.962 | 17.44 |
| 5 | 6.828 | 33.96 |
| 6 | 7.770 | 46.37 |
| 7 | 8.183 | 54.02 |
| 8 | 8.412 | 59.71 |
| 9 | 8.538 | 63.71 |
| 10 | 8.613 | 66.70 |
| 12 | 8.730 | 73.11 |
| 14 | 8.854 | 82.38 |
| 16 | 8.943 | 91.27 |
| 18 | 9.003 | 98.95 |
| 20 | 9.026 | 102.64 |
| 22 | 9.039 | 105.10 |
| 24 | 9.046 | 106.80 |
| 26 | 9.052 | 108.46 |
| 28 | 9.057 | 109.86 |
| 30 | 9.059 | 110.89 |
| all | 9.073 | 120.02 |

A complete set of bands would give about the cell's 224 electrons, so 104 are missing, all in transitions above 21.17 eV. One electron's strength at the energy ΔE adds (4π e² ħ²/mV)/ΔE² = 2.24 eV²/ΔE² to the static permittivity. So the permittivity here is too low, by at most 104 × 2.24/21.17² = 0.52, and by less as far as those transitions lie higher.

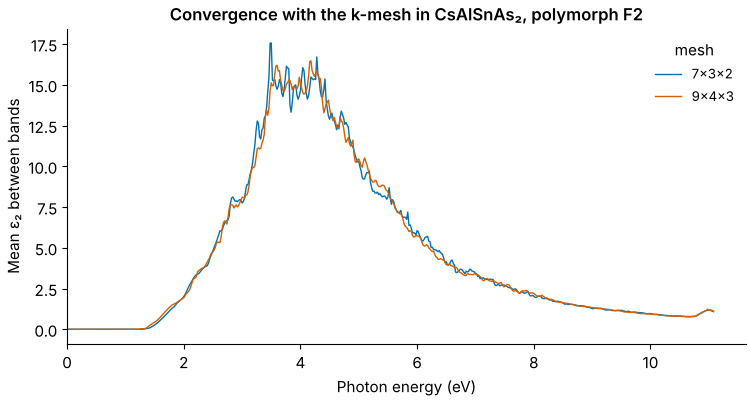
Ordering F2-1 (P21/m). The mean ε₂ of transitions between bands on each k-mesh, as calculated, with no shift and no further smoothing.

#### The gap

The band edges were sought on the finer mesh and in a further run at the held density, at Γ and at the band edges' own points. These are VASP's levels in eV round the gap, where the edges and the least direct gap lie.

```
 k-point     2 :       0.0000    0.5000    0.5000
  band No.  band energies     occupation
    111       2.8796      2.00000
    112       3.1014      2.00000
    113       4.1943      0.00000
    114       4.2876      0.00000
```

So r²SCAN+rVV10 has the valence top at (0, 0.5, 0.5) and the conduction bottom at (0, 0.5, 0.5), and its gap is 4.1943 − 3.1014 = 1.093 eV. The least direct gap is 1.093 eV, at (0, 0.5, 0.5).

A semilocal functional tends to make gaps too narrow, so the levels were calculated again in the hybrid HSE06. A gap needs fewer k-points than a spectrum does. It was run at 500 eV on a 4×2×2 mesh, with the band edges' own points added at no weight where the mesh lacks them. r²SCAN was run first with the same settings and no rVV10, to give the starting orbitals and a gap to compare with.

```
 k-point    10 :       0.0000    0.5000    0.5000
  band No.  band energies     occupation
    111       2.9087      2.00000
    112       3.1287      2.00000
    113       4.2553      0.00000
    114       4.3434      0.00000
```

Its gap is 4.2553 − 3.1287 = 1.127 eV, and its least direct gap among these few points 1.127 eV. The hybrid then took these settings and cycles.

```
ENCUT = 500
NBANDS = 132
GGA = PE
LHFCALC = True
HFSCREEN = 0.20787
PRECFOCK = Fast
```

```
       N       E                     dE             d eps       ncg     rms          rms(c)
DAV:   1    -0.100231508552E+03   -0.10023E+03   -0.13566E+01  4648   0.179E+01    0.162E+01
DAV:   2    -0.100305368172E+03   -0.73860E-01   -0.55355E-01  6128   0.578E+00    0.227E+01
DAV:   3    -0.100290376143E+03    0.14992E-01   -0.46739E-02  5284   0.122E+00    0.197E+01
DAV:   4    -0.100280178718E+03    0.10197E-01   -0.90519E-03  3832   0.503E-01    0.155E+01
DAV:   5    -0.100274980296E+03    0.51984E-02   -0.30766E-03  3068   0.431E-01    0.117E+01
DAV:   6    -0.100272179799E+03    0.28005E-02   -0.14354E-03  2144   0.531E-01    0.887E+00
DAV:   7    -0.100270656508E+03    0.15233E-02   -0.15988E-03  2040   0.558E-01    0.666E+00
DAV:   8    -0.100269831139E+03    0.82537E-03   -0.98995E-04  2040   0.604E-01    0.506E+00
DAV:   9    -0.100269440375E+03    0.39076E-03   -0.12732E-03  1992   0.583E-01    0.380E+00
DAV:  10    -0.100269279818E+03    0.16056E-03   -0.10423E-03  1992   0.556E-01
   1 F= -.10026928E+03 E0= -.10026928E+03  d E =-.111825E-31
```

These are its levels at every point that was run.

```
 k-point     1 :       0.0000    0.0000    0.0000
  band No.  band energies     occupation
    111       2.2269      2.00000
    112       2.8574      2.00000
    113       4.6144      0.00000
    114       4.7886      0.00000
 k-point     2 :       0.2500    0.0000    0.0000
  band No.  band energies     occupation
    111       2.3173      2.00000
    112       2.3402      2.00000
    113       5.2593      0.00000
    114       5.2852      0.00000
 k-point     3 :       0.5000    0.0000    0.0000
  band No.  band energies     occupation
    111       1.5952      2.00000
    112       1.5952      2.00000
    113       5.2499      0.00000
    114       5.2499      0.00000
 k-point     4 :       0.0000    0.5000    0.0000
  band No.  band energies     occupation
    111       2.4326      2.00000
    112       2.7580      2.00000
    113       4.5675      0.00000
    114       4.7475      0.00000
 k-point     5 :       0.2500    0.5000    0.0000
  band No.  band energies     occupation
    111       2.1852      2.00000
    112       2.3420      2.00000
    113       5.1856      0.00000
    114       5.2741      0.00000
 k-point     6 :       0.5000    0.5000    0.0000
  band No.  band energies     occupation
    111       1.7988      2.00000
    112       1.7988      2.00000
    113       4.9203      0.00000
    114       4.9203      0.00000
 k-point     7 :       0.0000    0.0000    0.5000
  band No.  band energies     occupation
    111       2.3311      2.00000
    112       2.3975      2.00000
    113       4.7884      0.00000
    114       4.8352      0.00000
 k-point     8 :       0.2500    0.0000    0.5000
  band No.  band energies     occupation
    111       2.3535      2.00000
    112       2.4473      2.00000
    113       4.8115      0.00000
    114       4.8313      0.00000
 k-point     9 :       0.5000    0.0000    0.5000
  band No.  band energies     occupation
    111       1.8202      2.00000
    112       1.8202      2.00000
    113       4.9703      0.00000
    114       4.9703      0.00000
 k-point    10 :       0.0000    0.5000    0.5000
  band No.  band energies     occupation
    111       2.7103      2.00000
    112       2.9735      2.00000
    113       4.3449      0.00000
    114       4.4310      0.00000
 k-point    11 :       0.2500    0.5000    0.5000
  band No.  band energies     occupation
    111       2.2607      2.00000
    112       2.2616      2.00000
    113       5.1321      0.00000
    114       5.1986      0.00000
 k-point    12 :       0.5000    0.5000    0.5000
  band No.  band energies     occupation
    111       1.8499      2.00000
    112       1.8499      2.00000
    113       4.8494      0.00000
    114       4.8494      0.00000
```

The valence top lies at (0, 0.5, 0.5) and the conduction bottom at (0, 0.5, 0.5), so the gap is 4.3449 − 2.9735 = 1.371 eV. Among these points the least direct gap is 1.371 eV, at (0, 0.5, 0.5). At the same settings the hybrid thus changes the gap by +0.245 eV. Those settings, with no rVV10, a lower cutoff and fewer points, take the gap from r²SCAN+rVV10's 1.093 to 1.127 eV, which no error bar here covers. Against the gap of the spectrum's own bands, HSE06's lies 1.3714 − 1.0929 = 0.2785 eV higher. Moving all their empty levels up by that puts their least direct gap at 1.093 + 0.278 = 1.37 eV.

For an error bar both were run again on a 3×1×1 mesh. First r²SCAN, then HSE06:

```
 k-point     3 :       0.0000    0.5000    0.5000
  band No.  band energies     occupation
    111       2.8970      2.00000
    112       3.1216      2.00000
    113       4.2505      0.00000
    114       4.3354      0.00000
```

```
 k-point     3 :       0.0000    0.5000    0.5000
  band No.  band energies     occupation
    111       2.7205      2.00000
    112       2.9759      1.96069
    113       4.3373      0.00000
    114       4.4220      0.00000
```

Here the gaps are 4.2505 − 3.1216 = 1.129 eV and 4.3373 − 2.9759 = 1.361 eV, so the hybrid's change is +0.232 eV. HSE06's gaps on the two meshes differ by |1.3714 − 1.3614| = 0.0100 eV.

Heavy atoms' orbitals make up part of the band edges, so r²SCAN was also run with spinors and spin–orbit coupling, self-consistently on a 3×1×1 mesh with the band edges' own points added. Without the coupling it gave edges that are already printed above. These are the edges with it, where each level holds one electron.

```
 k-point     3 :       0.0000    0.5000    0.5000
  band No.  band energies     occupation
    221       2.9062      1.00000
    222       2.9062      1.00000
    223       3.1353      0.99938
    224       3.1353      0.99938
    225       4.2444      0.00000
    226       4.2444      0.00000
    227       4.3330      0.00000
    228       4.3330      0.00000
```

The gap goes from 4.2505 − 3.1216 = 1.129 eV to 4.2444 − 3.1353 = 1.109 eV, a change of -0.020 eV. Added to HSE06's gap, that gives 1.35 eV. The spectrum below leaves the coupling out.

#### Which transitions are allowed

A transition's oscillator strength along an axis is f = ΔE |r|² / (ħ²/2m), with r the dipole between its two states, read from VASP's file WAVEDER. It is added up over degenerate levels, for one spin. ħ²/2m is 3.810 eV Å². Here and below, physical constants are CODATA's. V1 is the highest filled band and C1 the lowest empty one. Here a transition counts as allowed if f reaches 0.05 along some axis, as forbidden if it stays under 0.001, and as weak in between. These are the lowest at the points of the further run, among those from at most the 11 highest filled bands to at most the 7 lowest empty ones, with r²SCAN+rVV10's own energies.

At (0, 0.5, 0.333):

| ΔE (eV) | From | To | r² along x, y, z (Å²) | f along x | f along y | f along z | Kind |
| --- | --- | --- | --- | --- | --- | --- | --- |
| 1.229 | V1 (As p 65% and Sn p 20%) | C1 (Sn p 29%, As s 27% and As p 11%) | 0.0243, 0.0000, 0.1341 | 0.0078 | 0.0000 | 0.0432 | weak |
| 1.352 | V1 (As p 65% and Sn p 20%) | C2 (Sn p 23%, As p 21%, Sn s 17% and As s 14%) | 4.3372, 0.0000, 1.2150 | 1.5388 | 0.0000 | 0.4311 | allowed |
| 1.390 | V2 (As p 65% and Sn p 16%) | C1 (Sn p 29%, As s 27% and As p 11%) | 1.6064, 0.0000, 0.0795 | 0.5861 | 0.0000 | 0.0290 | allowed |
| 1.513 | V2 (As p 65% and Sn p 16%) | C2 (Sn p 23%, As p 21%, Sn s 17% and As s 14%) | 0.0084, 0.0000, 0.0479 | 0.0033 | 0.0000 | 0.0190 | weak |
| 1.542 | V1 (As p 65% and Sn p 20%) | C3 (As p 29%, Sn s 22% and As s 13%) | 2.3123, 0.0000, 2.5551 | 0.9357 | 0.0000 | 1.0340 | allowed |
| 1.646 | V1 (As p 65% and Sn p 20%) | C4 (As p 31%, Sn s 13%, Al s 12%, As s 12% and Cs s 10%) | 0.0002, 0.0000, 0.1343 | 0.0001 | 0.0000 | 0.0580 | allowed |
| 1.703 | V2 (As p 65% and Sn p 16%) | C3 (As p 29%, Sn s 22% and As s 13%) | 0.1426, 0.0000, 0.1514 | 0.0638 | 0.0000 | 0.0677 | allowed |
| 1.767 | V3 (As p 62% and Sn p 18%) | C1 (Sn p 29%, As s 27% and As p 11%) | 0.1528, 0.0000, 0.1392 | 0.0708 | 0.0000 | 0.0645 | allowed |
| 1.808 | V2 (As p 65% and Sn p 16%) | C4 (As p 31%, Sn s 13%, Al s 12%, As s 12% and Cs s 10%) | 0.7124, 0.0000, 0.3285 | 0.3380 | 0.0000 | 0.1559 | allowed |
| 1.879 | V4 (As p 88%) | C1 (Sn p 29%, As s 27% and As p 11%) | 0.0000, 0.0042, 0.0000 | 0.0000 | 0.0021 | 0.0000 | weak |
| 1.888 | V1 (As p 65% and Sn p 20%) | C5 (Al p 16%, Al s 15%, As d 14%, Cs d 12%, As s 11% and Sn p 11%) | 0.1048, 0.0000, 0.0410 | 0.0519 | 0.0000 | 0.0203 | allowed |
| 1.890 | V3 (As p 62% and Sn p 18%) | C2 (Sn p 23%, As p 21%, Sn s 17% and As s 14%) | 1.1245, 0.0000, 0.5919 | 0.5578 | 0.0000 | 0.2936 | allowed |

At (0, 0.5, 0.5):

| ΔE (eV) | From | To | r² along x, y, z (Å²) | f along x | f along y | f along z | Kind |
| --- | --- | --- | --- | --- | --- | --- | --- |
| 1.093 | V1 (As p 65% and Sn p 21%) | C1 (As s 30% and Sn p 29%) | 0.0000, 0.0000, 0.0000 | 0.0000 | 0.0000 | 0.0000 | forbidden |
| 1.186 | V1 (As p 65% and Sn p 21%) | C2 (As p 21%, Sn s 20%, Sn p 20% and As s 13%) | 8.1117, 0.0000, 5.6960 | 2.5255 | 0.0000 | 1.7734 | allowed |
| 1.315 | V2 (As p 66% and Sn p 16%) | C1 (As s 30% and Sn p 29%) | 2.0927, 0.0000, 0.0348 | 0.7221 | 0.0000 | 0.0120 | allowed |
| 1.408 | V2 (As p 66% and Sn p 16%) | C2 (As p 21%, Sn s 20%, Sn p 20% and As s 13%) | 0.0000, 0.0000, 0.0000 | 0.0000 | 0.0000 | 0.0000 | forbidden |
| 1.464 | V1 (As p 65% and Sn p 21%) | C3 (As p 29%, Sn s 22% and As s 13%) | 1.8058, 0.0000, 2.8040 | 0.6937 | 0.0000 | 1.0771 | allowed |
| 1.543 | V1 (As p 65% and Sn p 21%) | C4 (As p 30%, Al s 13%, As s 12%, Sn s 12% and Cs s 11%) | 0.0000, 0.0000, 0.0000 | 0.0000 | 0.0000 | 0.0000 | forbidden |
| 1.685 | V2 (As p 66% and Sn p 16%) | C3 (As p 29%, Sn s 22% and As s 13%) | 0.0000, 0.0000, 0.0000 | 0.0000 | 0.0000 | 0.0000 | forbidden |
| 1.696 | V3 (As p 63% and Sn p 17%) | C1 (As s 30% and Sn p 29%) | 0.0000, 0.0000, 0.0000 | 0.0000 | 0.0000 | 0.0000 | forbidden |
| 1.765 | V2 (As p 66% and Sn p 16%) | C4 (As p 30%, Al s 13%, As s 12%, Sn s 12% and Cs s 11%) | 0.4830, 0.0000, 0.3500 | 0.2237 | 0.0000 | 0.1621 | allowed |
| 1.790 | V3 (As p 63% and Sn p 17%) | C2 (As p 21%, Sn s 20%, Sn p 20% and As s 13%) | 0.6091, 0.0000, 1.2386 | 0.2861 | 0.0000 | 0.5818 | allowed |
| 1.811 | V4 (As p 87%) | C1 (As s 30% and Sn p 29%) | 0.0000, 0.0000, 0.0000 | 0.0000 | 0.0000 | 0.0000 | forbidden |
| 1.834 | V1 (As p 65% and Sn p 21%) | C5 (Al s 19%, Al p 17%, As d 16%, Cs d 11% and As s 10%) | 0.0000, 0.0000, 0.0000 | 0.0000 | 0.0000 | 0.0000 | forbidden |

At Γ:

| ΔE (eV) | From | To | r² along x, y, z (Å²) | f along x | f along y | f along z | Kind |
| --- | --- | --- | --- | --- | --- | --- | --- |
| 1.448 | V1 (As p 67% and Sn p 17%) | C1 (Sn p 30%, As s 22% and As p 14%) | 0.0000, 0.0000, 0.0000 | 0.0000 | 0.0000 | 0.0000 | forbidden |
| 1.624 | V1 (As p 67% and Sn p 17%) | C2 (As p 24%, Sn p 22%, Sn s 19% and As s 12%) | 1.2215, 0.0000, 3.0189 | 0.5207 | 0.0000 | 1.2870 | allowed |
| 1.723 | V1 (As p 67% and Sn p 17%) | C3 (Cs d 20%, Al s 18%, As d 17%, Al p 12% and Sn p 12%) | 0.0000, 0.0000, 0.0000 | 0.0000 | 0.0000 | 0.0000 | forbidden |
| 1.875 | V1 (As p 67% and Sn p 17%) | C4 (As p 34%, Sn s 17%, Sn p 16% and As s 13%) | 0.4523, 0.0000, 1.7680 | 0.2226 | 0.0000 | 0.8700 | allowed |
| 2.015 | V2 (As p 62% and Sn p 17%) | C1 (Sn p 30%, As s 22% and As p 14%) | 0.0164, 0.0000, 0.0707 | 0.0087 | 0.0000 | 0.0374 | weak |
| 2.084 | V3 (As p 89%) | C1 (Sn p 30%, As s 22% and As p 14%) | 0.0000, 0.0000, 0.0000 | 0.0000 | 0.0000 | 0.0000 | forbidden |
| 2.182 | V1 (As p 67% and Sn p 17%) | C5 (As p 20%, As s 12%, Al p 11%, Sn p 11% and Cs d 11%) | 0.5429, 0.0000, 2.4818 | 0.3109 | 0.0000 | 1.4212 | allowed |
| 2.191 | V2 (As p 62% and Sn p 17%) | C2 (As p 24%, Sn p 22%, Sn s 19% and As s 12%) | 0.0000, 0.0000, 0.0000 | 0.0000 | 0.0000 | 0.0000 | forbidden |
| 2.198 | V4 (As p 76% and Sn p 16%) | C1 (Sn p 30%, As s 22% and As p 14%) | 0.0000, 0.0000, 0.0000 | 0.0000 | 0.0000 | 0.0000 | forbidden |
| 2.258 | V5 (As p 80%) | C1 (Sn p 30%, As s 22% and As p 14%) | 0.0000, 0.0000, 0.0000 | 0.0000 | 0.0000 | 0.0000 | forbidden |
| 2.260 | V3 (As p 89%) | C2 (As p 24%, Sn p 22%, Sn s 19% and As s 12%) | 0.0000, 0.4086, 0.0000 | 0.0000 | 0.2423 | 0.0000 | allowed |
| 2.288 | V6 (As p 64% and Sn p 15%) | C1 (Sn p 30%, As s 22% and As p 14%) | 0.0000, 0.0000, 0.0000 | 0.0000 | 0.0000 | 0.0000 | forbidden |

The lowest transition, at (0, 0.5, 0.5), goes from As p 65% and Sn p 21% to As s 30% and Sn p 29%. It is forbidden. The lowest allowed one at the points listed lies 0.093 eV higher, at (0, 0.5, 0.5).

#### The spectrum

These are rows of VASP's imaginary part, every 0.1 eV and then every 0.5, on the 9×4×3 mesh, from just under the gap, before any shift.

```
  frequency dependent IMAGINARY DIELECTRIC FUNCTION (independent particle, no local field effects) density-density
     E(ev)      X         Y         Z        XY        YZ        ZX
    0.800000    0.000000    0.000000    0.000000    0.000000    0.000000    0.000000
    0.900000    0.000000    0.000000    0.000000    0.000000    0.000000    0.000000
    1.000000    0.000000    0.000000    0.000000    0.000000    0.000000    0.000000
    1.100000    0.000000    0.000000    0.000000    0.000000    0.000000    0.000000
    1.200000    0.000000    0.000000    0.000000    0.000000    0.000000    0.000000
    1.300000    0.047509    0.003485    0.051197    0.000000    0.000000    0.038703
    1.400000    0.327311    0.015128    0.238793    0.000000    0.000000    0.240931
    1.500000    0.740810    0.036904    0.498672    0.000000    0.000000    0.492697
    1.600000    1.226288    0.079969    0.928496    0.000000    0.000000    0.848615
    1.700000    1.793632    0.131984    1.505721    0.000000    0.000000    1.278038
    1.800000    2.206096    0.206357    2.057842    0.000000    0.000000    1.550787
    1.900000    2.271127    0.322382    2.475721    0.000000    0.000000    1.594493
    2.000000    2.390874    0.508934    2.901123    0.000000    0.000000    1.576129
    2.100000    2.793696    0.939459    3.524946    0.000000    0.000000    1.717462
    2.200000    3.530384    1.748177    4.184484    0.000000    0.000000    1.928824
    2.300000    3.800625    2.526128    4.820295    0.000000    0.000000    1.930653
    2.400000    4.096333    3.013337    5.216614    0.000000    0.000000    2.009238
    2.500000    4.523371    4.064447    5.619084    0.000000    0.000000    1.936297
    2.600000    4.926364    5.186730    6.059460    0.000000    0.000000    1.662335
    2.700000    5.397090    7.337296    7.343966    0.000000    0.000000    2.328948
    2.800000    6.321738    8.354646    8.289499    0.000000    0.000000    2.718972
    2.900000    6.870046    8.467922    7.550684    0.000000    0.000000    2.033087
    3.000000    7.218970    9.562152    7.565575    0.000000    0.000000    1.490153
    3.100000    7.621636    9.454613    8.213198    0.000000    0.000000    0.896827
    3.200000    7.764619   10.738732   10.373409    0.000000    0.000000    0.560580
    3.300000    8.689251   12.720818   11.818786    0.000000    0.000000    0.830568
    3.400000   10.005106   16.108336   13.305192    0.000000    0.000000    0.839800
    3.500000   11.363739   18.580015   15.386275    0.000000    0.000000   -0.510323
    3.600000   10.981829   19.556545   18.242359    0.000000    0.000000   -1.038540
    3.700000   10.503041   17.677229   15.641308    0.000000    0.000000   -0.521025
    3.800000   11.563004   19.004970   15.470401    0.000000    0.000000   -0.855362
    3.900000   11.691253   17.497833   15.401498    0.000000    0.000000   -0.080935
    4.000000   11.039402   17.002973   17.115724    0.000000    0.000000   -0.200238
    4.100000   11.588919   16.117149   16.098229    0.000000    0.000000    0.965209
    4.200000   13.682321   17.604190   15.844951    0.000000    0.000000    1.372928
    4.300000   13.187844   18.569784   15.164398    0.000000    0.000000    0.629662
    4.400000   11.329458   16.752490   11.690514    0.000000    0.000000    0.678424
    4.500000   12.057943   16.959074   11.524978    0.000000    0.000000   -0.059059
    4.600000   11.412801   15.819575   10.863643    0.000000    0.000000    0.390355
    4.700000   12.143866   14.384769   11.483413    0.000000    0.000000   -0.394695
    4.800000   11.755263   12.187583   10.647935    0.000000    0.000000   -0.037127
    4.900000   12.435882   11.602651   11.265616    0.000000    0.000000    0.043667
    5.000000   11.598094   10.392166    9.299490    0.000000    0.000000   -0.391867
    5.100000   12.570068    9.980037    9.146419    0.000000    0.000000   -0.746931
    5.200000   10.333369    8.888903    8.463959    0.000000    0.000000   -1.244837
    5.300000   10.015402    8.655429    8.895656    0.000000    0.000000   -1.459025
    5.400000    9.603967    8.210134    8.661626    0.000000    0.000000   -1.511140
    5.500000    9.416525    7.272538    8.588927    0.000000    0.000000   -1.481620
    5.600000    8.933437    6.870665    7.308063    0.000000    0.000000   -1.811634
    5.700000    8.106572    6.218343    6.955459    0.000000    0.000000   -1.602635
    5.800000    6.972502    5.718238    6.207985    0.000000    0.000000   -0.923860
    5.900000    6.833996    5.016881    6.340944    0.000000    0.000000   -1.044152
    6.000000    6.137004    4.726987    6.441353    0.000000    0.000000   -0.529913
    6.100000    5.490419    4.374016    5.658341    0.000000    0.000000   -0.376728
    6.200000    5.036805    4.020432    5.849428    0.000000    0.000000   -0.559691
    6.300000    4.694523    4.001253    5.123183    0.000000    0.000000   -0.468775
    6.400000    4.537920    3.594147    4.959655    0.000000    0.000000   -0.324036
    6.500000    3.976735    3.060715    4.810410    0.000000    0.000000   -0.413587
    6.600000    3.951589    3.031783    4.644835    0.000000    0.000000   -0.681940
    6.700000    3.517315    3.041697    4.330211    0.000000    0.000000   -0.453708
    6.800000    3.350786    2.884037    3.729503    0.000000    0.000000   -0.419557
    6.900000    3.638872    2.813467    3.575483    0.000000    0.000000   -0.263395
    7.000000    3.785794    2.589724    3.747995    0.000000    0.000000   -0.209398
    7.100000    3.653321    2.504666    3.335287    0.000000    0.000000   -0.228257
    7.200000    3.774046    2.443943    3.169275    0.000000    0.000000   -0.275210
    7.300000    3.523472    2.401915    2.868009    0.000000    0.000000   -0.260409
    7.400000    3.192771    2.450616    2.771009    0.000000    0.000000   -0.168561
    7.500000    3.302289    2.146582    2.406968    0.000000    0.000000   -0.206680
    7.600000    3.120037    2.121819    2.445086    0.000000    0.000000   -0.161100
    7.700000    2.859334    2.045717    2.186105    0.000000    0.000000   -0.042299
    7.800000    2.870087    2.032878    2.265366    0.000000    0.000000    0.124492
    7.900000    2.813943    1.969297    2.121105    0.000000    0.000000   -0.031288
    8.000000    2.714627    1.833880    2.013500    0.000000    0.000000   -0.061414
    8.100000    2.425640    1.782217    1.888816    0.000000    0.000000   -0.074649
    8.200000    2.334645    1.719845    1.654469    0.000000    0.000000    0.027904
    8.300000    2.210865    1.640395    1.577570    0.000000    0.000000    0.057132
    8.400000    2.061643    1.497205    1.476727    0.000000    0.000000   -0.004574
    8.500000    1.943894    1.478716    1.443217    0.000000    0.000000    0.078514
    8.600000    1.850857    1.440258    1.422023    0.000000    0.000000    0.081462
    8.700000    1.667774    1.372984    1.374311    0.000000    0.000000    0.093532
    8.800000    1.586434    1.261875    1.364431    0.000000    0.000000    0.136894
    8.900000    1.491345    1.242899    1.365889    0.000000    0.000000    0.103495
    9.000000    1.451297    1.195185    1.325386    0.000000    0.000000    0.093006
    9.100000    1.395991    1.134583    1.263821    0.000000    0.000000    0.107813
    9.200000    1.403385    1.136827    1.164968    0.000000    0.000000    0.072678
    9.300000    1.419111    1.069537    1.148382    0.000000    0.000000    0.097580
    9.400000    1.342480    1.038945    1.071255    0.000000    0.000000    0.083195
    9.500000    1.280141    1.056406    1.018199    0.000000    0.000000    0.074299
    9.600000    1.228744    0.998737    0.944106    0.000000    0.000000    0.064755
    9.700000    1.221512    0.948481    0.939826    0.000000    0.000000    0.057747
    9.800000    1.147801    0.891261    0.881944    0.000000    0.000000    0.029811
    9.900000    1.134226    0.872079    0.879900    0.000000    0.000000    0.051940
   10.000000    1.078976    0.829887    0.869581    0.000000    0.000000    0.058042
   10.100000    1.075899    0.795839    0.844284    0.000000    0.000000    0.062266
   10.200000    0.992310    0.763863    0.810310    0.000000    0.000000    0.062435
   10.300000    0.921365    0.748297    0.809562    0.000000    0.000000    0.082494
   10.400000    0.909230    0.741994    0.763551    0.000000    0.000000    0.064987
   10.500000    0.868733    0.779552    0.781054    0.000000    0.000000    0.042090
   10.600000    0.826405    0.751325    0.708751    0.000000    0.000000    0.035827
   10.700000    0.849145    0.789365    0.733965    0.000000    0.000000    0.032914
   10.800000    0.914905    0.842369    0.837059    0.000000    0.000000   -0.016967
   10.900000    1.073187    1.021671    1.078484    0.000000    0.000000   -0.104954
   11.000000    1.177850    1.198248    1.113210    0.000000    0.000000   -0.078350
   11.500000    1.135435    1.235259    1.087280    0.000000    0.000000    0.061171
   12.000000    1.123049    1.844096    1.202309    0.000000    0.000000    0.143333
   12.500000    1.177286    1.761608    1.417956    0.000000    0.000000    0.059589
   13.000000    1.041797    1.733478    1.090300    0.000000    0.000000    0.100344
   13.500000    1.154673    1.271436    1.190828    0.000000    0.000000    0.128615
   14.000000    0.952438    0.929189    1.001318    0.000000    0.000000    0.071718
   14.500000    0.998755    1.156390    0.983873    0.000000    0.000000    0.008954
   15.000000    1.117534    1.003369    1.042152    0.000000    0.000000   -0.047908
   15.500000    1.195791    1.071381    1.290318    0.000000    0.000000   -0.058303
   16.000000    1.179779    0.842335    0.971914    0.000000    0.000000   -0.115699
   16.500000    1.116368    0.760130    1.109609    0.000000    0.000000   -0.123283
   17.000000    1.013922    0.632358    0.965045    0.000000    0.000000    0.018752
   17.500000    0.699297    0.498653    0.651096    0.000000    0.000000    0.017606
   18.000000    0.524342    0.409167    0.471440    0.000000    0.000000    0.038137
   18.500000    0.384541    0.315824    0.378689    0.000000    0.000000    0.005615
   19.000000    0.353976    0.322128    0.356515    0.000000    0.000000    0.028147
   19.500000    0.313241    0.347414    0.301056    0.000000    0.000000    0.032712
   20.000000    0.253376    0.273956    0.237670    0.000000    0.000000    0.013380
   20.500000    0.220635    0.253691    0.226480    0.000000    0.000000   -0.006557
   21.000000    0.195609    0.251260    0.205116    0.000000    0.000000    0.001799
```

Every transition under 30 eV was moved up by the 0.278 eV that brings the gap to HSE06's, with its dipole kept, and ε₁ was found again. That takes the mean static permittivity from 8.99 to 8.46, with principal values from 7.70 to 9.03.

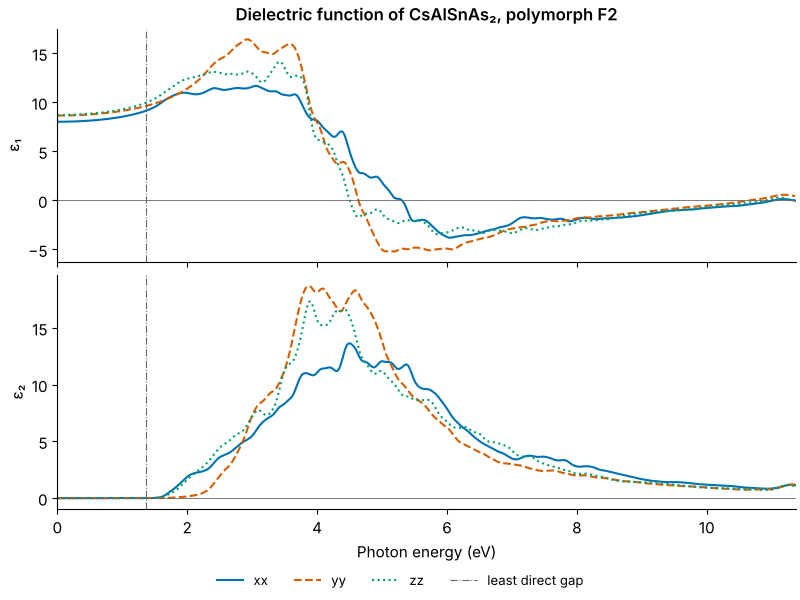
Ordering F2-1 (P21/m). The real (top) and imaginary (bottom) diagonal parts of the dielectric tensor from independent transitions in r²SCAN+rVV10, moved up by 0.28 eV to HSE06's gap, smoothed by 0.05 eV.

The table gives the tensor that results, in the axes above, each value as a mean over 0.02 eV. The complex index is n + ik = √ε, the absorption coefficient is α = 4πk/λ, and the reflectance face on is |(√ε − 1)/(√ε + 1)|². In the table n, k and α are those of the mean of the tensor's diagonal, and R is the mean over its three principal polarisations.

| Energy (eV) | ε₁ xx | ε₁ yy | ε₁ zz | ε₁ xz | ε₂ xx | ε₂ yy | ε₂ zz | ε₂ xz | n | k | α (1/µm) | R (%) |
| --- | --- | --- | --- | --- | --- | --- | --- | --- | --- | --- | --- | --- |
| 0.0 | 8.02 | 8.65 | 8.71 | 0.57 | 0.00 | 0.00 | 0.00 | 0.00 | 2.909 | 0.000 | 0.00 | 23.8 |
| 0.4 | 8.09 | 8.73 | 8.79 | 0.59 | 0.00 | 0.00 | 0.00 | 0.00 | 2.922 | 0.000 | 0.00 | 24.0 |
| 0.5 | 8.14 | 8.77 | 8.84 | 0.60 | 0.00 | 0.00 | 0.00 | 0.00 | 2.930 | 0.000 | 0.00 | 24.1 |
| 0.6 | 8.19 | 8.82 | 8.90 | 0.61 | 0.00 | 0.00 | 0.00 | 0.00 | 2.939 | 0.000 | 0.00 | 24.2 |
| 0.7 | 8.26 | 8.88 | 8.98 | 0.63 | 0.00 | 0.00 | 0.00 | 0.00 | 2.950 | 0.000 | 0.00 | 24.3 |
| 0.8 | 8.33 | 8.95 | 9.07 | 0.65 | 0.00 | 0.00 | 0.00 | 0.00 | 2.964 | 0.000 | 0.00 | 24.5 |
| 0.9 | 8.43 | 9.04 | 9.17 | 0.68 | 0.00 | 0.00 | 0.00 | 0.00 | 2.979 | 0.000 | 0.00 | 24.7 |
| 1.0 | 8.53 | 9.13 | 9.29 | 0.71 | 0.00 | 0.00 | 0.00 | 0.00 | 2.998 | 0.000 | 0.00 | 24.9 |
| 1.1 | 8.66 | 9.24 | 9.44 | 0.75 | 0.00 | 0.00 | 0.00 | 0.00 | 3.019 | 0.000 | 0.00 | 25.2 |
| 1.2 | 8.81 | 9.37 | 9.61 | 0.80 | 0.00 | 0.00 | 0.00 | 0.00 | 3.044 | 0.000 | 0.00 | 25.5 |
| 1.3 | 9.00 | 9.52 | 9.81 | 0.87 | 0.00 | 0.00 | 0.00 | 0.00 | 3.073 | 0.000 | 0.00 | 25.8 |
| 1.4 | 9.22 | 9.69 | 10.05 | 0.95 | 0.00 | 0.00 | 0.00 | 0.00 | 3.107 | 0.000 | 0.00 | 26.3 |
| 1.5 | 9.53 | 9.88 | 10.38 | 1.09 | 0.00 | 0.00 | 0.00 | 0.00 | 3.151 | 0.000 | 0.01 | 26.8 |
| 1.6 | 9.93 | 10.10 | 10.76 | 1.27 | 0.06 | 0.00 | 0.06 | 0.05 | 3.204 | 0.006 | 0.10 | 27.4 |
| 1.7 | 10.45 | 10.36 | 11.25 | 1.51 | 0.43 | 0.02 | 0.30 | 0.30 | 3.269 | 0.038 | 0.66 | 28.1 |
| 1.8 | 10.73 | 10.66 | 11.69 | 1.62 | 0.83 | 0.04 | 0.56 | 0.55 | 3.322 | 0.072 | 1.31 | 28.8 |
| 1.9 | 10.98 | 11.00 | 12.16 | 1.69 | 1.35 | 0.09 | 1.05 | 0.95 | 3.376 | 0.123 | 2.37 | 29.4 |
| 2.0 | 10.99 | 11.39 | 12.43 | 1.50 | 1.90 | 0.14 | 1.63 | 1.35 | 3.411 | 0.180 | 3.64 | 30.0 |
| 2.1 | 10.79 | 11.86 | 12.53 | 1.16 | 2.22 | 0.23 | 2.13 | 1.56 | 3.431 | 0.223 | 4.74 | 30.4 |
| 2.2 | 10.86 | 12.42 | 12.72 | 0.94 | 2.30 | 0.36 | 2.58 | 1.60 | 3.473 | 0.251 | 5.60 | 30.9 |
| 2.3 | 11.14 | 13.17 | 12.99 | 0.86 | 2.45 | 0.61 | 3.06 | 1.58 | 3.538 | 0.288 | 6.72 | 31.7 |
| 2.4 | 11.55 | 13.99 | 13.23 | 0.82 | 2.97 | 1.16 | 3.75 | 1.79 | 3.613 | 0.364 | 8.85 | 32.6 |
| 2.5 | 11.37 | 14.45 | 13.16 | 0.51 | 3.63 | 1.90 | 4.35 | 1.97 | 3.633 | 0.453 | 11.48 | 33.1 |
| 2.6 | 11.24 | 14.68 | 12.76 | 0.21 | 3.83 | 2.59 | 4.84 | 1.91 | 3.628 | 0.517 | 13.63 | 33.2 |
| 2.7 | 11.43 | 15.42 | 12.95 | 0.06 | 4.19 | 3.19 | 5.36 | 2.04 | 3.688 | 0.576 | 15.76 | 34.0 |
| 2.8 | 11.52 | 15.98 | 12.79 | -0.32 | 4.64 | 4.32 | 5.65 | 1.86 | 3.723 | 0.654 | 18.56 | 34.6 |
| 2.9 | 11.39 | 16.46 | 13.19 | -0.09 | 4.94 | 5.32 | 5.76 | 1.72 | 3.766 | 0.709 | 20.83 | 35.1 |
| 3.0 | 11.47 | 15.94 | 12.64 | -0.44 | 5.35 | 7.31 | 7.02 | 2.20 | 3.757 | 0.873 | 26.55 | 35.8 |
| 3.1 | 11.59 | 15.30 | 12.02 | -1.24 | 6.43 | 8.44 | 8.06 | 2.52 | 3.743 | 1.021 | 32.08 | 36.7 |
| 3.2 | 11.29 | 15.14 | 11.91 | -1.74 | 6.93 | 8.54 | 7.07 | 1.72 | 3.715 | 1.011 | 32.79 | 36.3 |
| 3.3 | 11.00 | 14.62 | 13.10 | -1.78 | 7.18 | 9.50 | 7.56 | 1.32 | 3.751 | 1.077 | 36.01 | 36.9 |
| 3.4 | 11.36 | 15.55 | 14.47 | -1.52 | 8.04 | 9.89 | 8.65 | 1.04 | 3.885 | 1.140 | 39.30 | 38.3 |
| 3.5 | 10.99 | 15.77 | 13.60 | -1.20 | 8.01 | 11.13 | 11.15 | 0.75 | 3.890 | 1.297 | 46.03 | 39.1 |
| 3.6 | 10.51 | 16.12 | 12.24 | -1.55 | 8.66 | 13.17 | 11.53 | 0.75 | 3.875 | 1.435 | 52.35 | 39.8 |
| 3.7 | 10.63 | 14.75 | 12.44 | -1.96 | 10.81 | 16.29 | 13.15 | 0.98 | 3.938 | 1.704 | 63.88 | 42.2 |
| 3.8 | 9.01 | 12.17 | 12.05 | -2.68 | 10.94 | 18.49 | 15.37 | -0.90 | 3.852 | 1.939 | 74.66 | 43.2 |
| 3.9 | 8.26 | 9.11 | 8.18 | -0.53 | 10.84 | 18.86 | 17.82 | -0.77 | 3.640 | 2.176 | 86.01 | 44.1 |
| 4.0 | 8.57 | 8.10 | 5.93 | -0.98 | 10.96 | 17.83 | 15.03 | -0.60 | 3.462 | 2.110 | 85.53 | 43.0 |
| 4.1 | 7.18 | 6.11 | 5.81 | -0.24 | 11.33 | 19.19 | 15.23 | -0.87 | 3.383 | 2.254 | 93.65 | 43.9 |
| 4.2 | 6.67 | 4.75 | 5.54 | 0.05 | 11.90 | 17.31 | 15.23 | -0.32 | 3.279 | 2.258 | 96.14 | 43.8 |
| 4.3 | 6.33 | 3.47 | 3.64 | 0.49 | 10.71 | 16.64 | 17.04 | 0.18 | 3.158 | 2.343 | 102.11 | 44.3 |
| 4.4 | 7.60 | 4.26 | 2.97 | 0.29 | 12.41 | 16.18 | 16.38 | 1.30 | 3.219 | 2.328 | 103.81 | 44.6 |
| 4.5 | 4.74 | 2.95 | -0.22 | -1.08 | 13.66 | 17.74 | 15.55 | 1.11 | 3.028 | 2.584 | 117.86 | 47.2 |
| 4.6 | 3.31 | 1.10 | -1.99 | -1.13 | 13.25 | 18.76 | 14.12 | 0.82 | 2.846 | 2.701 | 125.92 | 48.6 |
| 4.7 | 3.22 | -0.81 | -0.92 | -1.63 | 11.79 | 16.92 | 11.95 | 0.48 | 2.652 | 2.556 | 121.75 | 46.6 |
| 4.8 | 2.10 | -2.64 | -1.52 | -1.06 | 11.85 | 16.50 | 11.18 | 0.10 | 2.501 | 2.634 | 128.16 | 47.8 |
| 4.9 | 2.38 | -4.03 | -1.00 | -1.69 | 11.16 | 15.59 | 10.55 | 0.12 | 2.407 | 2.583 | 128.28 | 47.3 |
| 5.0 | 1.73 | -5.32 | -1.41 | -1.09 | 12.26 | 14.09 | 11.72 | -0.43 | 2.359 | 2.689 | 136.28 | 49.3 |
| 5.1 | 1.24 | -5.07 | -1.98 | -1.11 | 12.35 | 12.21 | 10.63 | 0.13 | 2.231 | 2.629 | 135.90 | 49.1 |
| 5.2 | -0.47 | -5.56 | -2.58 | -1.44 | 11.24 | 10.87 | 9.84 | -0.25 | 2.020 | 2.636 | 138.93 | 50.2 |
| 5.3 | -0.09 | -4.93 | -2.39 | -1.52 | 11.49 | 10.20 | 9.11 | -0.50 | 2.011 | 2.553 | 137.12 | 49.2 |
| 5.4 | -1.45 | -5.19 | -1.90 | -1.58 | 12.16 | 9.51 | 9.14 | -0.83 | 1.976 | 2.599 | 142.24 | 50.2 |
| 5.5 | -2.23 | -4.73 | -2.06 | -1.28 | 10.05 | 8.87 | 8.46 | -1.25 | 1.817 | 2.512 | 140.01 | 49.6 |
| 5.6 | -2.07 | -4.94 | -2.24 | -0.99 | 9.61 | 8.36 | 8.65 | -1.36 | 1.776 | 2.497 | 141.74 | 49.8 |
| 5.7 | -2.03 | -5.21 | -2.37 | -0.71 | 9.75 | 7.92 | 8.81 | -1.51 | 1.759 | 2.510 | 144.99 | 50.3 |
| 5.8 | -2.79 | -5.06 | -3.49 | -0.54 | 9.26 | 7.14 | 8.38 | -1.35 | 1.629 | 2.536 | 149.09 | 52.0 |
| 5.9 | -3.53 | -5.00 | -3.40 | -0.07 | 8.64 | 6.76 | 7.17 | -1.72 | 1.506 | 2.499 | 149.42 | 52.5 |
| 6.0 | -3.73 | -4.76 | -3.30 | 0.51 | 8.00 | 6.27 | 6.91 | -1.39 | 1.440 | 2.451 | 149.05 | 52.0 |
| 6.1 | -3.68 | -5.04 | -2.96 | 0.36 | 6.95 | 5.55 | 6.24 | -0.90 | 1.317 | 2.372 | 146.65 | 52.3 |
| 6.2 | -3.80 | -4.60 | -2.84 | 0.49 | 6.34 | 4.80 | 6.11 | -1.01 | 1.249 | 2.304 | 144.78 | 52.1 |
| 6.3 | -3.51 | -4.26 | -2.86 | 0.41 | 6.10 | 4.64 | 6.38 | -0.55 | 1.260 | 2.265 | 144.64 | 51.3 |
| 6.4 | -3.45 | -4.10 | -3.00 | 0.30 | 5.41 | 4.31 | 5.63 | -0.35 | 1.160 | 2.205 | 143.02 | 51.6 |
| 6.5 | -3.35 | -3.93 | -3.25 | 0.24 | 4.93 | 4.00 | 5.81 | -0.51 | 1.124 | 2.185 | 143.94 | 52.1 |
| 6.6 | -3.12 | -3.97 | -3.27 | 0.33 | 4.70 | 3.69 | 4.98 | -0.43 | 1.045 | 2.132 | 142.64 | 52.5 |
| 6.7 | -2.98 | -3.60 | -2.93 | 0.18 | 4.41 | 3.54 | 4.92 | -0.30 | 1.040 | 2.062 | 140.06 | 51.0 |
| 6.8 | -2.70 | -3.26 | -3.08 | -0.04 | 3.97 | 3.13 | 4.80 | -0.58 | 0.992 | 1.999 | 137.79 | 50.9 |
| 6.9 | -2.70 | -3.00 | -3.14 | 0.29 | 3.81 | 3.06 | 4.72 | -0.69 | 0.978 | 1.975 | 138.14 | 50.4 |
| 7.0 | -2.38 | -2.91 | -3.39 | 0.43 | 3.40 | 3.01 | 4.14 | -0.41 | 0.911 | 1.930 | 136.91 | 50.5 |
| 7.1 | -1.85 | -2.71 | -3.12 | 0.45 | 3.37 | 2.90 | 3.60 | -0.40 | 0.897 | 1.834 | 131.98 | 48.3 |
| 7.2 | -1.69 | -2.74 | -2.78 | 0.41 | 3.69 | 2.74 | 3.68 | -0.25 | 0.931 | 1.809 | 132.03 | 47.1 |
| 7.3 | -1.84 | -2.49 | -2.96 | 0.36 | 3.71 | 2.61 | 3.70 | -0.16 | 0.922 | 1.811 | 134.00 | 47.5 |
| 7.4 | -1.83 | -2.45 | -3.05 | 0.28 | 3.51 | 2.36 | 3.17 | -0.21 | 0.847 | 1.778 | 133.35 | 48.8 |
| 7.5 | -1.93 | -2.21 | -2.88 | 0.25 | 3.72 | 2.42 | 3.03 | -0.28 | 0.869 | 1.759 | 133.70 | 47.7 |
| 7.6 | -1.98 | -2.07 | -2.72 | 0.35 | 3.60 | 2.46 | 2.79 | -0.28 | 0.853 | 1.728 | 133.08 | 47.1 |
| 7.7 | -1.79 | -2.14 | -2.61 | 0.30 | 3.28 | 2.45 | 2.80 | -0.20 | 0.838 | 1.698 | 132.49 | 46.6 |
| 7.8 | -1.79 | -1.99 | -2.43 | 0.35 | 3.44 | 2.19 | 2.43 | -0.22 | 0.812 | 1.653 | 130.65 | 46.6 |
| 7.9 | -2.22 | -2.02 | -2.51 | 0.48 | 2.97 | 2.02 | 2.37 | -0.12 | 0.735 | 1.670 | 133.70 | 49.3 |
| 8.0 | -1.97 | -1.84 | -2.25 | 0.42 | 2.78 | 2.00 | 2.12 | 0.03 | 0.721 | 1.594 | 129.28 | 47.7 |
| 8.1 | -1.75 | -1.70 | -2.06 | 0.19 | 2.82 | 2.05 | 2.19 | 0.07 | 0.758 | 1.553 | 127.47 | 45.2 |
| 8.2 | -1.83 | -1.78 | -2.10 | 0.20 | 2.74 | 1.91 | 2.05 | -0.05 | 0.718 | 1.555 | 129.22 | 46.8 |
| 8.3 | -2.01 | -1.65 | -2.04 | 0.26 | 2.62 | 1.82 | 1.97 | -0.06 | 0.693 | 1.543 | 129.77 | 47.3 |
| 8.4 | -1.75 | -1.57 | -1.91 | 0.28 | 2.48 | 1.78 | 1.90 | -0.07 | 0.689 | 1.489 | 126.74 | 45.7 |
| 8.5 | -1.83 | -1.55 | -1.89 | 0.30 | 2.30 | 1.70 | 1.63 | 0.04 | 0.638 | 1.471 | 126.71 | 47.5 |
| 8.6 | -1.76 | -1.50 | -1.75 | 0.20 | 2.24 | 1.63 | 1.56 | 0.04 | 0.630 | 1.438 | 125.31 | 46.9 |
| 8.7 | -1.72 | -1.37 | -1.58 | 0.24 | 2.03 | 1.50 | 1.48 | 0.00 | 0.602 | 1.385 | 122.15 | 46.3 |
| 8.8 | -1.66 | -1.29 | -1.47 | 0.25 | 1.93 | 1.49 | 1.44 | 0.08 | 0.598 | 1.353 | 120.68 | 45.4 |
| 8.9 | -1.63 | -1.27 | -1.36 | 0.21 | 1.80 | 1.42 | 1.43 | 0.08 | 0.584 | 1.326 | 119.65 | 45.2 |
| 9.0 | -1.50 | -1.20 | -1.26 | 0.19 | 1.67 | 1.39 | 1.39 | 0.10 | 0.576 | 1.285 | 117.26 | 44.3 |
| 9.1 | -1.40 | -1.09 | -1.20 | 0.15 | 1.59 | 1.28 | 1.39 | 0.13 | 0.570 | 1.246 | 114.95 | 43.3 |
| 9.2 | -1.26 | -1.05 | -1.17 | 0.13 | 1.50 | 1.24 | 1.38 | 0.10 | 0.565 | 1.216 | 113.39 | 42.6 |
| 9.3 | -1.19 | -0.98 | -1.15 | 0.12 | 1.44 | 1.19 | 1.33 | 0.10 | 0.555 | 1.190 | 112.15 | 42.2 |
| 9.4 | -1.07 | -0.88 | -1.11 | 0.08 | 1.40 | 1.14 | 1.27 | 0.10 | 0.552 | 1.152 | 109.73 | 41.0 |
| 9.5 | -0.98 | -0.85 | -1.04 | 0.10 | 1.42 | 1.14 | 1.18 | 0.08 | 0.553 | 1.125 | 108.28 | 40.0 |
| 9.6 | -1.00 | -0.77 | -1.00 | 0.07 | 1.39 | 1.06 | 1.12 | 0.10 | 0.541 | 1.103 | 107.32 | 40.0 |
| 9.7 | -0.93 | -0.68 | -0.93 | 0.06 | 1.36 | 1.04 | 1.07 | 0.07 | 0.542 | 1.068 | 104.98 | 38.5 |
| 9.8 | -0.92 | -0.65 | -0.88 | 0.06 | 1.27 | 1.03 | 1.00 | 0.09 | 0.526 | 1.046 | 103.87 | 38.7 |
| 9.9 | -0.83 | -0.60 | -0.75 | 0.05 | 1.22 | 0.97 | 0.95 | 0.06 | 0.524 | 1.000 | 100.32 | 37.0 |
| 10.0 | -0.78 | -0.54 | -0.69 | 0.03 | 1.20 | 0.95 | 0.95 | 0.05 | 0.530 | 0.975 | 98.79 | 35.6 |
| 10.1 | -0.72 | -0.47 | -0.60 | 0.06 | 1.14 | 0.88 | 0.89 | 0.04 | 0.519 | 0.932 | 95.38 | 34.6 |
| 10.2 | -0.67 | -0.38 | -0.53 | 0.06 | 1.10 | 0.86 | 0.88 | 0.05 | 0.528 | 0.898 | 92.83 | 32.7 |
| 10.3 | -0.59 | -0.33 | -0.47 | 0.05 | 1.08 | 0.82 | 0.88 | 0.06 | 0.535 | 0.867 | 90.55 | 31.1 |
| 10.4 | -0.59 | -0.24 | -0.43 | 0.05 | 1.06 | 0.80 | 0.84 | 0.07 | 0.535 | 0.841 | 88.61 | 30.0 |
| 10.5 | -0.54 | -0.15 | -0.35 | 0.04 | 0.98 | 0.76 | 0.80 | 0.06 | 0.532 | 0.793 | 84.35 | 28.3 |
| 10.6 | -0.44 | -0.05 | -0.28 | 0.02 | 0.92 | 0.75 | 0.80 | 0.08 | 0.551 | 0.748 | 80.38 | 25.6 |
| 10.7 | -0.37 | 0.06 | -0.20 | -0.01 | 0.90 | 0.75 | 0.76 | 0.06 | 0.571 | 0.702 | 76.17 | 22.9 |
| 10.8 | -0.28 | 0.13 | -0.15 | -0.01 | 0.86 | 0.77 | 0.76 | 0.04 | 0.593 | 0.672 | 73.51 | 20.8 |
| 10.9 | -0.17 | 0.23 | -0.01 | -0.01 | 0.82 | 0.75 | 0.71 | 0.04 | 0.623 | 0.611 | 67.55 | 17.5 |
| 11.0 | -0.04 | 0.36 | 0.14 | -0.04 | 0.83 | 0.79 | 0.73 | 0.04 | 0.690 | 0.568 | 63.33 | 13.6 |
| 11.1 | 0.11 | 0.55 | 0.32 | -0.07 | 0.93 | 0.91 | 0.90 | -0.04 | 0.806 | 0.568 | 63.95 | 10.6 |
| 11.2 | 0.15 | 0.60 | 0.27 | -0.01 | 1.12 | 1.06 | 1.14 | -0.14 | 0.866 | 0.641 | 72.75 | 11.4 |
| 11.3 | 0.03 | 0.47 | 0.05 | 0.10 | 1.21 | 1.22 | 1.12 | -0.07 | 0.831 | 0.712 | 81.53 | 14.3 |
| 11.5 | 0.06 | 0.46 | 0.15 | 0.12 | 1.07 | 1.24 | 0.96 | -0.04 | 0.818 | 0.668 | 77.90 | 13.3 |
| 12.0 | 0.07 | 0.70 | 0.20 | 0.12 | 1.08 | 1.34 | 1.07 | 0.07 | 0.875 | 0.664 | 80.74 | 12.7 |
| 12.5 | 0.20 | 0.23 | 0.43 | 0.09 | 1.15 | 1.83 | 1.25 | 0.18 | 0.928 | 0.759 | 96.18 | 13.7 |
| 13.0 | 0.08 | -0.02 | 0.08 | -0.02 | 1.06 | 1.40 | 1.15 | 0.06 | 0.791 | 0.759 | 99.98 | 16.3 |
| 13.5 | 0.19 | -0.35 | 0.03 | -0.07 | 1.21 | 1.49 | 1.51 | 0.12 | 0.824 | 0.851 | 116.49 | 18.7 |
| 14.0 | 0.08 | -0.31 | 0.04 | -0.08 | 1.01 | 1.06 | 1.09 | 0.07 | 0.705 | 0.747 | 106.07 | 18.9 |
| 14.5 | 0.22 | 0.09 | 0.16 | -0.12 | 0.92 | 0.91 | 1.12 | 0.08 | 0.760 | 0.648 | 95.27 | 13.7 |
| 15.0 | 0.26 | -0.10 | 0.23 | -0.15 | 0.96 | 1.03 | 0.89 | -0.05 | 0.740 | 0.646 | 98.15 | 14.5 |
| 15.5 | 0.26 | -0.01 | 0.16 | -0.05 | 1.03 | 1.03 | 1.15 | -0.10 | 0.781 | 0.686 | 107.78 | 14.4 |
| 16.0 | 0.22 | -0.11 | 0.01 | -0.04 | 1.21 | 1.04 | 1.03 | -0.12 | 0.753 | 0.725 | 117.64 | 16.8 |
| 16.5 | 0.01 | -0.13 | 0.11 | 0.07 | 1.17 | 0.81 | 0.96 | -0.09 | 0.701 | 0.701 | 117.19 | 17.6 |
| 17.0 | -0.19 | -0.13 | -0.10 | 0.07 | 0.96 | 0.78 | 1.04 | -0.05 | 0.631 | 0.733 | 126.30 | 21.2 |
| 17.5 | -0.30 | -0.20 | -0.34 | 0.04 | 0.76 | 0.63 | 0.74 | 0.04 | 0.493 | 0.722 | 128.11 | 28.4 |
| 18.0 | -0.21 | -0.13 | -0.20 | 0.05 | 0.65 | 0.45 | 0.60 | 0.03 | 0.454 | 0.624 | 113.77 | 27.7 |
| 18.5 | -0.16 | -0.03 | -0.09 | 0.01 | 0.48 | 0.37 | 0.45 | 0.03 | 0.419 | 0.517 | 97.00 | 26.4 |
| 19.0 | -0.03 | 0.10 | 0.01 | 0.02 | 0.36 | 0.33 | 0.38 | 0.00 | 0.438 | 0.404 | 77.86 | 21.5 |
| 19.5 | 0.05 | 0.15 | 0.06 | 0.00 | 0.32 | 0.31 | 0.31 | 0.04 | 0.455 | 0.345 | 68.27 | 18.8 |
| 20.0 | 0.09 | 0.17 | 0.11 | -0.02 | 0.30 | 0.29 | 0.28 | 0.02 | 0.469 | 0.311 | 63.06 | 16.9 |
| 20.5 | 0.15 | 0.22 | 0.17 | -0.01 | 0.23 | 0.25 | 0.25 | 0.00 | 0.492 | 0.249 | 51.73 | 14.1 |
| 21.0 | 0.21 | 0.26 | 0.20 | 0.00 | 0.20 | 0.32 | 0.21 | 0.00 | 0.524 | 0.231 | 49.27 | 12.0 |

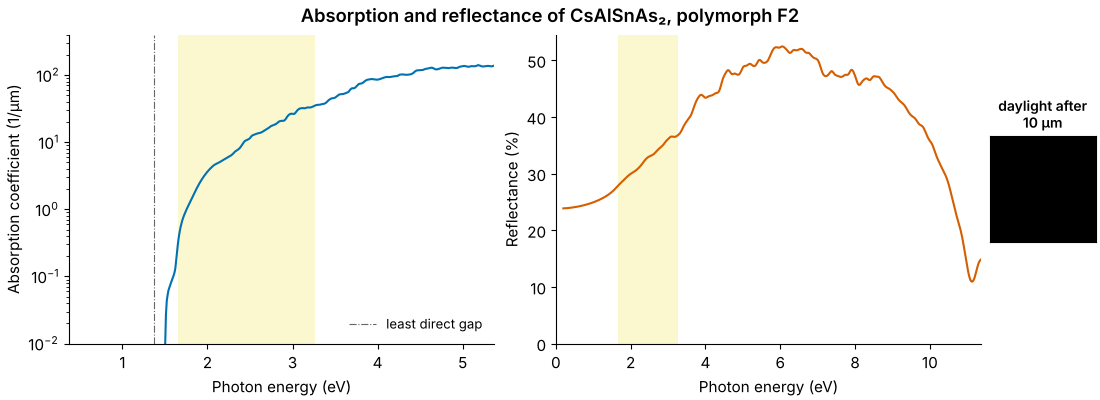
Ordering F2-1 (P21/m). The absorption coefficient of the mean permittivity (left), and the reflectance face on as a mean over polarisations, smoothed by 0.05 eV (middle), moved up by 0.28 eV to HSE06's gap. Yellow marks the visible range. The square is the colour of daylight after 10 µm of the crystal, with no loss to reflection.

Daylight that has passed 10 µm of the crystal has the CIELAB coordinates L* 0, a* 0, b* 0, which is black. With no shift it has L* 0, a* 0, b* 0, which is black. Daylight and the eye are the CIE's standards, D65 and the observer of 1931.

These are the most prominent peaks of the mean ε₂ between bands below 11 eV, after smoothing by 0.1 eV. The shares are those of the transitions within 0.25 eV of each, by the shells on which they start and end.

| Energy (eV) | ε₂ | Largest shares |
| --- | --- | --- |
| 4.48 | 15.44 | As p → As p 18%, As p → Sn p 12% and As p → Cs d 10% |

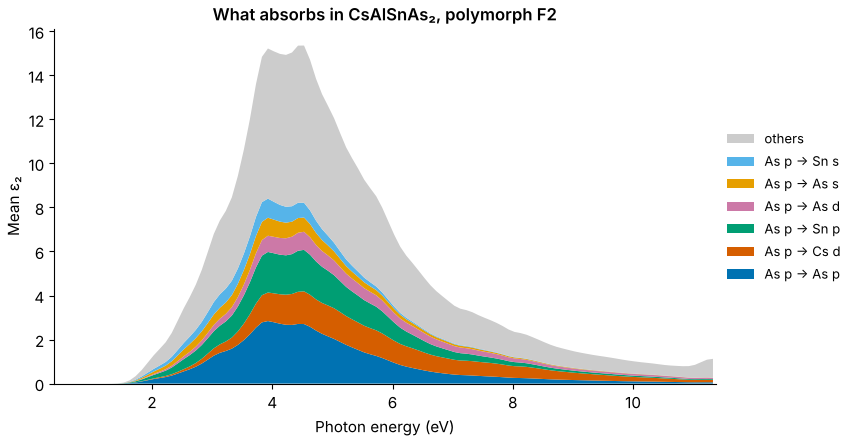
Ordering F2-1 (P21/m). The mean ε₂, moved up by 0.28 eV to HSE06's gap, smoothed by 0.1 eV and split by the shells on which its transitions start and end. The shares are those at the coarser mesh's points, by the states' weights in the atoms' spheres.

#### Energy loss and films

A fast electron loses energy in proportion to −Im(1/ε), which peaks at a plasmon, where ε₁ passes through zero. A peak at which ε₁ stays far from zero comes from transitions between bands, and the main plasmon can lie above the range shown. Local fields, which are left out, move such peaks, and transitions above 30 eV count here only by their static part. The curve is highest near the end of its range, and isn't reliable there, since local fields can damp such a rise strongly and the calculated bands are running out.

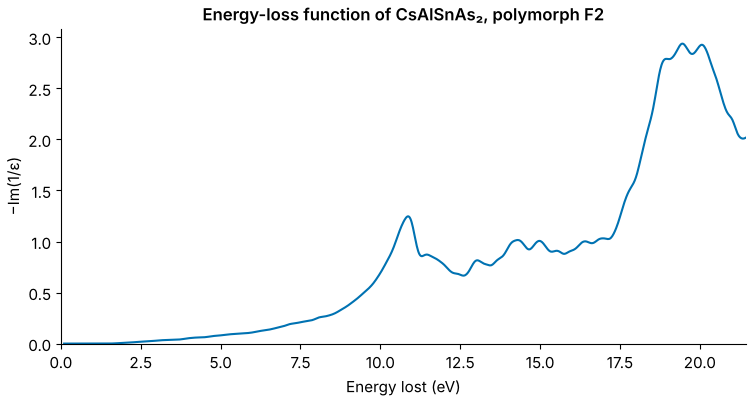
Ordering F2-1 (P21/m). The loss function of the mean permittivity, as fast electrons would see it at small angles, moved up by 0.28 eV to HSE06's gap, smoothed by 0.1 eV.

| Peak (eV) | −Im(1/ε) | ε₁ there | ε₂ there |
| --- | --- | --- | --- |
| 10.86 | 1.25 | -0.05 | 0.78 |
| 19.46 | 2.94 | 0.08 | 0.32 |

A free-standing film of thickness d passes the share |(1 − r²) e^(iδ) / (1 − r² e^(2iδ))|² of the light, with r = (√ε − 1)/(√ε + 1) and δ = 2π √ε d/λ. The table gives it in %, for the mean permittivity.

| Wavelength (nm) | 50 nm | 200 nm | 1000 nm |
| --- | --- | --- | --- |
| 193 | 0.1 | 0.0 | 0.0 |
| 248 | 0.1 | 0.0 | 0.0 |
| 355 | 4.4 | 0.0 | 0.0 |
| 405 | 11.1 | 0.1 | 0.0 |
| 486 | 24.3 | 3.6 | 0.0 |
| 589 | 26.5 | 16.4 | 0.4 |
| 656 | 28.0 | 46.2 | 5.2 |
| 1064 | 47.3 | 74.9 | 46.0 |
| 1550 | 64.5 | 56.1 | 67.8 |
| 2500 | 82.2 | 37.6 | 43.5 |

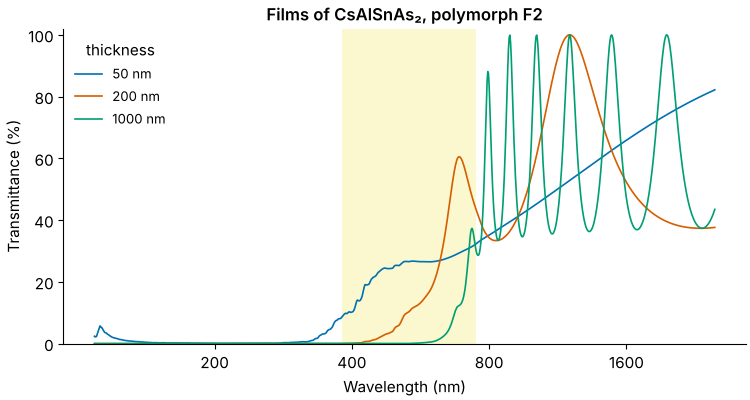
Ordering F2-1 (P21/m). The transmittance of free-standing films of fine grains, with their interference fringes, moved up by 0.28 eV to HSE06's gap. Yellow marks the visible range.

#### Refractive index

Under the gap the principal indices are the roots of the tensor's eigenvalues, and the birefringence is the greatest less the least. The lattice's part, which lowers the index in the infrared, is left out.

| Wavelength (nm) | Least | Middle | Greatest | Mean | Birefringence |
| --- | --- | --- | --- | --- | --- |
| 1064 | 2.877 | 3.054 | 3.166 | 3.032 | 0.290 |
| 1550 | 2.820 | 2.992 | 3.074 | 2.962 | 0.254 |
| 2500 | 2.792 | 2.961 | 3.030 | 2.927 | 0.238 |
| 5000 | 2.779 | 2.946 | 3.011 | 2.912 | 0.232 |

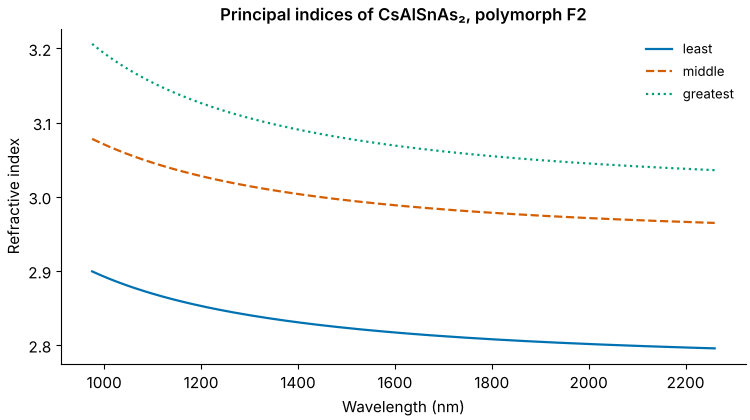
Ordering F2-1 (P21/m). The three principal refractive indices where the crystal doesn't absorb by direct transitions, moved up by 0.28 eV to HSE06's gap. The lattice's part is left out.

Up to 1.03 eV the mean permittivity fits Sellmeier's form n² = 4.1660 + 4.2959 λ²/(λ² − 0.16728), with λ in µm, and misses by 9.4e-05 as a root mean square. From it come the group index, n − λ dn/dλ, and the dispersion of the group velocity, λ³/(2πc²) d²n/dλ². The lattice's part, which turns the dispersion negative in the infrared, is left out.

| Wavelength (nm) | Index | Group index | Dispersion (fs²/mm) |
| --- | --- | --- | --- |
| 1550 | 2.964 | 3.080 | 1043 |
| 2500 | 2.929 | 2.971 | 568 |

#### Excitons

The gap is indirect, so this is the exciton between the two band edges, and not the one that light makes directly. The band structure's run gave the edges' curvatures along x, y and z, as inverse masses in units of the free electron's: 2.488, 0.871, 3.402 for holes and 2.289, 5.879, 2.940 for electrons. Their means are 2.254 and 3.703, so the reduced mass is μ = 1/(2.254 + 3.703) = 0.168. With the electronic permittivity ε = 8.46, the hydrogen model binds an exciton by 13.606 eV × μ/ε² = 32 meV, at a radius of 0.529 Å × ε/μ = 26.7 Å. The model leaves out the masses' anisotropy, and the lattice's own screening, which would lower the binding. kT at 300 K is 25.9 meV.

#### As a solar absorber

A film of thickness d with a mirror behind it absorbs the share 1 − exp(−2αd) of each energy in the standard spectrum AM1.5G (ASTM G173, 1000 W/m²), which gives its short-circuit current J. Its dark current is taken as the emission of a perfect absorber with its gap of 1.3714 eV, without spin–orbit coupling, at 300 K: J₀ = 2πq (kT)³ (x² + 2x + 2) exp(−x)/(h³c²) = 7.32e-18 mA/cm², with q the electron's charge and x the gap over kT. So a weak edge lowers the current, and isn't allowed to raise the open-circuit voltage, V = kT ln(J/J₀ + 1)/q. The efficiency is the greatest power on the diode's curve, J × V × the fill factor, over the sunlight's. All the sunlight above the gap would give 34.0 mA/cm² and 33.6%, which is Shockley and Queisser's limit. Defects, reflection and transport are left out.

| Thickness (nm) | J (mA/cm²) | Share of the light above the gap (%) | V (V) | Fill factor | Efficiency (%) |
| --- | --- | --- | --- | --- | --- |
| 50 | 10.55 | 31 | 1.081 | 0.889 | 10.1 |
| 100 | 14.44 | 43 | 1.089 | 0.890 | 14.0 |
| 200 | 18.07 | 53 | 1.095 | 0.890 | 17.6 |
| 500 | 21.76 | 64 | 1.100 | 0.890 | 21.3 |
| 1000 | 23.70 | 70 | 1.102 | 0.891 | 23.2 |
| 2000 | 25.15 | 74 | 1.103 | 0.891 | 24.7 |
| 5000 | 26.74 | 79 | 1.105 | 0.891 | 26.3 |

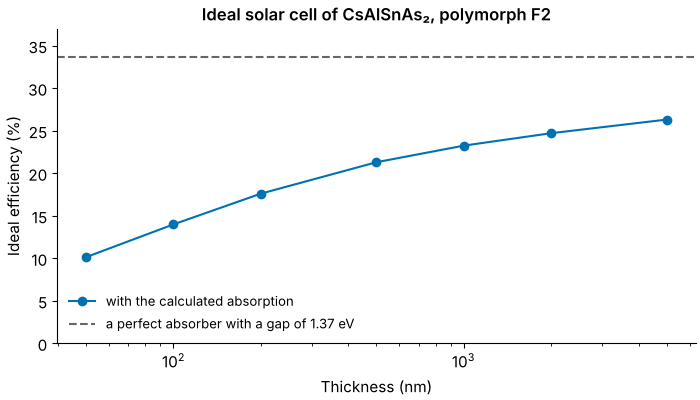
Ordering F2-1 (P21/m). An ideal solar cell's efficiency against the film's thickness, with two passes of the light and a perfect absorber's dark current.

#### Error bars

Each value was found again from the coarser mesh's spectrum, and with the gap raised by its own error bar. Its error bar is the root of the sum of the two changes' squares. That covers the sampling of the Brillouin zone alone. The last column has each value with r²SCAN+rVV10's own gap, and so shows how much it hangs on the functional. Neither covers excitons, local fields or the lattice's motion.

|  | Finer mesh | Coarser mesh | Gap raised by its error bar | ± | With no shift |
| --- | --- | --- | --- | --- | --- |
| Mean electronic permittivity after the shift | 8.462 | 8.507 | 8.444 | 0.048 | 8.989 |
| Least principal permittivity | 7.701 | 7.729 | 7.687 | 0.031 | 8.142 |
| Greatest principal permittivity | 9.030 | 9.034 | 9.010 | 0.021 | 9.647 |
| Mean index at 1064 nm | 3.0324 | 3.0383 | 3.0282 | 0.0073 | – |
| Birefringence at 1064 nm without local fields | 0.2898 | 0.2768 | 0.2881 | 0.0131 | – |
| Energy at which absorption first reaches 1 per µm (eV) | 1.755 | 1.818 | 1.764 | 0.064 | 1.506 |
| Absorption 0.5 eV above the least direct gap (1/µm) | 2.03 | 1.52 | 2.04 | 0.51 | 1.71 |
| Absorption 1 eV above the least direct gap (1/µm) | 8.00 | 8.86 | 8.04 | 0.85 | 7.00 |
| Ideal solar efficiency of a 500 nm film (%) | 21.30 | 19.64 | 21.23 | 1.66 | 21.92 |
| Ideal solar efficiency of a 2 µm film (%) | 24.71 | 22.87 | 24.66 | 1.84 | 25.24 |
| Solar limit of a perfect absorber with the same gap (%) | 33.62 | 33.62 | 33.59 | 0.03 | 32.70 |
| Reflectance at 589 nm (%) | 30.37 | 30.69 | 30.33 | 0.32 | 32.71 |

The error bar of HSE06's gaps is the 0.0100 eV between its two meshes, and covers the mesh alone.

### Means over the orderings

The weights are scaled to add to one: 0.544 and 0.456. The spread is the weighted standard deviation, and the error bar is the weighted mean of the orderings' own.

|  | F2-5 (P-1) | F2-1 (P21/m) | Weighted mean | Spread |
| --- | --- | --- | --- | --- |
| Gap in r²SCAN+rVV10 (eV) | 1.08 | 1.09 | 1.08 | 0.01 |
| Least direct gap in r²SCAN+rVV10 (eV) | 1.08 | 1.09 | 1.08 | 0.01 |
| Gap in HSE06 (eV) | 1.35 | 1.37 | 1.36 ± 0.01 | 0.01 |
| Least direct gap after the shift (eV) | 1.35 | 1.37 | 1.36 ± 0.01 | 0.01 |
| Change of the gap by spin–orbit coupling (eV) | -0.02 | -0.02 | -0.02 | 0.00 |
| Gap in HSE06 with r²SCAN's spin–orbit change (eV) | 1.34 | 1.35 | 1.34 ± 0.01 | 0.01 |
| Mean electronic permittivity after the shift | 8.36 | 8.46 | 8.40 ± 0.19 | 0.05 |
| Most that the missing bands could add to it, by the sum rule | 0.59 | 0.52 | 0.56 | 0.03 |
| Least principal permittivity | 7.73 | 7.70 | 7.72 ± 0.09 | 0.01 |
| Greatest principal permittivity | 8.91 | 9.03 | 8.96 ± 0.05 | 0.06 |
| Mean permittivity with no shift | 8.87 | 8.99 | 8.92 | 0.06 |
| Mean index at 1064 nm | 3.013 | 3.032 | 3.022 ± 0.041 | 0.009 |
| Birefringence at 1064 nm without local fields | 0.262 | 0.290 | 0.274 ± 0.008 | 0.014 |
| Energy at which absorption first reaches 1 per µm (eV) | 1.81 | 1.75 | 1.78 ± 0.21 | 0.03 |
| Absorption 0.5 eV above the least direct gap (1/µm) | 2.0 | 2.0 | 2.0 ± 1.3 | 0.0 |
| Absorption 1 eV above the least direct gap (1/µm) | 6.5 | 8.0 | 7.2 ± 2.0 | 0.8 |
| Exciton's binding in the hydrogen model (meV) | 34 | 32 | 33 | 1 |
| Exciton's radius in the hydrogen model (Å) | 25.4 | 26.7 | 26.0 | 0.6 |
| Ideal solar efficiency of a 500 nm film (%) | 19.2 | 21.3 | 20.1 ± 4.9 | 1.1 |
| Ideal solar efficiency of a 2 µm film (%) | 21.0 | 24.7 | 22.7 ± 5.1 | 1.9 |
| Solar limit of a perfect absorber with the same gap (%) | 33.7 | 33.6 | 33.6 ± 0.1 | 0.0 |
| Reflectance at 589 nm (%) | 30.6 | 30.4 | 30.5 ± 0.6 | 0.1 |

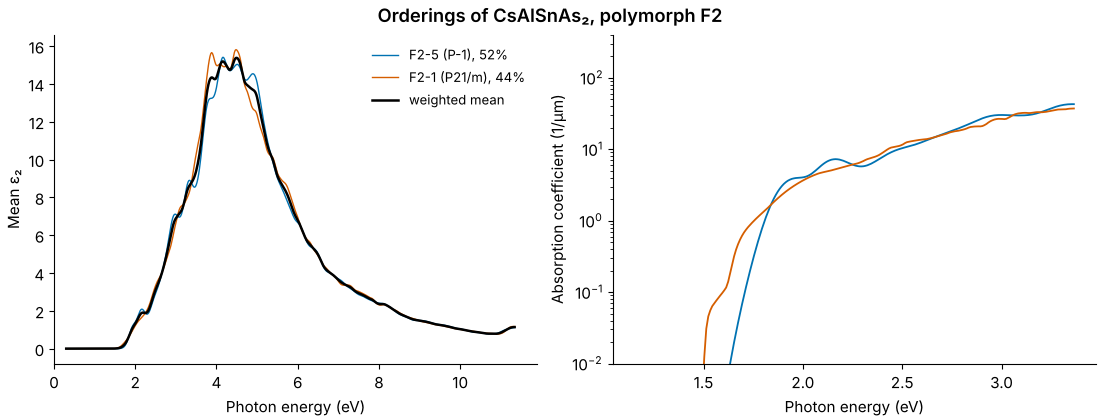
The mean ε₂ of each ordering, with the weight that it stands for at 300 K, and their weighted mean, smoothed by 0.05 eV (left), and each one's absorption near its edge (right). Any shift is each ordering's own.

### Limits

The shift rests on HSE06. Another hybrid can give another gap, which the error bars don't cover.

Tetrahedra give too little absorption just above a light band's edge, and that converges slowly with the mesh. So the onset may be too high, and any thin film's efficiency too low, by more than their error bars.

Local fields differ between the axes, so they can change the birefringence by far more than its error bar here. A self-consistent response to a field includes them, and this spectrum doesn't.

Gaussians at a few k-points give the absorption just above the edge as separate bumps, and what they spill under the least direct gap is cut from ε₂ but kept in ε₁. So the onset and any thin film's efficiency are rough.



Further known sources of error: the limited number of empty bands.

## Carrier masses

The bands are VASP's, in r²SCAN, with a Hubbard U where the polymorph has one.

### Carrier masses of CsAlSnAs2 (F2)

The values are means over the orderings F2-1 (44%) and F2-5 (52%), by the shares that they stand for at 300 K. The other 4% of the polymorph is left out, and may differ. Each is treated as a perfect crystal, so the scattering by disorder among them is left out.

### Ordering F2-1

#### The bands

The cell, in Å, is the one relaxed in r²SCAN+rVV10, with 20 atoms. Tensors below are in its Cartesian frame, directions in square brackets are the nearest short multiples of its vectors, within 8°, and k-points are fractions of its reciprocal vectors.

```
    0.0000    -4.0870     0.0000
  -11.0564     0.0000     0.0186
    0.8766     0.0000   -13.6140
```

The density was found in r²SCAN without spin–orbit coupling, in VASP, with plane waves to 500 eV on a 6×3×2 mesh. rVV10, which serves the forces, is left out.

VASP printed these iterations, with the energy, its change and the residuals:

```
       N       E                     dE             d eps       ncg     rms          rms(c)
DAV:   1    -0.361489166855E+03   -0.36149E+03   -0.59830E+00  5640   0.142E+01    0.474E+00
DAV:   2    -0.361507846896E+03   -0.18680E-01   -0.57160E-01  7808   0.470E+00    0.313E+00
DAV:   3    -0.361512000355E+03   -0.41535E-02   -0.80742E-02  8064   0.137E+00    0.202E+00
DAV:   4    -0.361517202386E+03   -0.52020E-02   -0.16542E-02  7976   0.754E-01    0.459E-01
DAV:   5    -0.361517486575E+03   -0.28419E-03   -0.12940E-03  6080   0.333E-01    0.191E-01
DAV:   6    -0.361517435664E+03    0.50910E-04   -0.16159E-04  3768   0.159E-01    0.221E-02
DAV:   7    -0.361517420143E+03    0.15521E-04   -0.47335E-05  3176   0.150E-01    0.113E-02
DAV:   8    -0.361517411706E+03    0.84379E-05   -0.40766E-05  3104   0.114E-01    0.409E-03
DAV:   9    -0.361517408127E+03    0.35786E-05   -0.34438E-05  2960   0.136E-01
   1 F= -.36151741E+03 E0= -.36151741E+03  d E =-.147051E-34
```

Transport needs the bands' slopes within a few kT of each edge, which a uniform mesh smooths over where a valley is narrow. So the levels were found on a 10×4×4 mesh, and its spacing was then halved, up to three times, wherever a band bends sharply near an edge. That gave 184 distinct k-points, 60 of them on the uniform mesh. 8 valence and 8 conduction bands come within 1.2 eV of the edges, and BoltzTraP2 fitted each by a Fourier series that reaches 201 Å in real space. The density, the levels and the fit took 3224 s on 16 CPUs (AMD EPYC).

These are the levels in eV that VASP returned at the 160 k-points that come nearest to either edge, with the nearest first. V1 is the highest valence level and C1 the lowest conduction level.

| k | V3 | V2 | V1 | C1 | C2 | C3 |
| --- | --- | --- | --- | --- | --- | --- |
| (0, 0.5, 0.5) | 2.5233 | 2.9063 | 3.1221 | 4.2501 | 4.3375 | 4.6070 |
| (0, 0.438, −0.438) | 2.5104 | 2.8936 | 3.1211 | 4.2526 | 4.3565 | 4.6200 |
| (0.025, 0.5, 0.5) | 2.5216 | 2.9071 | 3.1172 | 4.2840 | 4.3684 | 4.6476 |
| (0.025, 0.438, −0.438) | 2.5095 | 2.8953 | 3.1160 | 4.2862 | 4.3873 | 4.6598 |
| (0, 0.375, −0.375) | 2.4737 | 2.8579 | 3.1158 | 4.2642 | 4.4063 | 4.6558 |
| (0, 0.5, 0.438) | 2.5223 | 2.9050 | 3.1111 | 4.2593 | 4.3531 | 4.6072 |
| (0, 0.438, −0.375) | 2.5092 | 2.8990 | 3.1108 | 4.2624 | 4.3844 | 4.6207 |
| (0.025, 0.375, −0.375) | 2.4750 | 2.8618 | 3.1102 | 4.2973 | 4.4363 | 4.6938 |
| (0, 0.438, 0.5) | 2.5098 | 2.8853 | 3.1090 | 4.2623 | 4.3567 | 4.6193 |
| (0.025, 0.5, 0.438) | 2.5208 | 2.9060 | 3.1065 | 4.2932 | 4.3844 | 4.6475 |
| (0, 0.375, −0.312) | 2.4718 | 2.8659 | 3.1064 | 4.2767 | 4.4403 | 4.6560 |
| (0.025, 0.438, −0.375) | 2.5088 | 2.9004 | 3.1061 | 4.2964 | 4.4162 | 4.6601 |
| (0.025, 0.438, 0.5) | 2.5086 | 2.8877 | 3.1040 | 4.2957 | 4.3871 | 4.6589 |
| (0, 0.312, −0.312) | 2.4187 | 2.8034 | 3.1027 | 4.2894 | 4.4735 | 4.7063 |
| (0, 0.375, −0.438) | 2.4741 | 2.8463 | 3.1018 | 4.2720 | 4.3944 | 4.6546 |
| (0.025, 0.375, −0.312) | 2.4740 | 2.8691 | 3.1013 | 4.3107 | 4.4717 | 4.6937 |
| (0.05, 0.5, 0.5) | 2.5132 | 2.9052 | 3.1008 | 4.3738 | 4.4487 | 4.7643 |
| (0.025, 0.312, −0.312) | 2.4238 | 2.8097 | 3.0971 | 4.3218 | 4.5024 | 4.7423 |
| (0.025, 0.375, −0.438) | 2.4746 | 2.8510 | 3.0965 | 4.3043 | 4.4236 | 4.6923 |
| (0, 0.312, −0.25) | 2.4160 | 2.8088 | 3.0941 | 4.3052 | 4.5078 | 4.7044 |
| (0.05, 0.375, −0.375) | 2.4730 | 2.8677 | 3.0926 | 4.3856 | 4.5148 | 4.8022 |
| (0.025, 0.312, −0.25) | 2.4225 | 2.8145 | 3.0888 | 4.3389 | 4.5381 | 4.7404 |
| (0, 0.312, −0.375) | 2.4205 | 2.7938 | 3.0870 | 4.2930 | 4.4548 | 4.7058 |
| (0, 0.5, 0.375) | 2.5197 | 2.9005 | 3.0804 | 4.2863 | 4.3948 | 4.6091 |
| (0, 0.438, 0.438) | 2.5069 | 2.8729 | 3.0784 | 4.2897 | 4.3855 | 4.6188 |
| (0.025, 0.312, −0.375) | 2.4242 | 2.8008 | 3.0819 | 4.3242 | 4.4827 | 4.7414 |
| (0, 0.25, −0.25) | 2.3888 | 2.7334 | 3.0818 | 4.3281 | 4.5441 | 4.7599 |
| (0, 0.438, −0.312) | 2.5070 | 2.9017 | 3.0785 | 4.2908 | 4.4321 | 4.6236 |
| (0.025, 0.25, −0.25) | 2.3707 | 2.7418 | 3.0768 | 4.3598 | 4.5718 | 4.7946 |
| (0.025, 0.5, 0.375) | 2.5189 | 2.9021 | 3.0766 | 4.3204 | 4.4276 | 4.6482 |
| (0.025, 0.438, −0.312) | 2.5075 | 2.9030 | 3.0749 | 4.3254 | 4.4659 | 4.6615 |
| (0.025, 0.438, 0.438) | 2.5061 | 2.8764 | 3.0740 | 4.3229 | 4.4166 | 4.6575 |
| (0, 0.375, 0.5) | 2.4718 | 2.8296 | 3.0691 | 4.2989 | 4.4083 | 4.6516 |
| (0, 0.375, −0.25) | 2.4697 | 2.8709 | 3.0732 | 4.3069 | 4.4876 | 4.6575 |
| (0, 0.25, −0.188) | 2.3866 | 2.7325 | 3.0732 | 4.3472 | 4.5731 | 4.7531 |
| (0.025, 0.375, −0.25) | 2.4729 | 2.8738 | 3.0691 | 4.3419 | 4.5212 | 4.6939 |
| (0.025, 0.25, −0.188) | 2.3700 | 2.7407 | 3.0682 | 4.3804 | 4.6018 | 4.7886 |
| (0, 0.25, −0.312) | 2.3905 | 2.7304 | 3.0654 | 4.3265 | 4.5245 | 4.7624 |
| (0.025, 0.375, 0.5) | 2.4722 | 2.8355 | 3.0645 | 4.3307 | 4.4375 | 4.6884 |
| (0.05, 0.5, 0.375) | 2.5118 | 2.9017 | 3.0630 | 4.4111 | 4.5115 | 4.7610 |
| (0.05, 0.25, −0.25) | 2.3764 | 2.7605 | 3.0610 | 4.4452 | 4.6454 | 4.8929 |
| (0.025, 0.25, −0.312) | 2.3703 | 2.7393 | 3.0610 | 4.3566 | 4.5511 | 4.7962 |
| (0, 0.312, −0.188) | 2.4140 | 2.8112 | 3.0606 | 4.3368 | 4.5497 | 4.7013 |
| (0, 0.188, −0.188) | 2.3828 | 2.6517 | 3.0567 | 4.3766 | 4.6040 | 4.7950 |
| (0.025, 0.312, −0.188) | 2.4216 | 2.8165 | 3.0562 | 4.3718 | 4.5818 | 4.7370 |
| (0, 0.312, −0.438) | 2.4200 | 2.7782 | 3.0516 | 4.3163 | 4.4568 | 4.7018 |
| (0.05, 0.375, −0.25) | 2.4731 | 2.8773 | 3.0552 | 4.4363 | 4.6081 | 4.7992 |
| (0.025, 0.188, −0.188) | 2.3580 | 2.6621 | 3.0524 | 4.4077 | 4.6305 | 4.8314 |
| (0.05, 0.375, 0.5) | 2.4699 | 2.8459 | 3.0495 | 4.4148 | 4.5125 | 4.7917 |
| (0.025, 0.312, −0.438) | 2.4228 | 2.7863 | 3.0475 | 4.3465 | 4.4841 | 4.7364 |
| (0, 0.5, 0.312) | 2.5165 | 2.8898 | 3.0368 | 4.3280 | 4.4497 | 4.6175 |
| (0, 0.438, 0.375) | 2.5019 | 2.8536 | 3.0371 | 4.3315 | 4.4346 | 4.6215 |
| (0, 0.188, −0.25) | 2.3843 | 2.6580 | 3.0407 | 4.3701 | 4.5891 | 4.8075 |
| (0, 0.25, −0.125) | 2.3840 | 2.7293 | 3.0393 | 4.3798 | 4.6049 | 4.7430 |
| (0, 0.438, −0.25) | 2.5053 | 2.9005 | 3.0286 | 4.3330 | 4.4859 | 4.6335 |
| (0.025, 0.188, −0.25) | 2.3588 | 2.6684 | 3.0370 | 4.3994 | 4.6149 | 4.8419 |
| (0.025, 0.5, 0.312) | 2.5169 | 2.8924 | 3.0338 | 4.3626 | 4.4858 | 4.6538 |
| (0.025, 0.438, 0.375) | 2.5023 | 2.8587 | 3.0333 | 4.3650 | 4.4679 | 4.6582 |
| (0, 0.125, −0.125) | 2.3777 | 2.5657 | 3.0329 | 4.4280 | 4.6418 | 4.7867 |
| (0, 0.375, 0.438) | 2.4663 | 2.8057 | 3.0257 | 4.3414 | 4.4450 | 4.6479 |
| (0, 0.25, −0.375) | 2.3915 | 2.7216 | 3.0279 | 4.3439 | 4.5192 | 4.7596 |
| (0.025, 0.438, −0.25) | 2.5068 | 2.9019 | 3.0264 | 4.3685 | 4.5235 | 4.6686 |
| (0, 0.375, −0.188) | 2.4689 | 2.8736 | 3.0187 | 4.3492 | 4.5361 | 4.6630 |
| (0.025, 0.375, 0.438) | 2.4675 | 2.8132 | 3.0220 | 4.3731 | 4.4754 | 4.6831 |
| (0.1, 0.5, 0.5) | 2.4536 | 2.8655 | 3.0216 | 4.6027 | 4.6483 | 5.0462 |
| (0.05, 0.25, −0.125) | 2.3774 | 2.7547 | 3.0215 | 4.5083 | 4.7131 | 4.8826 |
| (0.05, 0.125, −0.125) | 2.2941 | 2.6066 | 3.0174 | 4.5428 | 4.7356 | 4.9357 |
| (0.025, 0.375, −0.188) | 2.4730 | 2.8760 | 3.0163 | 4.3851 | 4.5732 | 4.6975 |
| (0, 0.312, 0.5) | 2.4160 | 2.7547 | 3.0042 | 4.3569 | 4.4797 | 4.6939 |
| (0.1, 0.375, −0.375) | 2.4310 | 2.8479 | 3.0143 | 4.6154 | 4.7125 | 5.0975 |
| (0.05, 0.25, −0.375) | 2.3757 | 2.7526 | 3.0133 | 4.4489 | 4.6127 | 4.8855 |
| (0, 0, 0) | 2.3733 | 2.4571 | 3.0096 | 4.4885 | 4.6561 | 4.7684 |
| (0.025, 0.312, 0.5) | 2.4188 | 2.7642 | 3.0014 | 4.3865 | 4.5074 | 4.7270 |
| (0.05, 0, 0) | 2.2897 | 2.5069 | 2.9963 | 4.6063 | 4.7446 | 4.9177 |
| (0, 0.5, 0.25) | 2.5144 | 2.8648 | 2.9932 | 4.3772 | 4.5004 | 4.6394 |
| (0.1, 0.5, 0.375) | 2.4524 | 2.8643 | 2.9925 | 4.6426 | 4.7069 | 5.0599 |
| (0.1, 0.25, −0.25) | 2.3744 | 2.7806 | 2.9918 | 4.6770 | 4.8392 | 5.1953 |
| (0.1, 0.375, −0.25) | 2.4303 | 2.8514 | 2.9876 | 4.6910 | 4.8138 | 5.1338 |
| (0, 0.125, 0) | 2.3749 | 2.5420 | 2.9870 | 4.4789 | 4.6527 | 4.7734 |
| (0.05, 0.5, 0.25) | 2.5126 | 2.8742 | 2.9815 | 4.5096 | 4.6477 | 4.7658 |
| (0, 0.375, 0.375) | 2.4578 | 2.7714 | 2.9809 | 4.3938 | 4.4938 | 4.6468 |
| (0, 0.125, −0.25) | 2.3793 | 2.5939 | 2.9795 | 4.4235 | 4.6323 | 4.8197 |
| (0.1, 0.375, 0.5) | 2.4313 | 2.8358 | 2.9788 | 4.6226 | 4.6933 | 5.0590 |
| (0, 0.375, −0.125) | 2.4712 | 2.8734 | 2.9483 | 4.3960 | 4.5752 | 4.6736 |
| (0.05, 0.125, 0) | 2.3002 | 2.5869 | 2.9744 | 4.6025 | 4.7469 | 4.9228 |
| (0.05, 0.125, −0.25) | 2.2910 | 2.6325 | 2.9706 | 4.5246 | 4.7241 | 4.9612 |
| (0.05, 0.375, 0.375) | 2.4635 | 2.7994 | 2.9673 | 4.5123 | 4.6107 | 4.7751 |
| (0.1, 0.125, −0.125) | 2.3167 | 2.6645 | 2.9616 | 4.7791 | 4.9251 | 5.2669 |
| (0.1, 0.25, −0.125) | 2.3748 | 2.7699 | 2.9610 | 4.7754 | 4.9127 | 5.2009 |
| (0, 0, 0.125) | 2.3727 | 2.4820 | 2.9601 | 4.4997 | 4.6613 | 4.7817 |
| (0.1, 0.25, −0.375) | 2.3789 | 2.7806 | 2.9541 | 4.6418 | 4.7843 | 5.1506 |
| (0.05, 0, 0.125) | 2.2903 | 2.5279 | 2.9517 | 4.6097 | 4.7541 | 4.9284 |
| (0, 0.5, 0.125) | 2.5273 | 2.7473 | 2.9512 | 4.4539 | 4.5758 | 4.6941 |
| (0.1, 0, 0) | 2.3017 | 2.5859 | 2.9464 | 4.8639 | 4.9137 | 5.3005 |
| (0.05, 0.5, 0.125) | 2.5343 | 2.7668 | 2.9451 | 4.6038 | 4.7427 | 4.8249 |
| (0.05, 0.375, −0.125) | 2.4789 | 2.8758 | 2.9447 | 4.5338 | 4.7240 | 4.7992 |
| (0, 0.5, 0) | 2.6040 | 2.6077 | 2.9442 | 4.4718 | 4.6423 | 4.6786 |
| (0, 0.25, 0.5) | 2.3907 | 2.6761 | 2.9204 | 4.4294 | 4.5572 | 4.7370 |
| (0.05, 0.5, 0) | 2.5904 | 2.6603 | 2.9403 | 4.6308 | 4.8006 | 4.8368 |
| (0.1, 0.125, 0) | 2.3232 | 2.6461 | 2.9267 | 4.8706 | 4.9229 | 5.2670 |
| (0.1, 0.125, −0.25) | 2.3259 | 2.6893 | 2.9263 | 4.7146 | 4.9060 | 5.2500 |
| (0.1, 0.5, 0.25) | 2.4562 | 2.8490 | 2.9246 | 4.7544 | 4.8453 | 5.0820 |
| (0.05, 0.25, 0.5) | 2.3744 | 2.7149 | 2.9167 | 4.5289 | 4.6496 | 4.8508 |
| (0, 0.375, 0.25) | 2.4546 | 2.6690 | 2.9160 | 4.4860 | 4.5790 | 4.6651 |
| (0.1, 0, 0.125) | 2.3170 | 2.6023 | 2.9119 | 4.8220 | 4.9493 | 5.2937 |
| (0.05, 0.375, 0.25) | 2.4824 | 2.7083 | 2.9095 | 4.6279 | 4.7273 | 4.7764 |
| (0, 0.25, 0) | 2.3794 | 2.7213 | 2.9088 | 4.4647 | 4.6556 | 4.7230 |
| (0.05, 0.25, 0) | 2.3892 | 2.7469 | 2.9018 | 4.6003 | 4.7662 | 4.8725 |
| (0, 0.375, 0) | 2.4935 | 2.7659 | 2.8812 | 4.4725 | 4.6319 | 4.6810 |
| (0.1, 0.5, 0) | 2.5244 | 2.6974 | 2.8929 | 4.9678 | 5.0140 | 5.0852 |
| (0, 0.125, −0.375) | 2.3789 | 2.6020 | 2.8555 | 4.4800 | 4.6456 | 4.8423 |
| (0.05, 0.375, 0.125) | 2.5539 | 2.6383 | 2.8887 | 4.6576 | 4.7919 | 4.8143 |
| (0, 0.375, 0.125) | 2.5554 | 2.5850 | 2.8881 | 4.5034 | 4.6446 | 4.6763 |
| (0.05, 0.375, 0) | 2.5056 | 2.7749 | 2.8867 | 4.6192 | 4.7982 | 4.8087 |
| (0.1, 0.25, 0.5) | 2.3881 | 2.7562 | 2.8761 | 4.6856 | 4.7977 | 5.0942 |
| (0.15, 0.375, −0.375) | 2.3352 | 2.7642 | 2.8752 | 4.7907 | 4.8737 | 5.3880 |
| (0.15, 0.5, 0.5) | 2.3521 | 2.7665 | 2.8749 | 4.7774 | 4.8089 | 5.3537 |
| (0.15, 0.25, −0.25) | 2.3058 | 2.7383 | 2.8699 | 4.8565 | 5.0020 | 5.4336 |
| (0.1, 0.25, 0) | 2.3904 | 2.7574 | 2.8681 | 4.8924 | 4.9519 | 5.1983 |
| (0.15, 0.375, −0.25) | 2.3179 | 2.7614 | 2.8604 | 4.8818 | 4.9633 | 5.4440 |
| (0.05, 0.125, −0.375) | 2.3216 | 2.6406 | 2.8603 | 4.5704 | 4.7335 | 4.9483 |
| (0.15, 0.5, 0.375) | 2.3435 | 2.7652 | 2.8566 | 4.8118 | 4.8520 | 5.3773 |
| (0, 0.125, 0.125) | 2.3724 | 2.5463 | 2.8552 | 4.5530 | 4.6542 | 4.7882 |
| (0.15, 0.125, −0.125) | 2.2942 | 2.6781 | 2.8551 | 4.9585 | 5.0972 | 5.4508 |
| (0.05, 0.125, 0.125) | 2.3299 | 2.5932 | 2.8535 | 4.6758 | 4.7521 | 4.9332 |
| (0.15, 0.25, −0.125) | 2.2995 | 2.7229 | 2.8506 | 4.9802 | 5.0679 | 5.4420 |
| (0.15, 0.375, 0.5) | 2.3462 | 2.7596 | 2.8494 | 4.7665 | 4.8396 | 5.3416 |
| (0.15, 0, 0) | 2.3181 | 2.6357 | 2.8459 | 5.0331 | 5.1008 | 5.4696 |
| (0.15, 0.25, −0.375) | 2.3214 | 2.7466 | 2.8424 | 4.7755 | 4.9233 | 5.3834 |
| (0.15, 0.125, −0.25) | 2.3045 | 2.7020 | 2.8322 | 4.8442 | 5.0507 | 5.4324 |
| (0, 0, 0.25) | 2.3712 | 2.5316 | 2.8285 | 4.5401 | 4.6792 | 4.8118 |
| (0.15, 0.125, 0) | 2.3115 | 2.6610 | 2.8316 | 5.0417 | 5.1024 | 5.4408 |
| (0.05, 0.25, 0.375) | 2.4160 | 2.6338 | 2.8304 | 4.6601 | 4.7339 | 4.8144 |
| (0, 0.25, 0.125) | 2.3954 | 2.6987 | 2.7498 | 4.5440 | 4.6640 | 4.7342 |
| (0, 0.25, 0.375) | 2.3869 | 2.5822 | 2.8234 | 4.5442 | 4.6251 | 4.7108 |
| (0.15, 0, 0.125) | 2.3228 | 2.6473 | 2.8240 | 4.9547 | 5.1258 | 5.4553 |
| (0.1, 0, 0.25) | 2.3582 | 2.6379 | 2.8203 | 4.7877 | 4.9799 | 5.2482 |
| (0, 0.125, 0.5) | 2.3766 | 2.5549 | 2.7307 | 4.5832 | 4.6828 | 4.8040 |
| (0, 0.25, 0.25) | 2.4725 | 2.5176 | 2.7621 | 4.5858 | 4.6550 | 4.7347 |
| (0.1, 0.25, 0.25) | 2.4727 | 2.6458 | 2.7754 | 4.8876 | 5.0304 | 5.0653 |
| (0.05, 0.25, 0.125) | 2.4314 | 2.7333 | 2.7522 | 4.6833 | 4.7795 | 4.8818 |
| (0.05, 0.125, 0.5) | 2.3976 | 2.5957 | 2.7515 | 4.6782 | 4.7719 | 4.8910 |
| (0.3, 0, 0.5) | 2.1114 | 2.4008 | 2.5600 | 4.6261 | 4.7707 | 5.2488 |
| (0.2, 0.25, −0.25) | 2.2492 | 2.6256 | 2.7085 | 4.9687 | 5.1178 | 5.4089 |
| (0.1, 0, 0.5) | 2.4812 | 2.5978 | 2.7072 | 4.8188 | 4.9751 | 5.1575 |
| (0, 0, 0.5) | 2.3689 | 2.5275 | 2.6053 | 4.6718 | 4.7188 | 4.8222 |
| (0.2, 0, 0) | 2.2781 | 2.6312 | 2.6934 | 5.0956 | 5.2348 | 5.3617 |
| (0.2, 0, 0.5) | 2.2442 | 2.6461 | 2.6883 | 4.7253 | 4.8252 | 5.3612 |
| (0.2, 0, 0.25) | 2.2686 | 2.6433 | 2.6843 | 4.8722 | 5.0124 | 5.3441 |
| (0.2, 0.25, 0.5) | 2.2735 | 2.6326 | 2.6837 | 4.8017 | 4.9190 | 5.3244 |
| (0.2, 0.5, 0.5) | 2.2953 | 2.6261 | 2.6723 | 4.9041 | 4.9393 | 5.3979 |
| (0.4, 0.25, 0.5) | 1.8644 | 2.1193 | 2.2474 | 4.7043 | 4.8623 | 4.9462 |
| (0.2, 0.25, 0) | 2.2549 | 2.6145 | 2.6613 | 5.0801 | 5.1430 | 5.4935 |
| (0.2, 0.5, 0.25) | 2.2678 | 2.6145 | 2.6493 | 4.9793 | 5.0293 | 5.5061 |
| (0.2, 0.25, 0.25) | 2.2766 | 2.6093 | 2.6397 | 4.8794 | 4.9801 | 5.4379 |
| (0.4, 0, 0.5) | 1.8240 | 2.1280 | 2.2965 | 4.7329 | 4.8581 | 5.1599 |
| (0.5, 0.5, 0.5) | 1.9632 | 2.0784 | 2.0784 | 4.7343 | 4.7343 | 4.7795 |
| (0.4, 0.5, 0) | 1.8661 | 1.9380 | 2.1844 | 4.7358 | 4.8754 | 5.0650 |
| (0.4, 0.25, 0.25) | 1.8420 | 2.0537 | 2.2417 | 4.7403 | 4.9338 | 5.0119 |
| (0.4, 0.5, 0.25) | 1.8759 | 2.0553 | 2.1692 | 4.7419 | 4.9014 | 4.9339 |

BoltzTraP2 returned 3.1221 eV for the valence band's top and 4.2502 eV for the conduction band's bottom. Their difference is a gap of 1.128 eV, against 1.093 eV in the run that relaxed the cell, which had rVV10 and other settings. A semilocal gap is too narrow, and a hybrid functional widens it by mixing in exact exchange. In separate runs in our DFT code, the dielectric-dependent hybrid of r²SCAN made this state's gap 0.497 eV wider than r²SCAN did, so for transport the two sides were moved that much further apart. That matters only for carriers that heat excites across it, and leaves the masses as they are.

A series can swing between its points, so 28 further k-points beside the edges were calculated and kept out of the fit:

| k | V1 calculated | V1 fitted | C1 calculated | C1 fitted |
| --- | --- | --- | --- | --- |
| (0.003, −0.018, −0.011) | 3.0075 | 3.0079 | 4.4897 | 4.4897 |
| (−0.016, −0.013, 0.028) | 3.0078 | 3.0081 | 4.4996 | 4.4991 |
| (−0.01, 0.048, −0.071) | 3.0108 | 3.0106 | 4.4795 | 4.4792 |
| (−0.041, 0.088, 0.057) | 2.9524 | 2.9540 | 4.5915 | 4.5920 |
| (0.003, 0.232, −0.011) | 2.9370 | 2.9352 | 4.4586 | 4.4585 |
| (−0.016, 0.237, 0.028) | 2.8828 | 2.8744 | 4.4995 | 4.4990 |
| (−0.01, 0.298, −0.071) | 2.9551 | 2.9550 | 4.4214 | 4.4219 |
| (−0.041, 0.338, 0.057) | 2.8498 | 2.8518 | 4.5966 | 4.5968 |
| (0.003, 0.232, 0.489) | 2.8848 | 2.8850 | 4.4618 | 4.4622 |
| (−0.016, 0.237, −0.472) | 2.9272 | 2.9275 | 4.4317 | 4.4316 |
| (−0.01, 0.298, 0.429) | 2.9281 | 2.9274 | 4.4402 | 4.4421 |
| (−0.041, 0.338, −0.443) | 3.0594 | 3.0594 | 4.3769 | 4.3766 |
| (0.003, 0.232, −0.261) | 3.0703 | 3.0703 | 4.3379 | 4.3379 |
| (−0.016, 0.237, −0.222) | 3.0751 | 3.0749 | 4.3537 | 4.3538 |
| (−0.01, 0.298, −0.321) | 3.0944 | 3.0943 | 4.3009 | 4.3009 |
| (−0.041, 0.338, −0.193) | 3.0403 | 3.0372 | 4.4261 | 4.4260 |
| (0.003, 0.482, 0.239) | 2.9806 | 2.9806 | 4.4006 | 4.4003 |
| (−0.016, 0.487, 0.278) | 3.0038 | 3.0039 | 4.3793 | 4.3795 |
| (−0.01, −0.452, 0.179) | 2.9637 | 2.9687 | 4.4025 | 4.4014 |
| (−0.041, −0.412, 0.307) | 3.0778 | 3.0775 | 4.3731 | 4.3731 |
| (0.003, 0.482, 0.489) | 3.1195 | 3.1195 | 4.2528 | 4.2528 |
| (−0.016, 0.487, −0.472) | 3.1196 | 3.1196 | 4.2643 | 4.2643 |
| (−0.01, −0.452, 0.429) | 3.1196 | 3.1196 | 4.2578 | 4.2578 |
| (−0.041, −0.412, −0.443) | 3.0508 | 3.0507 | 4.3879 | 4.3873 |
| (0.103, 0.482, 0.489) | 3.0129 | 3.0131 | 4.6160 | 4.6160 |
| (0.084, 0.487, −0.472) | 3.0533 | 3.0530 | 4.5345 | 4.5340 |
| (0.09, −0.452, 0.429) | 3.0406 | 3.0401 | 4.5644 | 4.5647 |
| (0.059, −0.412, −0.443) | 3.0358 | 3.0361 | 4.4632 | 4.4622 |

Over all the bands, weighted by how near each level is to its edge, the root mean square miss is 1.1 meV. The series doesn't overshoot the calculated edges.

#### Valleys and band edges

A valley is a minimum of a band's distance from the gap. Minima with a barrier of under 15 meV between them count as one valley, which is placed at a point of symmetry if it holds one, and its depth is that of its lowest point. These lie within 0.3 eV of their edge. Copies are those that symmetry makes, less any that are joined in that way, and more copies or bands hold more carriers at the same energy.

| Carriers | k | Depth (eV) | Copies | Bands |
| --- | --- | --- | --- | --- |
| holes | (0, 0.5, 0.5) | 0.000 | 1 | 1 |
| holes | (0, 0.5, 0.5) | 0.215 | 1 | 1 |
| electrons | (0, 0.5, 0.5) | 0.000 | 1 | 1 |
| electrons | (0, 0.5, 0.5) | 0.087 | 1 | 1 |

The highest valence band is 1.29 eV wide among the calculated points, and the lowest conduction band 0.85 eV.

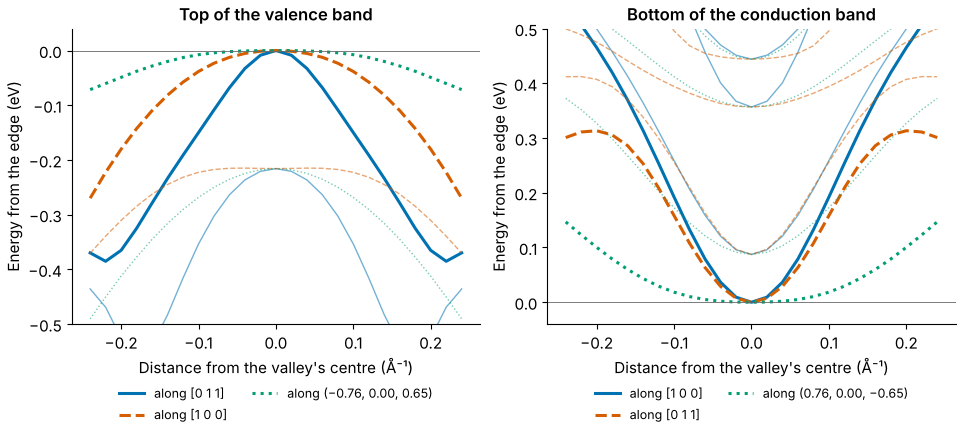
The interpolated bands of ordering F2-1 of CsAlSnAs2 (F2) near each edge, in r²SCAN, along the three principal axes of that side's conductivity. Thick lines are the band at the edge, and thin ones any of the next three that come into view. The two panels have their own scales.

The band at the holes' edge, in eV from that edge, through k = (0, 0.5, 0.5):

| Distance (Å⁻¹) | Along [0 1 1] | Along [1 0 0] | Along (−0.76, 0.00, 0.65) |
| --- | --- | --- | --- |
| −0.24 | −0.3698 | −0.2699 | −0.0714 |
| −0.22 | −0.3852 | −0.2227 | −0.0603 |
| −0.20 | −0.3652 | −0.1803 | −0.0491 |
| −0.18 | −0.3250 | −0.1427 | −0.0379 |
| −0.16 | −0.2788 | −0.1098 | −0.0283 |
| −0.14 | −0.2337 | −0.0815 | −0.0200 |
| −0.12 | −0.1913 | −0.0577 | −0.0128 |
| −0.10 | −0.1500 | −0.0383 | −0.0076 |
| −0.08 | −0.1085 | −0.0232 | −0.0042 |
| −0.06 | −0.0679 | −0.0124 | −0.0020 |
| −0.04 | −0.0327 | −0.0053 | −0.0007 |
| −0.02 | −0.0086 | −0.0013 | −0.0001 |
| 0.00 | 0.0000 | 0.0000 | 0.0000 |
| 0.02 | −0.0086 | −0.0013 | −0.0001 |
| 0.04 | −0.0327 | −0.0053 | −0.0007 |
| 0.06 | −0.0679 | −0.0124 | −0.0020 |
| 0.08 | −0.1085 | −0.0232 | −0.0042 |
| 0.10 | −0.1500 | −0.0383 | −0.0076 |
| 0.12 | −0.1913 | −0.0577 | −0.0128 |
| 0.14 | −0.2337 | −0.0815 | −0.0200 |
| 0.16 | −0.2788 | −0.1098 | −0.0283 |
| 0.18 | −0.3250 | −0.1427 | −0.0379 |
| 0.20 | −0.3652 | −0.1803 | −0.0491 |
| 0.22 | −0.3852 | −0.2227 | −0.0603 |
| 0.24 | −0.3698 | −0.2699 | −0.0714 |

Its rise is its mean move away from the gap at ±0.04 Å⁻¹, and a parabola has m/mₑ = 3.81 eV Å² × k² over that rise. These masses are the fitted series' at this one point, and the next section's average over all the warm carriers. A rise that is smaller than the fit's miss of 1.1 meV gives only a rough one.

| Along | Rise (meV) | Mass (mₑ) |
| --- | --- | --- |
| [0 1 1] | 32.70 | 0.19 |
| [1 0 0] | 5.30 | 1.2 |
| (−0.76, 0.00, 0.65) | 0.70 | 8.7 |

The band at the electrons' edge, in eV from that edge, through k = (0, 0.5, 0.5):

| Distance (Å⁻¹) | Along [1 0 0] | Along [0 1 1] | Along (0.76, 0.00, −0.65) |
| --- | --- | --- | --- |
| −0.24 | 0.5448 | 0.3009 | 0.1468 |
| −0.22 | 0.5067 | 0.3111 | 0.1231 |
| −0.20 | 0.4653 | 0.3134 | 0.1003 |
| −0.18 | 0.4199 | 0.3057 | 0.0790 |
| −0.16 | 0.3694 | 0.2860 | 0.0599 |
| −0.14 | 0.3137 | 0.2532 | 0.0433 |
| −0.12 | 0.2538 | 0.2089 | 0.0293 |
| −0.10 | 0.1922 | 0.1582 | 0.0184 |
| −0.08 | 0.1325 | 0.1077 | 0.0103 |
| −0.06 | 0.0790 | 0.0634 | 0.0049 |
| −0.04 | 0.0366 | 0.0290 | 0.0018 |
| −0.02 | 0.0093 | 0.0073 | 0.0003 |
| 0.00 | −0.0001 | −0.0001 | −0.0001 |
| 0.02 | 0.0093 | 0.0073 | 0.0003 |
| 0.04 | 0.0366 | 0.0290 | 0.0018 |
| 0.06 | 0.0790 | 0.0634 | 0.0049 |
| 0.08 | 0.1325 | 0.1077 | 0.0103 |
| 0.10 | 0.1922 | 0.1582 | 0.0184 |
| 0.12 | 0.2538 | 0.2089 | 0.0293 |
| 0.14 | 0.3137 | 0.2532 | 0.0433 |
| 0.16 | 0.3694 | 0.2860 | 0.0599 |
| 0.18 | 0.4199 | 0.3057 | 0.0790 |
| 0.20 | 0.4653 | 0.3134 | 0.1003 |
| 0.22 | 0.5067 | 0.3111 | 0.1231 |
| 0.24 | 0.5448 | 0.3009 | 0.1468 |

Its rises and masses are found in the same way.

| Along | Rise (meV) | Mass (mₑ) |
| --- | --- | --- |
| [1 0 0] | 36.70 | 0.17 |
| [0 1 1] | 29.10 | 0.21 |
| (0.76, 0.00, −0.65) | 1.90 | 3.2 |

#### Effective masses

The mass that counts for conduction averages over every valley and band that the carriers occupy. With one time τ between collisions, σ = ne²τ/m, so the calculated σ/τ and n give the tensor 1/m without any knowledge of τ.

For holes at 300 K, BoltzTraP2 returned these densities and conductivities, with σ/τ in 10¹⁶ S/(m s):

| Fermi level into the band (eV) | Holes per cm³ | xx | xy | xz | yy | yz | zz |
| --- | --- | --- | --- | --- | --- | --- | --- |
| −0.190 | 1.33×10¹⁶ | 0.0889 | 0.0000 | 0.0902 | 0.0385 | 0.0000 | 0.1174 |
| −0.170 | 2.89×10¹⁶ | 0.1926 | 0.0000 | 0.1954 | 0.0835 | 0.0000 | 0.2543 |
| −0.150 | 6.25×10¹⁶ | 0.4173 | 0.0000 | 0.4233 | 0.1809 | 0.0000 | 0.5509 |
| −0.130 | 1.35×10¹⁷ | 0.9033 | 0.0000 | 0.9161 | 0.3916 | 0.0000 | 1.1925 |
| −0.110 | 2.93×10¹⁷ | 1.9519 | 0.0000 | 1.9797 | 0.8465 | 0.0000 | 2.5770 |
| −0.090 | 6.30×10¹⁷ | 4.2027 | 0.0000 | 4.2625 | 1.8239 | 0.0000 | 5.5493 |
| −0.070 | 1.35×10¹⁸ | 8.9812 | 0.0000 | 9.1088 | 3.9034 | 0.0000 | 11.8618 |
| −0.050 | 2.85×10¹⁸ | 18.8997 | 0.0000 | 19.1675 | 8.2396 | 0.0000 | 24.9745 |
| −0.030 | 5.84×10¹⁸ | 38.6098 | 0.0000 | 39.1580 | 16.9372 | 0.0000 | 51.0786 |
| −0.010 | 1.15×10¹⁹ | 74.9304 | 0.0000 | 76.0196 | 33.2527 | 0.0000 | 99.3679 |
| +0.010 | 2.10×10¹⁹ | 134.8310 | 0.0000 | 136.9660 | 61.0128 | 0.0000 | 179.6510 |
| +0.030 | 3.55×10¹⁹ | 221.4570 | 0.0000 | 225.6920 | 103.1660 | 0.0000 | 297.4890 |
| +0.050 | 5.55×10¹⁹ | 332.1910 | 0.0000 | 340.5350 | 160.8490 | 0.0000 | 451.5500 |
| +0.070 | 8.12×10¹⁹ | 461.0020 | 0.0000 | 476.3800 | 233.9780 | 0.0000 | 635.5960 |

Between those rows, the 1.0×10¹⁷ holes per cm³ of a net doping of 10¹⁷ have this σ/τ, in the same unit:

```
    0.6674     0.0000     0.6769
    0.0000     0.2893     0.0000
    0.6769     0.0000     0.8810
```

Dividing by ne²/mₑ = 0.2818, also in that unit, gives 1/m in 1/mₑ:

```
    2.368     0.000     2.402
    0.000     1.027     0.000
    2.402     0.000     3.126
```

Its principal masses are 0.19 along [0 −1 −1], 0.97 along [−1 0 0] and 3.2 along (0.76, 0.00, −0.65). The conductivity mass of grains side by side is their harmonic mean, 0.460 mₑ. The Fermi level lies 0.138 eV from the edge, inside the gap, where one parabolic band of free electrons would hold 1.21×10¹⁷ per cm³. The density-of-states mass is therefore (1.00×10¹⁷/1.21×10¹⁷)^(2/3) = 0.880 mₑ.

With four different tenths of the k-points left out of the fit, though never the two at the edges, the conductivity mass is 0.4600, 0.4621, 0.4595 and 0.4599. Its largest change, 0.0021 mₑ, is taken as the error from the sampling.

For electrons at 300 K, BoltzTraP2 returned these densities and conductivities, with σ/τ in 10¹⁶ S/(m s):

| Fermi level into the band (eV) | Electrons per cm³ | xx | xy | xz | yy | yz | zz |
| --- | --- | --- | --- | --- | --- | --- | --- |
| −0.165 | 1.15×10¹⁶ | 0.0726 | 0.0000 | 0.0607 | 0.1837 | 0.0000 | 0.0912 |
| −0.145 | 2.48×10¹⁶ | 0.1573 | 0.0000 | 0.1315 | 0.3979 | 0.0000 | 0.1974 |
| −0.125 | 5.38×10¹⁶ | 0.3405 | 0.0000 | 0.2846 | 0.8612 | 0.0000 | 0.4273 |
| −0.105 | 1.16×10¹⁷ | 0.7354 | 0.0000 | 0.6147 | 1.8602 | 0.0000 | 0.9230 |
| −0.085 | 2.50×10¹⁷ | 1.5825 | 0.0000 | 1.3221 | 4.0024 | 0.0000 | 1.9860 |
| −0.065 | 5.34×10¹⁷ | 3.3771 | 0.0000 | 2.8190 | 8.5401 | 0.0000 | 4.2377 |
| −0.045 | 1.12×10¹⁸ | 7.0877 | 0.0000 | 5.9063 | 17.9187 | 0.0000 | 8.8915 |
| −0.025 | 2.29×10¹⁸ | 14.4156 | 0.0000 | 11.9724 | 36.4269 | 0.0000 | 18.0754 |
| −0.005 | 4.43×10¹⁸ | 27.8199 | 0.0000 | 22.9674 | 70.2495 | 0.0000 | 34.8535 |
| +0.015 | 8.00×10¹⁸ | 49.8711 | 0.0000 | 40.7877 | 125.8500 | 0.0000 | 62.4088 |
| +0.035 | 1.33×10¹⁹ | 82.1758 | 0.0000 | 66.3386 | 207.3330 | 0.0000 | 102.7100 |
| +0.055 | 2.06×10¹⁹ | 125.0680 | 0.0000 | 99.3173 | 315.7450 | 0.0000 | 156.1660 |
| +0.075 | 3.00×10¹⁹ | 178.3590 | 0.0000 | 138.8930 | 450.9490 | 0.0000 | 222.5500 |
| +0.095 | 4.16×10¹⁹ | 241.9620 | 0.0000 | 184.3100 | 613.4130 | 0.0000 | 301.7090 |
| +0.115 | 5.57×10¹⁹ | 315.6190 | 0.0000 | 234.8540 | 804.2460 | 0.0000 | 393.1240 |
| +0.135 | 7.25×10¹⁹ | 398.2730 | 0.0000 | 289.5150 | 1024.4700 | 0.0000 | 495.1190 |

Between those rows, the 1.0×10¹⁷ electrons per cm³ of a net doping of 10¹⁷ have this σ/τ, in the same unit:

```
    0.6333     0.0000     0.5294
    0.0000     1.6020     0.0000
    0.5294     0.0000     0.7949
```

Dividing by ne²/mₑ = 0.2818, also in that unit, gives 1/m in 1/mₑ:

```
    2.248     0.000     1.879
    0.000     5.685     0.000
    1.879     0.000     2.821
```

Its principal masses are 0.18 along [−1 0 0], 0.23 along [0 −1 −1] and 1.6 along (0.76, 0.00, −0.65). The conductivity mass of grains side by side is their harmonic mean, 0.279 mₑ. The Fermi level lies 0.109 eV from the edge, inside the gap, where one parabolic band of free electrons would hold 3.68×10¹⁷ per cm³. The density-of-states mass is therefore (1.00×10¹⁷/3.68×10¹⁷)^(2/3) = 0.419 mₑ.

With four different tenths of the k-points left out of the fit, though never the two at the edges, the conductivity mass is 0.2790, 0.2790, 0.2791 and 0.2791. Its largest change, 1.3×10⁻⁴ mₑ, is taken as the error from the sampling. BoltzTraP2's four fits and sums, for both carriers, took 19 s on 4 CPUs (AMD EPYC).

Hotter carriers reach further from the edge, where a band is no longer a parabola and other valleys begin:

| Carriers | T (K) | Lightest | Middle | Heaviest | Conductivity mass | Density-of-states mass |
| --- | --- | --- | --- | --- | --- | --- |
| holes | 300 | 0.193 | 0.974 | 3.17 | 0.460 | 0.880 |
| holes | 600 | 0.246 | 1.00 | 3.49 | 0.560 | 0.912 |
| holes | 900 | 0.324 | 1.05 | 3.64 | 0.695 | 0.978 |
| electrons | 300 | 0.176 | 0.226 | 1.58 | 0.279 | 0.419 |
| electrons | 600 | 0.194 | 0.268 | 1.48 | 0.314 | 0.450 |
| electrons | 900 | 0.225 | 0.345 | 1.61 | 0.376 | 0.518 |

#### The undoped crystal

A band holds carriers as N = 2(m kT/2πħ²)^(3/2) levels at its edge would, with m the density-of-states mass above. Heat then excites nᵢ = √(N_c N_v) exp(−E_g/2kT) of each kind. The gap is 1.128 + 0.497 = 1.625 eV, with the correction from the dielectric-dependent hybrid of r²SCAN, and is kept at its value for atoms at rest. Hybrids differ in how much exact exchange they mix in, and so in the gap. In the calculation of this polymorph's optics, HSE06 widens it by 1.362 − 1.084 = 0.278 eV. That would multiply nᵢ at 300 K by exp((0.497 − 0.278) eV/2kT), which is about 69, and shows how uncertain nᵢ is.

| T (K) | N_c (per cm³) | N_v (per cm³) | E_g/2kT | nᵢ (per cm³) | Fermi level above the valence top (eV) |
| --- | --- | --- | --- | --- | --- |
| 300 | 6.81×10¹⁸ | 2.07×10¹⁹ | 31.43 | 2.66×10⁵ | 0.827 |
| 600 | 2.15×10¹⁹ | 6.18×10¹⁹ | 15.72 | 5.45×10¹² | 0.840 |
| 900 | 4.87×10¹⁹ | 1.26×10²⁰ | 10.48 | 2.21×10¹⁵ | 0.849 |

#### The Hall effect

With one kind of carrier alone, a Hall measurement gives n/r in place of the carriers' density n. With one time between collisions, the factor r is 1 for a single parabolic band, and departs from it where bands are warped or where light and heavy carriers conduct together. The sums were taken on a mesh of 125×45×35. For each carrier, S is the sum of v²(−∂f/∂E) along an axis, in 1/mₑ, and A is that of the slopes times the band's curvature in the plane of two axes, in 1/mₑ². For a field along axis 3, r₃ = A₁₂/(S₁S₂), and likewise for the others. None is given where the carriers would have to move along an axis with a mass over 3, since they would hop. A time that changes with energy would raise r. The fit and these sums took 6 s on 16 CPUs (Intel Xeon).

For holes, axes 1, 2 and 3 lie along [0 1 1], [1 0 0] and (−0.76, 0.00, 0.65).

| T (K) | Per cm³ | S₁ | S₂ | S₃ | A₂₃ | A₁₃ | A₁₂ | r₃ |
| --- | --- | --- | --- | --- | --- | --- | --- | --- |
| 300 | 10¹⁷ | 5.181 | 1.027 | 0.3156 | 0.3224 | 1.537 | 5.288 | 0.99 |
| 300 | 10¹⁹ | 5.099 | 1.030 | 0.3148 | 0.3225 | 1.488 | 5.220 | 0.99 |
| 300 | 10²⁰ | 4.366 | 1.016 | 0.2694 | 0.2721 | 0.7667 | 4.394 | 0.99 |
| 600 | 10¹⁷ | 4.072 | 0.9984 | 0.2863 | 0.2667 | 0.6638 | 4.022 | 0.99 |
| 600 | 10¹⁹ | 4.012 | 0.9969 | 0.2847 | 0.2637 | 0.6171 | 3.954 | 0.99 |
| 600 | 10²⁰ | 3.524 | 0.9799 | 0.2742 | 0.2379 | 0.2411 | 3.377 | 0.98 |
| 900 | 10¹⁷ | 3.090 | 0.9541 | 0.2755 | 0.2129 | 0.2255 | 2.868 | 0.97 |
| 900 | 10¹⁹ | 3.053 | 0.9526 | 0.2751 | 0.2109 | 0.2057 | 2.825 | 0.97 |
| 900 | 10²⁰ | 2.749 | 0.9392 | 0.2721 | 0.1948 | 0.05743 | 2.466 | 0.95 |

For electrons, axes 1, 2 and 3 lie along [−1 0 0], [0 1 1] and (0.76, 0.00, −0.65).

| T (K) | Per cm³ | S₁ | S₂ | S₃ | A₂₃ | A₁₃ | A₁₂ | r₁ | r₂ | r₃ |
| --- | --- | --- | --- | --- | --- | --- | --- | --- | --- | --- |
| 300 | 10¹⁷ | 5.682 | 4.434 | 0.6341 | 2.802 | 3.584 | 25.16 | 1.00 | 0.99 | 1.00 |
| 300 | 10¹⁹ | 5.553 | 4.289 | 0.6647 | 2.854 | 3.676 | 23.73 | 1.00 | 1.00 | 1.00 |
| 300 | 10²⁰ | 4.875 | 3.394 | 0.7471 | 2.675 | 3.592 | 15.60 | 1.06 | 0.99 | 0.94 |
| 600 | 10¹⁷ | 5.152 | 3.734 | 0.6779 | 2.610 | 3.443 | 18.97 | 1.03 | 0.99 | 0.99 |
| 600 | 10¹⁹ | 5.078 | 3.634 | 0.6832 | 2.578 | 3.417 | 18.09 | 1.04 | 0.98 | 0.98 |
| 600 | 10²⁰ | 4.604 | 2.935 | 0.6642 | 2.127 | 2.950 | 12.37 | 1.09 | 0.96 | 0.92 |
| 900 | 10¹⁷ | 4.451 | 2.900 | 0.6235 | 2.010 | 2.693 | 12.72 | 1.11 | 0.97 | 0.99 |
| 900 | 10¹⁹ | 4.400 | 2.836 | 0.6206 | 1.968 | 2.642 | 12.22 | 1.12 | 0.97 | 0.98 |
| 900 | 10²⁰ | 4.022 | 2.377 | 0.5848 | 1.614 | 2.200 | 8.810 | 1.16 | 0.94 | 0.92 |

### Ordering F2-5

#### The bands

The cell, in Å, is the one relaxed in r²SCAN+rVV10, with 40 atoms. Tensors below are in its Cartesian frame, directions in square brackets are the nearest short multiples of its vectors, within 8°, and k-points are fractions of its reciprocal vectors.

```
    8.1810    -0.0009     0.0492
   -0.0016    11.0500    -0.0079
   -3.9977    -0.8435    13.5616
```

The density was found in r²SCAN without spin–orbit coupling, in VASP, with plane waves to 500 eV on a 4×3×2 mesh. rVV10, which serves the forces, is left out.

VASP printed these iterations, with the energy, its change and the residuals:

```
       N       E                     dE             d eps       ncg     rms          rms(c)
DAV:   1    -0.722887344607E+03   -0.72289E+03   -0.11859E+01 10290   0.143E+01    0.689E+00
DAV:   2    -0.722954080972E+03   -0.66736E-01   -0.11395E+00 14100   0.429E+00    0.455E+00
DAV:   3    -0.722965204032E+03   -0.11123E-01   -0.11648E-01 14625   0.140E+00    0.306E+00
DAV:   4    -0.722975262834E+03   -0.10059E-01   -0.32506E-02 14235   0.627E-01    0.577E-01
DAV:   5    -0.722975845130E+03   -0.58230E-03   -0.28982E-03 10875   0.320E-01    0.197E-01
DAV:   6    -0.722975758303E+03    0.86828E-04   -0.38958E-04  7230   0.172E-01    0.408E-02
DAV:   7    -0.722975698178E+03    0.60125E-04   -0.88605E-05  5670   0.147E-01    0.152E-02
DAV:   8    -0.722975691540E+03    0.66376E-05   -0.69988E-05  5580   0.122E-01
   1 F= -.72297569E+03 E0= -.72297569E+03  d E =-.453464E-19
```

Transport needs the bands' slopes within a few kT of each edge, which a uniform mesh smooths over where a valley is narrow. So the levels were found on a 6×4×4 mesh, and its spacing was then halved, up to three times, wherever a band bends sharply near an edge. That gave 230 distinct k-points, 52 of them on the uniform mesh. 11 valence and 15 conduction bands come within 1.2 eV of the edges, and BoltzTraP2 fitted each by a Fourier series that reaches 201 Å in real space. The density, the levels and the fit took 18690 s on 60 CPUs (Intel Xeon).

These are the levels in eV that VASP returned at the 160 k-points that come nearest to either edge, with the nearest first. V1 is the highest valence level and C1 the lowest conduction level.

| k | V3 | V2 | V1 | C1 | C2 | C3 |
| --- | --- | --- | --- | --- | --- | --- |
| (0, 0.5, 0.5) | 2.5932 | 2.9189 | 3.1345 | 4.2472 | 4.3616 | 4.6492 |
| (0, 0.438, −0.438) | 2.5802 | 2.9036 | 3.1335 | 4.2504 | 4.3795 | 4.6685 |
| (0.042, 0.5, 0.5) | 2.5930 | 2.9197 | 3.1301 | 4.2726 | 4.3870 | 4.6619 |
| (0.042, 0.438, −0.438) | 2.5815 | 2.9072 | 3.1290 | 4.2752 | 4.4074 | 4.6766 |
| (0.042, −0.438, 0.438) | 2.5791 | 2.9031 | 3.1287 | 4.2764 | 4.4015 | 4.6735 |
| (0, 0.375, −0.375) | 2.5427 | 2.8619 | 3.1271 | 4.2635 | 4.4264 | 4.7084 |
| (0.042, 0.5, 0.438) | 2.5927 | 2.9188 | 3.1271 | 4.2754 | 4.3905 | 4.6597 |
| (0.042, 0.438, 0.5) | 2.5792 | 2.9003 | 3.1258 | 4.2784 | 4.4012 | 4.6715 |
| (0.042, −0.438, 0.375) | 2.5808 | 2.9080 | 3.1257 | 4.2789 | 4.4141 | 4.6788 |
| (0, 0.5, 0.438) | 2.5926 | 2.9172 | 3.1253 | 4.2565 | 4.3720 | 4.6508 |
| (0, 0.438, 0.5) | 2.5776 | 2.8953 | 3.1243 | 4.2606 | 4.3802 | 4.6572 |
| (0, 0.438, −0.375) | 2.5815 | 2.9081 | 3.1238 | 4.2591 | 4.3978 | 4.6803 |
| (0.042, 0.375, −0.375) | 2.5459 | 2.8682 | 3.1226 | 4.2881 | 4.4549 | 4.7126 |
| (0.042, −0.375, 0.375) | 2.5419 | 2.8620 | 3.1219 | 4.2890 | 4.4456 | 4.7080 |
| (0.042, −0.375, 0.312) | 2.5446 | 2.8690 | 3.1195 | 4.2928 | 4.4631 | 4.7164 |
| (0.042, 0.375, −0.438) | 2.5426 | 2.8591 | 3.1183 | 4.2900 | 4.4425 | 4.7065 |
| (0, 0.375, −0.312) | 2.5451 | 2.8684 | 3.1178 | 4.2731 | 4.4482 | 4.7161 |
| (0, 0.375, −0.438) | 2.5391 | 2.8510 | 3.1166 | 4.2728 | 4.4199 | 4.6964 |
| (0.083, 0.5, 0.5) | 2.5904 | 2.9196 | 3.1163 | 4.3424 | 4.4578 | 4.6626 |
| (0.042, 0.5, −0.438) | 2.5923 | 2.9175 | 3.1152 | 4.2883 | 4.4045 | 4.6659 |
| (0.042, −0.438, 0.5) | 2.5763 | 2.8945 | 3.1140 | 4.2927 | 4.4092 | 4.6719 |
| (0.042, 0.438, −0.375) | 2.5828 | 2.9107 | 3.1133 | 4.2907 | 4.4318 | 4.6822 |
| (0, 0.312, −0.312) | 2.4858 | 2.8014 | 3.1112 | 4.2903 | 4.4887 | 4.7427 |
| (0.083, 0.375, −0.375) | 2.5491 | 2.8765 | 3.1083 | 4.3582 | 4.5269 | 4.7073 |
| (0.042, 0.312, −0.312) | 2.4915 | 2.8090 | 3.1071 | 4.3149 | 4.5161 | 4.7591 |
| (0.042, 0.375, −0.312) | 2.5485 | 2.8733 | 3.1068 | 4.3046 | 4.4812 | 4.7192 |
| (0.083, −0.375, 0.375) | 2.5415 | 2.8661 | 3.1067 | 4.3572 | 4.5054 | 4.7105 |
| (0.042, 0.5, 0.375) | 2.5916 | 2.9145 | 3.1067 | 4.2963 | 4.4138 | 4.6614 |
| (0.042, −0.312, 0.312) | 2.4862 | 2.8037 | 3.1059 | 4.3144 | 4.5062 | 4.7461 |
| (0.042, 0.438, 0.438) | 2.5758 | 2.8895 | 3.1058 | 4.3002 | 4.4149 | 4.6637 |
| (0.042, −0.375, 0.438) | 2.5379 | 2.8505 | 3.1058 | 4.3042 | 4.4449 | 4.7023 |
| (0.083, 0.5, 0.375) | 2.5898 | 2.9164 | 3.1053 | 4.3535 | 4.4712 | 4.6698 |
| (0.042, −0.312, 0.25) | 2.4894 | 2.8078 | 3.1043 | 4.3209 | 4.5239 | 4.7489 |
| (0.042, −0.438, 0.312) | 2.5820 | 2.9097 | 3.1038 | 4.2993 | 4.4433 | 4.6874 |
| (0, 0.312, −0.25) | 2.4886 | 2.8049 | 3.1025 | 4.3018 | 4.5094 | 4.7419 |
| (0.042, 0.312, −0.375) | 2.4880 | 2.8027 | 3.1014 | 4.3137 | 4.5020 | 4.7551 |
| (0, 0.5, 0.375) | 2.5910 | 2.9118 | 3.0991 | 4.2832 | 4.4003 | 4.6546 |
| (0, 0.438, 0.438) | 2.5733 | 2.8829 | 3.0991 | 4.2888 | 4.3999 | 4.6496 |
| (0, 0.312, −0.375) | 2.4823 | 2.7931 | 3.0989 | 4.2967 | 4.4793 | 4.7390 |
| (0.042, 0.375, 0.5) | 2.5378 | 2.8451 | 3.0968 | 4.3108 | 4.4472 | 4.6983 |
| (0, 0.438, −0.312) | 2.5823 | 2.9093 | 3.0950 | 4.2850 | 4.4304 | 4.6873 |
| (0.042, −0.375, 0.25) | 2.5473 | 2.8723 | 3.0966 | 4.3139 | 4.4929 | 4.7250 |
| (0.083, −0.375, 0.25) | 2.5475 | 2.8758 | 3.0959 | 4.3739 | 4.5463 | 4.7282 |
| (0.083, 0.375, 0.5) | 2.5418 | 2.8590 | 3.0945 | 4.3629 | 4.5055 | 4.7019 |
| (0.042, 0.312, −0.25) | 2.4947 | 2.8110 | 3.0914 | 4.3331 | 4.5400 | 4.7591 |
| (0, 0.375, 0.5) | 2.5334 | 2.8350 | 3.0898 | 4.3008 | 4.4307 | 4.6805 |
| (0, 0.375, −0.25) | 2.5475 | 2.8715 | 3.0874 | 4.2989 | 4.4801 | 4.7178 |
| (0, 0.25, −0.25) | 2.4187 | 2.7272 | 3.0863 | 4.3304 | 4.5521 | 4.7533 |
| (0.042, −0.438, −0.438) | 2.5724 | 2.8818 | 3.0847 | 4.3264 | 4.4349 | 4.6724 |
| (0.042, 0.5, −0.375) | 2.5912 | 2.9117 | 3.0844 | 4.3207 | 4.4378 | 4.6708 |
| (0.042, 0.25, −0.25) | 2.4269 | 2.7345 | 3.0827 | 4.3551 | 4.5774 | 4.7741 |
| (0.042, −0.25, 0.25) | 2.4205 | 2.7325 | 3.0815 | 4.3526 | 4.5691 | 4.7683 |
| (0.042, −0.312, 0.188) | 2.4931 | 2.8082 | 3.0810 | 4.3431 | 4.5502 | 4.7475 |
| (0.042, −0.25, 0.188) | 2.4241 | 2.7300 | 3.0801 | 4.3625 | 4.5831 | 4.7608 |
| (0.042, 0.438, −0.312) | 2.5843 | 2.9112 | 3.0793 | 4.3225 | 4.4680 | 4.6893 |
| (0, 0.25, −0.188) | 2.4218 | 2.7240 | 3.0777 | 4.3445 | 4.5684 | 4.7421 |
| (0.042, 0.25, −0.312) | 2.4235 | 2.7351 | 3.0762 | 4.3500 | 4.5658 | 4.7828 |
| (0.042, −0.375, 0.5) | 2.5321 | 2.8340 | 3.0754 | 4.3376 | 4.4615 | 4.6976 |
| (0.042, 0.438, 0.375) | 2.5716 | 2.8742 | 3.0732 | 4.3381 | 4.4447 | 4.6597 |
| (0, 0.25, −0.312) | 2.4157 | 2.7261 | 3.0727 | 4.3325 | 4.5440 | 4.7614 |
| (0.042, 0.5, 0.312) | 2.5907 | 2.9063 | 3.0720 | 4.3324 | 4.4505 | 4.6662 |
| (0, 0.312, −0.188) | 2.4922 | 2.8049 | 3.0715 | 4.3281 | 4.5372 | 4.7354 |
| (0.042, 0.375, −0.25) | 2.5517 | 2.8753 | 3.0707 | 4.3361 | 4.5155 | 4.7246 |
| (0.083, 0.25, −0.25) | 2.4411 | 2.7501 | 3.0701 | 4.4239 | 4.6400 | 4.7837 |
| (0, 0.312, −0.438) | 2.4769 | 2.7786 | 3.0694 | 4.3216 | 4.4838 | 4.7312 |
| (0.083, −0.25, 0.25) | 2.4300 | 2.7474 | 3.0684 | 4.4146 | 4.6216 | 4.7993 |
| (0.167, 0.5, 0.375) | 2.5599 | 2.8968 | 3.0652 | 4.5297 | 4.6422 | 4.6974 |
| (0.042, −0.438, 0.25) | 2.5839 | 2.9083 | 3.0645 | 4.3342 | 4.4818 | 4.6962 |
| (0.083, 0.5, −0.375) | 2.5908 | 2.9115 | 3.0630 | 4.4029 | 4.5221 | 4.6731 |
| (0.042, 0.375, 0.438) | 2.5311 | 2.8258 | 3.0628 | 4.3490 | 4.4680 | 4.6832 |
| (0, 0.438, 0.375) | 2.5681 | 2.8657 | 3.0627 | 4.3317 | 4.4326 | 4.6473 |
| (0, 0.5, 0.312) | 2.5896 | 2.9020 | 3.0599 | 4.3238 | 4.4386 | 4.6582 |
| (0, 0.438, −0.25) | 2.5842 | 2.9072 | 3.0497 | 4.3239 | 4.4695 | 4.6881 |
| (0.083, −0.25, 0.125) | 2.4389 | 2.7401 | 3.0574 | 4.4442 | 4.6522 | 4.7932 |
| (0.167, −0.375, 0.25) | 2.5286 | 2.8675 | 3.0572 | 4.5592 | 4.6896 | 4.7520 |
| (0, 0.188, −0.188) | 2.3662 | 2.6436 | 3.0571 | 4.3799 | 4.6040 | 4.7361 |
| (0.167, 0.5, 0.5) | 2.5616 | 2.8972 | 3.0560 | 4.5440 | 4.6581 | 4.6979 |
| (0.042, −0.312, 0.438) | 2.4766 | 2.7788 | 3.0551 | 4.3565 | 4.5105 | 4.7382 |
| (0.167, 0.375, 0.5) | 2.5291 | 2.8663 | 3.0549 | 4.5328 | 4.6721 | 4.7336 |
| (0.083, −0.375, 0.5) | 2.5335 | 2.8392 | 3.0541 | 4.4143 | 4.5341 | 4.7069 |
| (0.042, −0.375, 0.188) | 2.5513 | 2.8730 | 3.0540 | 4.3480 | 4.5289 | 4.7274 |
| (0.042, −0.188, 0.188) | 2.3587 | 2.6522 | 3.0531 | 4.4003 | 4.6210 | 4.7603 |
| (0.083, 0.25, −0.375) | 2.4334 | 2.7503 | 3.0523 | 4.4117 | 4.6182 | 4.8065 |
| (0, 0.375, 0.438) | 2.5252 | 2.8135 | 3.0521 | 4.3448 | 4.4553 | 4.6666 |
| (0.167, 0.375, −0.375) | 2.5355 | 2.8729 | 3.0484 | 4.5735 | 4.6869 | 4.7768 |
| (0.083, 0.375, −0.25) | 2.5569 | 2.8804 | 3.0476 | 4.4209 | 4.5936 | 4.7194 |
| (0.042, 0.188, −0.25) | 2.3635 | 2.6592 | 3.0475 | 4.3958 | 4.6202 | 4.7697 |
| (0, 0.25, −0.125) | 2.4263 | 2.7185 | 3.0461 | 4.3716 | 4.5898 | 4.7292 |
| (0, 0.375, −0.188) | 2.5516 | 2.8720 | 3.0378 | 4.3363 | 4.5161 | 4.7134 |
| (0.167, −0.375, 0.375) | 2.5253 | 2.8608 | 3.0450 | 4.5503 | 4.6703 | 4.7327 |
| (0, 0.188, −0.25) | 2.3663 | 2.6522 | 3.0432 | 4.3775 | 4.5999 | 4.7506 |
| (0, 0.25, −0.375) | 2.4116 | 2.7186 | 3.0408 | 4.3523 | 4.5462 | 4.7652 |
| (0.042, 0.312, 0.5) | 2.4759 | 2.7718 | 3.0406 | 4.3665 | 4.5145 | 4.7354 |
| (0.083, 0.5, 0.25) | 2.5917 | 2.8996 | 3.0371 | 4.4283 | 4.5477 | 4.6957 |
| (0, 0.125, −0.125) | 2.3565 | 2.5581 | 3.0300 | 4.4319 | 4.6354 | 4.7146 |
| (0.083, 0.375, 0.375) | 2.5329 | 2.8220 | 3.0286 | 4.4389 | 4.5509 | 4.7074 |
| (0, 0.312, 0.5) | 2.4683 | 2.7572 | 3.0286 | 4.3635 | 4.5013 | 4.7156 |
| (0.167, −0.25, 0.125) | 2.4524 | 2.7679 | 3.0274 | 4.6258 | 4.7497 | 4.8342 |
| (0.167, 0.25, −0.375) | 2.4556 | 2.7838 | 3.0243 | 4.5817 | 4.7420 | 4.8353 |
| (0.167, 0.5, 0.25) | 2.5632 | 2.8884 | 3.0221 | 4.5862 | 4.6827 | 4.7488 |
| (0.083, 0.125, −0.125) | 2.3334 | 2.5819 | 3.0177 | 4.5229 | 4.7098 | 4.7974 |
| (0.083, −0.125, 0.125) | 2.3245 | 2.5939 | 3.0174 | 4.5082 | 4.7040 | 4.8063 |
| (0.167, 0.25, −0.25) | 2.4618 | 2.7751 | 3.0172 | 4.6411 | 4.7170 | 4.8578 |
| (0, 0.5, 0.25) | 2.5907 | 2.8843 | 3.0156 | 4.3726 | 4.4778 | 4.6598 |
| (0.167, −0.25, 0.25) | 2.4486 | 2.7765 | 3.0154 | 4.5940 | 4.7539 | 4.8238 |
| (0.083, −0.375, 0.125) | 2.5587 | 2.8746 | 3.0111 | 4.4458 | 4.6191 | 4.7551 |
| (0.167, 0.375, 0.375) | 2.5262 | 2.8450 | 3.0107 | 4.5663 | 4.6842 | 4.7513 |
| (0, 0.375, 0.375) | 2.5161 | 2.7870 | 3.0093 | 4.3996 | 4.4862 | 4.6606 |
| (0.167, −0.375, 0.125) | 2.5387 | 2.8639 | 3.0087 | 4.6271 | 4.7148 | 4.8153 |
| (0.083, −0.25, 0.375) | 2.4234 | 2.7348 | 3.0086 | 4.4519 | 4.6273 | 4.7965 |
| (0.083, 0.25, −0.125) | 2.4518 | 2.7388 | 3.0060 | 4.4888 | 4.6819 | 4.7494 |
| (0, 0, 0) | 2.3530 | 2.4536 | 3.0038 | 4.4934 | 4.6452 | 4.6949 |
| (0.083, −0.125, 0) | 2.3347 | 2.5663 | 3.0035 | 4.5438 | 4.7056 | 4.7933 |
| (0, 0.375, −0.125) | 2.5590 | 2.8710 | 2.9726 | 4.3790 | 4.5516 | 4.7028 |
| (0.083, 0.125, −0.25) | 2.3280 | 2.6129 | 3.0001 | 4.4980 | 4.7098 | 4.8243 |
| (0.167, 0.5, −0.375) | 2.5693 | 2.8904 | 2.9958 | 4.6291 | 4.6959 | 4.7749 |
| (0.083, 0, 0) | 2.3045 | 2.4884 | 2.9933 | 4.5760 | 4.7131 | 4.7852 |
| (0.167, −0.375, 0.5) | 2.5265 | 2.8390 | 2.9879 | 4.6143 | 4.7153 | 4.7450 |
| (0.167, −0.125, 0) | 2.3778 | 2.6242 | 2.9871 | 4.7145 | 4.7835 | 4.8521 |
| (0, 0.125, 0) | 2.3551 | 2.5314 | 2.9867 | 4.4760 | 4.6402 | 4.7036 |
| (0.167, 0.125, −0.25) | 2.3843 | 2.6561 | 2.9858 | 4.6684 | 4.7822 | 4.8962 |
| (0, 0.125, −0.25) | 2.3566 | 2.5904 | 2.9816 | 4.4346 | 4.6416 | 4.7447 |
| (0.167, 0.375, −0.25) | 2.5488 | 2.8707 | 2.9806 | 4.6627 | 4.7056 | 4.7743 |
| (0.083, 0.5, −0.25) | 2.6007 | 2.8788 | 2.9794 | 4.5059 | 4.6029 | 4.6917 |
| (0.167, −0.125, 0.125) | 2.3761 | 2.6526 | 2.9775 | 4.6770 | 4.8168 | 4.8768 |
| (0.083, 0, −0.125) | 2.2961 | 2.5010 | 2.9773 | 4.5755 | 4.7176 | 4.7929 |
| (0.167, 0.125, −0.125) | 2.3852 | 2.6306 | 2.9764 | 4.7191 | 4.7623 | 4.8827 |
| (0.083, 0.25, 0.5) | 2.4260 | 2.7240 | 2.9758 | 4.4685 | 4.6359 | 4.8094 |
| (0.167, 0.25, 0.5) | 2.4558 | 2.7737 | 2.9747 | 4.5827 | 4.7548 | 4.8389 |
| (0.083, −0.375, −0.375) | 2.5315 | 2.7922 | 2.9738 | 4.5269 | 4.6049 | 4.7129 |
| (0.167, −0.25, 0) | 2.4665 | 2.7536 | 2.9723 | 4.6901 | 4.7403 | 4.8460 |
| (0.25, 0.5, 0.375) | 2.4794 | 2.8319 | 2.9709 | 4.6928 | 4.7469 | 4.8044 |
| (0.167, 0, −0.125) | 2.3570 | 2.5540 | 2.9675 | 4.7396 | 4.7949 | 4.8790 |
| (0.25, −0.375, 0.25) | 2.4646 | 2.8170 | 2.9663 | 4.7233 | 4.7631 | 4.8406 |
| (0.083, −0.25, 0) | 2.4568 | 2.7288 | 2.9656 | 4.5145 | 4.6944 | 4.7694 |
| (0.25, 0.375, 0.5) | 2.4676 | 2.8221 | 2.9655 | 4.6993 | 4.7419 | 4.8728 |
| (0.083, 0.5, 0.125) | 2.6113 | 2.8442 | 2.9644 | 4.5245 | 4.6250 | 4.7095 |
| (0.167, 0, 0) | 2.3541 | 2.5564 | 2.9583 | 4.7478 | 4.8119 | 4.8666 |
| (0, 0, 0.125) | 2.3500 | 2.4801 | 2.9574 | 4.5080 | 4.6481 | 4.7117 |
| (0, 0.5, 0.125) | 2.6134 | 2.8016 | 2.9564 | 4.4611 | 4.5450 | 4.6529 |
| (0.167, −0.25, 0.375) | 2.4530 | 2.7636 | 2.9548 | 4.6283 | 4.7587 | 4.8373 |
| (0.083, −0.125, 0.25) | 2.3279 | 2.6222 | 2.9520 | 4.5218 | 4.7177 | 4.8271 |
| (0.083, 0.375, 0.25) | 2.5435 | 2.7642 | 2.9515 | 4.5488 | 4.6214 | 4.7081 |
| (0.25, 0.5, 0.25) | 2.4810 | 2.8270 | 2.9515 | 4.7230 | 4.7578 | 4.8473 |
| (0.25, 0.5, 0.5) | 2.4846 | 2.8301 | 2.9514 | 4.7295 | 4.7521 | 4.8379 |
| (0.083, 0.125, 0) | 2.3442 | 2.5653 | 2.9509 | 4.5838 | 4.7154 | 4.7858 |
| (0.25, −0.25, 0.125) | 2.4308 | 2.7599 | 2.9504 | 4.7534 | 4.7873 | 4.9352 |
| (0.25, 0.25, −0.375) | 2.4370 | 2.7738 | 2.9490 | 4.7270 | 4.7567 | 4.9367 |
| (0.167, 0.5, 0.125) | 2.5829 | 2.8637 | 2.9489 | 4.6816 | 4.7230 | 4.8069 |
| (0.25, 0.375, −0.375) | 2.4751 | 2.8201 | 2.9478 | 4.7318 | 4.7727 | 4.8654 |
| (0.25, −0.375, 0.125) | 2.4697 | 2.8107 | 2.9476 | 4.7544 | 4.7811 | 4.8977 |
| (0, 0.25, 0.5) | 2.3961 | 2.6783 | 2.9458 | 4.4396 | 4.5802 | 4.7572 |
| (0.167, 0.25, −0.125) | 2.4765 | 2.7627 | 2.9441 | 4.6831 | 4.7509 | 4.8336 |
| (0.167, 0.375, 0.25) | 2.5385 | 2.8060 | 2.9439 | 4.6590 | 4.7206 | 4.8198 |
| (0, 0.5, 0) | 2.6783 | 2.6968 | 2.9437 | 4.4902 | 4.5936 | 4.6328 |
| (0.083, 0.5, −0.125) | 2.6424 | 2.7811 | 2.9428 | 4.5805 | 4.6589 | 4.6964 |
| (0.25, −0.375, 0.375) | 2.4694 | 2.8135 | 2.9420 | 4.7166 | 4.7782 | 4.8051 |
| (0.083, 0.5, 0) | 2.6716 | 2.7370 | 2.9409 | 4.5811 | 4.6772 | 4.6844 |
| (0, 0.25, 0) | 2.4445 | 2.7081 | 2.9241 | 4.4460 | 4.6371 | 4.7057 |
| (0, 0.375, 0.25) | 2.5294 | 2.7204 | 2.9312 | 4.4892 | 4.5555 | 4.6655 |

BoltzTraP2 returned 3.1345 eV for the valence band's top and 4.2473 eV for the conduction band's bottom. Their difference is a gap of 1.113 eV, against 1.077 eV in the run that relaxed the cell, which had rVV10 and other settings. A semilocal gap is too narrow, and a hybrid functional widens it by mixing in exact exchange. In separate runs in our DFT code, the dielectric-dependent hybrid of r²SCAN made this state's gap 0.502 eV wider than r²SCAN did, so for transport the two sides were moved that much further apart. That matters only for carriers that heat excites across it, and leaves the masses as they are.

A series can swing between its points, so 32 further k-points beside the edges were calculated and kept out of the fit:

| k | V1 calculated | V1 fitted | C1 calculated | C1 fitted |
| --- | --- | --- | --- | --- |
| (0.012, 0.243, 0.011) | 2.9091 | 2.9058 | 4.4597 | 4.4611 |
| (0.009, 0.289, −0.028) | 2.9236 | 2.9238 | 4.4293 | 4.4288 |
| (−0.032, 0.274, 0.071) | 2.8314 | 2.8345 | 4.4900 | 4.4899 |
| (−0.059, 0.352, −0.057) | 2.9456 | 2.9366 | 4.4461 | 4.4449 |
| (0.012, 0.243, −0.489) | 2.9488 | 2.9490 | 4.4348 | 4.4345 |
| (0.009, 0.289, 0.472) | 2.9812 | 2.9810 | 4.4120 | 4.4129 |
| (−0.032, 0.274, −0.429) | 3.0218 | 3.0218 | 4.3796 | 4.3796 |
| (−0.059, 0.352, 0.443) | 3.0092 | 3.0096 | 4.4358 | 4.4386 |
| (0.012, 0.243, −0.239) | 3.0829 | 3.0828 | 4.3385 | 4.3386 |
| (0.009, 0.289, −0.278) | 3.1026 | 3.1024 | 4.3061 | 4.3062 |
| (−0.032, 0.274, −0.179) | 3.0802 | 3.0803 | 4.3472 | 4.3472 |
| (−0.059, 0.352, −0.307) | 3.1146 | 3.1146 | 4.3203 | 4.3202 |
| (0.012, 0.493, 0.261) | 3.0238 | 3.0236 | 4.3674 | 4.3673 |
| (0.009, −0.461, 0.222) | 3.0157 | 3.0182 | 4.3584 | 4.3591 |
| (−0.032, −0.476, 0.321) | 3.0670 | 3.0670 | 4.3264 | 4.3265 |
| (−0.059, −0.398, 0.193) | 2.9955 | 2.9961 | 4.4153 | 4.4165 |
| (0.012, 0.493, −0.489) | 3.1340 | 3.1340 | 4.2494 | 4.2494 |
| (0.009, −0.461, 0.472) | 3.1335 | 3.1335 | 4.2502 | 4.2502 |
| (−0.032, −0.476, −0.429) | 3.1183 | 3.1183 | 4.2768 | 4.2768 |
| (−0.059, −0.398, 0.443) | 3.1221 | 3.1220 | 4.3034 | 4.3036 |
| (0.178, 0.243, −0.239) | 3.0032 | 3.0038 | 4.6782 | 4.6665 |
| (0.175, 0.289, −0.278) | 3.0174 | 3.0162 | 4.6478 | 4.6438 |
| (0.135, 0.274, −0.179) | 3.0026 | 3.0008 | 4.5960 | 4.5982 |
| (0.108, 0.352, −0.307) | 3.0754 | 3.0762 | 4.4445 | 4.4464 |
| (0.178, 0.493, 0.261) | 3.0173 | 3.0175 | 4.6039 | 4.6036 |
| (0.175, −0.461, 0.222) | 3.0217 | 3.0204 | 4.6066 | 4.6081 |
| (0.135, −0.476, 0.321) | 3.0785 | 3.0785 | 4.4726 | 4.4716 |
| (0.108, −0.398, 0.193) | 3.0548 | 3.0554 | 4.4569 | 4.4591 |
| (0.178, 0.493, −0.489) | 3.0428 | 3.0424 | 4.5752 | 4.5765 |
| (0.175, −0.461, 0.472) | 3.0420 | 3.0419 | 4.5675 | 4.5670 |
| (0.135, −0.476, −0.429) | 3.0441 | 3.0447 | 4.5151 | 4.5154 |
| (0.108, −0.398, 0.443) | 3.0821 | 3.0819 | 4.4206 | 4.4193 |

Over all the bands, weighted by how near each level is to its edge, the root mean square miss is 1.5 meV. The series doesn't overshoot the calculated edges.

#### Valleys and band edges

A valley is a minimum of a band's distance from the gap. Minima with a barrier of under 15 meV between them count as one valley, which is placed at a point of symmetry if it holds one, and its depth is that of its lowest point. These lie within 0.3 eV of their edge. Copies are those that symmetry makes, less any that are joined in that way, and more copies or bands hold more carriers at the same energy.

| Carriers | k | Depth (eV) | Copies | Bands |
| --- | --- | --- | --- | --- |
| holes | (0, 0.5, 0.5) | 0.000 | 1 | 1 |
| holes | (0, 0.5, 0.5) | 0.214 | 1 | 1 |
| electrons | (0, 0.5, 0.5) | 0.000 | 1 | 1 |
| electrons | (0, 0.5, 0.5) | 0.114 | 1 | 1 |

The highest valence band is 0.63 eV wide among the calculated points, and the lowest conduction band 0.75 eV.

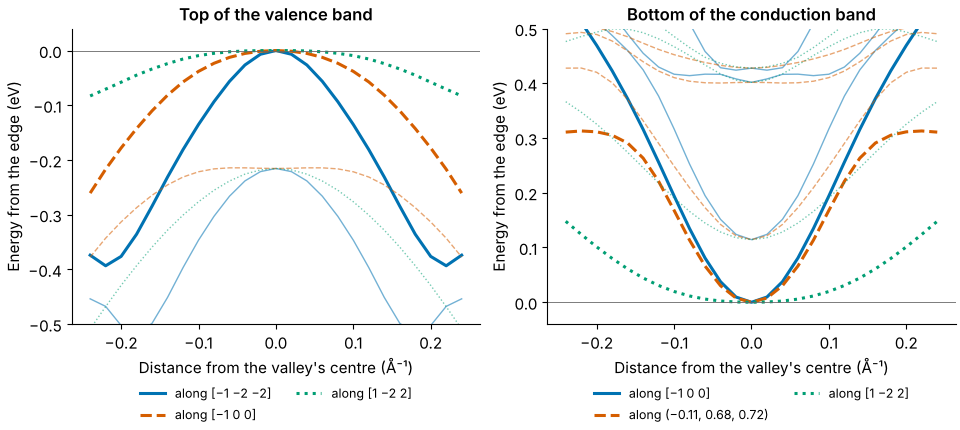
The interpolated bands of ordering F2-5 of CsAlSnAs2 (F2) near each edge, in r²SCAN, along the three principal axes of that side's conductivity. Thick lines are the band at the edge, and thin ones any of the next three that come into view. The two panels have their own scales.

The band at the holes' edge, in eV from that edge, through k = (0, 0.5, 0.5):

| Distance (Å⁻¹) | Along [−1 −2 −2] | Along [−1 0 0] | Along [1 −2 2] |
| --- | --- | --- | --- |
| −0.24 | −0.3740 | −0.2606 | −0.0830 |
| −0.22 | −0.3934 | −0.2170 | −0.0706 |
| −0.20 | −0.3763 | −0.1781 | −0.0579 |
| −0.18 | −0.3357 | −0.1426 | −0.0450 |
| −0.16 | −0.2844 | −0.1102 | −0.0337 |
| −0.14 | −0.2312 | −0.0816 | −0.0239 |
| −0.12 | −0.1811 | −0.0574 | −0.0155 |
| −0.10 | −0.1352 | −0.0381 | −0.0093 |
| −0.08 | −0.0935 | −0.0233 | −0.0051 |
| −0.06 | −0.0564 | −0.0125 | −0.0023 |
| −0.04 | −0.0264 | −0.0053 | −0.0007 |
| −0.02 | −0.0068 | −0.0013 | −0.0001 |
| 0.00 | 0.0000 | 0.0000 | 0.0000 |
| 0.02 | −0.0068 | −0.0013 | −0.0001 |
| 0.04 | −0.0264 | −0.0053 | −0.0007 |
| 0.06 | −0.0564 | −0.0125 | −0.0023 |
| 0.08 | −0.0935 | −0.0233 | −0.0051 |
| 0.10 | −0.1352 | −0.0381 | −0.0093 |
| 0.12 | −0.1811 | −0.0574 | −0.0155 |
| 0.14 | −0.2312 | −0.0816 | −0.0239 |
| 0.16 | −0.2844 | −0.1102 | −0.0337 |
| 0.18 | −0.3357 | −0.1426 | −0.0450 |
| 0.20 | −0.3763 | −0.1781 | −0.0579 |
| 0.22 | −0.3934 | −0.2170 | −0.0706 |
| 0.24 | −0.3740 | −0.2606 | −0.0830 |

Its rise is its mean move away from the gap at ±0.04 Å⁻¹, and a parabola has m/mₑ = 3.81 eV Å² × k² over that rise. These masses are the fitted series' at this one point, and the next section's average over all the warm carriers. A rise that is smaller than the fit's miss of 1.5 meV gives only a rough one.

| Along | Rise (meV) | Mass (mₑ) |
| --- | --- | --- |
| [−1 −2 −2] | 26.40 | 0.23 |
| [−1 0 0] | 5.30 | 1.2 |
| [1 −2 2] | 0.70 | 8.7 |

The band at the electrons' edge, in eV from that edge, through k = (0, 0.5, 0.5):

| Distance (Å⁻¹) | Along [−1 0 0] | Along (−0.11, 0.68, 0.72) | Along [1 −2 2] |
| --- | --- | --- | --- |
| −0.24 | 0.5517 | 0.3109 | 0.1479 |
| −0.22 | 0.5120 | 0.3130 | 0.1240 |
| −0.20 | 0.4694 | 0.3114 | 0.1011 |
| −0.18 | 0.4230 | 0.3052 | 0.0800 |
| −0.16 | 0.3719 | 0.2909 | 0.0609 |
| −0.14 | 0.3159 | 0.2634 | 0.0443 |
| −0.12 | 0.2559 | 0.2209 | 0.0306 |
| −0.10 | 0.1943 | 0.1679 | 0.0196 |
| −0.08 | 0.1346 | 0.1134 | 0.0114 |
| −0.06 | 0.0808 | 0.0661 | 0.0057 |
| −0.04 | 0.0375 | 0.0302 | 0.0022 |
| −0.02 | 0.0095 | 0.0076 | 0.0004 |
| 0.00 | −0.0001 | −0.0001 | −0.0001 |
| 0.02 | 0.0095 | 0.0076 | 0.0004 |
| 0.04 | 0.0375 | 0.0302 | 0.0022 |
| 0.06 | 0.0808 | 0.0661 | 0.0057 |
| 0.08 | 0.1346 | 0.1134 | 0.0114 |
| 0.10 | 0.1943 | 0.1679 | 0.0196 |
| 0.12 | 0.2559 | 0.2209 | 0.0306 |
| 0.14 | 0.3159 | 0.2634 | 0.0443 |
| 0.16 | 0.3719 | 0.2909 | 0.0609 |
| 0.18 | 0.4230 | 0.3052 | 0.0800 |
| 0.20 | 0.4694 | 0.3114 | 0.1011 |
| 0.22 | 0.5120 | 0.3130 | 0.1240 |
| 0.24 | 0.5517 | 0.3109 | 0.1479 |

Its rises and masses are found in the same way.

| Along | Rise (meV) | Mass (mₑ) |
| --- | --- | --- |
| [−1 0 0] | 37.60 | 0.16 |
| (−0.11, 0.68, 0.72) | 30.30 | 0.20 |
| [1 −2 2] | 2.30 | 2.7 |

#### Effective masses

The mass that counts for conduction averages over every valley and band that the carriers occupy. With one time τ between collisions, σ = ne²τ/m, so the calculated σ/τ and n give the tensor 1/m without any knowledge of τ.

For holes at 300 K, BoltzTraP2 returned these densities and conductivities, with σ/τ in 10¹⁶ S/(m s):

| Fermi level into the band (eV) | Holes per cm³ | xx | xy | xz | yy | yz | zz |
| --- | --- | --- | --- | --- | --- | --- | --- |
| −0.190 | 1.36×10¹⁶ | 0.0388 | 0.0003 | 0.0007 | 0.0811 | 0.0759 | 0.1012 |
| −0.170 | 2.95×10¹⁶ | 0.0841 | 0.0006 | 0.0016 | 0.1756 | 0.1644 | 0.2192 |
| −0.150 | 6.38×10¹⁶ | 0.1821 | 0.0014 | 0.0035 | 0.3805 | 0.3562 | 0.4749 |
| −0.130 | 1.38×10¹⁷ | 0.3943 | 0.0029 | 0.0076 | 0.8235 | 0.7710 | 1.0278 |
| −0.110 | 2.99×10¹⁷ | 0.8522 | 0.0063 | 0.0164 | 1.7797 | 1.6661 | 2.2212 |
| −0.090 | 6.44×10¹⁷ | 1.8362 | 0.0136 | 0.0354 | 3.8326 | 3.5874 | 4.7832 |
| −0.070 | 1.38×10¹⁸ | 3.9292 | 0.0289 | 0.0757 | 8.1930 | 7.6670 | 10.2246 |
| −0.050 | 2.90×10¹⁸ | 8.2914 | 0.0601 | 0.1596 | 17.2521 | 16.1374 | 21.5290 |
| −0.030 | 5.96×10¹⁸ | 17.0338 | 0.1204 | 0.3273 | 35.2893 | 32.9831 | 44.0385 |
| −0.010 | 1.17×10¹⁹ | 33.4098 | 0.2251 | 0.6401 | 68.6440 | 64.0894 | 85.7023 |
| +0.010 | 2.14×10¹⁹ | 61.2177 | 0.3804 | 1.1687 | 123.9710 | 115.6590 | 155.0680 |
| +0.030 | 3.61×10¹⁹ | 103.3510 | 0.5658 | 1.9591 | 204.6610 | 191.1090 | 257.2150 |
| +0.050 | 5.62×10¹⁹ | 160.8620 | 0.7284 | 2.9843 | 308.9560 | 289.6570 | 391.7040 |
| +0.070 | 8.21×10¹⁹ | 233.4980 | 0.7898 | 4.0906 | 431.9200 | 408.0830 | 554.5750 |

Between those rows, the 1.0×10¹⁷ holes per cm³ of a net doping of 10¹⁷ have this σ/τ, in the same unit:

```
    0.2853     0.0021     0.0055
    0.0021     0.5959     0.5579
    0.0055     0.5579     0.7438
```

Dividing by ne²/mₑ = 0.2818, also in that unit, gives 1/m in 1/mₑ:

```
    1.012     0.008     0.020
    0.008     2.115     1.980
    0.020     1.980     2.639
```

Its principal masses are 0.23 along [1 2 2], 0.99 along [1 0 0] and 2.6 along [−1 2 −2]. The conductivity mass of grains side by side is their harmonic mean, 0.520 mₑ. The Fermi level lies 0.138 eV from the edge, inside the gap, where one parabolic band of free electrons would hold 1.19×10¹⁷ per cm³. The density-of-states mass is therefore (1.00×10¹⁷/1.19×10¹⁷)^(2/3) = 0.892 mₑ.

With four different tenths of the k-points left out of the fit, though never the two at the edges, the conductivity mass is 0.5188, 0.5204, 0.5199 and 0.5202. Its largest change, 0.0015 mₑ, is taken as the error from the sampling.

For electrons at 300 K, BoltzTraP2 returned these densities and conductivities, with σ/τ in 10¹⁶ S/(m s):

| Fermi level into the band (eV) | Electrons per cm³ | xx | xy | xz | yy | yz | zz |
| --- | --- | --- | --- | --- | --- | --- | --- |
| −0.165 | 1.10×10¹⁶ | 0.1803 | 0.0031 | 0.0034 | 0.0763 | 0.0603 | 0.0826 |
| −0.145 | 2.38×10¹⁶ | 0.3905 | 0.0066 | 0.0074 | 0.1653 | 0.1306 | 0.1788 |
| −0.125 | 5.15×10¹⁶ | 0.8450 | 0.0144 | 0.0159 | 0.3578 | 0.2826 | 0.3870 |
| −0.105 | 1.11×10¹⁷ | 1.8254 | 0.0310 | 0.0344 | 0.7729 | 0.6104 | 0.8360 |
| −0.085 | 2.39×10¹⁷ | 3.9273 | 0.0668 | 0.0741 | 1.6629 | 1.3128 | 1.7984 |
| −0.065 | 5.11×10¹⁷ | 8.3795 | 0.1427 | 0.1583 | 3.5484 | 2.7992 | 3.8362 |
| −0.045 | 1.07×10¹⁸ | 17.5801 | 0.3002 | 0.3332 | 7.4457 | 5.8644 | 8.0444 |
| −0.025 | 2.19×10¹⁸ | 35.7319 | 0.6136 | 0.6820 | 15.1373 | 11.8865 | 16.3345 |
| −0.005 | 4.24×10¹⁸ | 68.8829 | 1.1955 | 1.3319 | 29.1891 | 22.7999 | 31.4322 |
| +0.015 | 7.66×10¹⁸ | 123.2960 | 2.1793 | 2.4363 | 52.2459 | 40.4800 | 56.0890 |
| +0.035 | 1.27×10¹⁹ | 202.7510 | 3.6839 | 4.1339 | 85.8315 | 65.7794 | 91.7910 |
| +0.055 | 1.97×10¹⁹ | 307.7280 | 5.7935 | 6.5229 | 129.9090 | 98.2291 | 138.3250 |
| +0.075 | 2.85×10¹⁹ | 437.3960 | 8.5549 | 9.6691 | 183.6390 | 136.6390 | 194.6000 |
| +0.095 | 3.93×10¹⁹ | 591.9740 | 11.9755 | 13.6328 | 246.3460 | 179.7670 | 259.6450 |
| +0.115 | 5.24×10¹⁹ | 773.6590 | 15.9982 | 18.4629 | 317.8310 | 226.5400 | 332.8970 |
| +0.135 | 6.80×10¹⁹ | 985.9420 | 20.4991 | 24.1635 | 397.8300 | 275.8830 | 413.6660 |

Between those rows, the 1.0×10¹⁷ electrons per cm³ of a net doping of 10¹⁷ have this σ/τ, in the same unit:

```
    1.6417     0.0279     0.0309
    0.0279     0.6951     0.5490
    0.0309     0.5490     0.7519
```

Dividing by ne²/mₑ = 0.2818, also in that unit, gives 1/m in 1/mₑ:

```
    5.826     0.099     0.110
    0.099     2.467     1.948
    0.110     1.948     2.668
```

Its principal masses are 0.17 along [1 0 0], 0.22 along (−0.11, 0.68, 0.72) and 1.6 along [−1 2 −2]. The conductivity mass of grains side by side is their harmonic mean, 0.274 mₑ. The Fermi level lies 0.108 eV from the edge, inside the gap, where one parabolic band of free electrons would hold 3.89×10¹⁷ per cm³. The density-of-states mass is therefore (1.00×10¹⁷/3.89×10¹⁷)^(2/3) = 0.404 mₑ.

With four different tenths of the k-points left out of the fit, though never the two at the edges, the conductivity mass is 0.2738, 0.2737, 0.2737 and 0.2743. Its largest change, 6.2×10⁻⁴ mₑ, is taken as the error from the sampling. BoltzTraP2's four fits and sums, for both carriers, took 53 s on 4 CPUs (AMD EPYC).

Hotter carriers reach further from the edge, where a band is no longer a parabola and other valleys begin:

| Carriers | T (K) | Lightest | Middle | Heaviest | Conductivity mass | Density-of-states mass |
| --- | --- | --- | --- | --- | --- | --- |
| holes | 300 | 0.229 | 0.988 | 2.63 | 0.520 | 0.892 |
| holes | 600 | 0.279 | 1.01 | 3.01 | 0.612 | 0.918 |
| holes | 900 | 0.362 | 1.06 | 3.34 | 0.749 | 0.984 |
| electrons | 300 | 0.171 | 0.222 | 1.62 | 0.274 | 0.404 |
| electrons | 600 | 0.190 | 0.273 | 1.59 | 0.314 | 0.435 |
| electrons | 900 | 0.230 | 0.377 | 1.81 | 0.397 | 0.509 |

#### The undoped crystal

A band holds carriers as N = 2(m kT/2πħ²)^(3/2) levels at its edge would, with m the density-of-states mass above. Heat then excites nᵢ = √(N_c N_v) exp(−E_g/2kT) of each kind. The gap is 1.113 + 0.502 = 1.615 eV, with the correction from the dielectric-dependent hybrid of r²SCAN, and is kept at its value for atoms at rest. Hybrids differ in how much exact exchange they mix in, and so in the gap. In the calculation of this polymorph's optics, HSE06 widens it by 1.362 − 1.084 = 0.278 eV. That would multiply nᵢ at 300 K by exp((0.502 − 0.278) eV/2kT), which is about 76, and shows how uncertain nᵢ is.

| T (K) | N_c (per cm³) | N_v (per cm³) | E_g/2kT | nᵢ (per cm³) | Fermi level above the valence top (eV) |
| --- | --- | --- | --- | --- | --- |
| 300 | 6.45×10¹⁸ | 2.12×10¹⁹ | 31.23 | 3.19×10⁵ | 0.823 |
| 600 | 2.04×10¹⁹ | 6.25×10¹⁹ | 15.62 | 5.89×10¹² | 0.836 |
| 900 | 4.73×10¹⁹ | 1.27×10²⁰ | 10.41 | 2.34×10¹⁵ | 0.846 |

#### The Hall effect

With one kind of carrier alone, a Hall measurement gives n/r in place of the carriers' density n. With one time between collisions, the factor r is 1 for a single parabolic band, and departs from it where bands are warped or where light and heavy carriers conduct together. The sums were taken on a mesh of 63×45×35. For each carrier, S is the sum of v²(−∂f/∂E) along an axis, in 1/mₑ, and A is that of the slopes times the band's curvature in the plane of two axes, in 1/mₑ². For a field along axis 3, r₃ = A₁₂/(S₁S₂), and likewise for the others. None is given where the carriers would have to move along an axis with a mass over 3, since they would hop. A time that changes with energy would raise r. The fit and these sums took 10 s on 16 CPUs (Intel Xeon).

For holes, axes 1, 2 and 3 lie along [−1 −2 −2], [−1 0 0] and [1 −2 2].

| T (K) | Per cm³ | S₁ | S₂ | S₃ | A₂₃ | A₁₃ | A₁₂ | r₁ | r₂ | r₃ |
| --- | --- | --- | --- | --- | --- | --- | --- | --- | --- | --- |
| 300 | 10¹⁷ | 4.374 | 1.012 | 0.3799 | 0.3786 | 1.561 | 4.361 | 0.98 | 0.94 | 0.98 |
| 300 | 10¹⁹ | 4.319 | 1.015 | 0.3804 | 0.3794 | 1.526 | 4.310 | 0.98 | 0.93 | 0.98 |
| 300 | 10²⁰ | 3.824 | 1.004 | 0.3369 | 0.3302 | 0.9458 | 3.711 | 0.98 | 0.74 | 0.97 |
| 600 | 10¹⁷ | 3.578 | 0.9884 | 0.3320 | 0.3070 | 0.7945 | 3.402 | 0.94 | 0.67 | 0.96 |
| 600 | 10¹⁹ | 3.535 | 0.9871 | 0.3294 | 0.3031 | 0.7534 | 3.350 | 0.93 | 0.65 | 0.96 |
| 600 | 10²⁰ | 3.176 | 0.9726 | 0.3069 | 0.2674 | 0.4093 | 2.907 | 0.90 | 0.42 | 0.94 |
| 900 | 10¹⁷ | 2.762 | 0.9427 | 0.3006 | 0.2341 | 0.3434 | 2.450 | 0.83 | 0.41 | 0.94 |
| 900 | 10¹⁹ | 2.733 | 0.9412 | 0.2993 | 0.2315 | 0.3240 | 2.415 | 0.82 | 0.40 | 0.94 |
| 900 | 10²⁰ | 2.486 | 0.9281 | 0.2894 | 0.2092 | 0.1746 | 2.123 | 0.78 | 0.24 | 0.92 |

For electrons, axes 1, 2 and 3 lie along [−1 0 0], (−0.11, 0.68, 0.72) and [1 −2 2].

| T (K) | Per cm³ | S₁ | S₂ | S₃ | A₂₃ | A₁₃ | A₁₂ | r₁ | r₂ | r₃ |
| --- | --- | --- | --- | --- | --- | --- | --- | --- | --- | --- |
| 300 | 10¹⁷ | 5.844 | 4.503 | 0.6169 | 2.715 | 3.601 | 26.32 | 0.98 | 1.00 | 1.00 |
| 300 | 10¹⁹ | 5.699 | 4.333 | 0.6360 | 2.680 | 3.626 | 24.65 | 0.97 | 1.00 | 1.00 |
| 300 | 10²⁰ | 5.002 | 3.207 | 0.6803 | 2.086 | 3.447 | 15.31 | 0.96 | 1.01 | 0.95 |
| 600 | 10¹⁷ | 5.254 | 3.667 | 0.6296 | 2.265 | 3.338 | 19.47 | 0.98 | 1.01 | 1.01 |
| 600 | 10¹⁹ | 5.167 | 3.542 | 0.6307 | 2.194 | 3.294 | 18.46 | 0.98 | 1.01 | 1.01 |
| 600 | 10²⁰ | 4.594 | 2.672 | 0.5996 | 1.612 | 2.810 | 12.10 | 1.01 | 1.02 | 0.99 |
| 900 | 10¹⁷ | 4.354 | 2.651 | 0.5531 | 1.580 | 2.563 | 12.69 | 1.08 | 1.06 | 1.10 |
| 900 | 10¹⁹ | 4.289 | 2.574 | 0.5485 | 1.529 | 2.510 | 12.15 | 1.08 | 1.07 | 1.10 |
| 900 | 10²⁰ | 3.813 | 2.031 | 0.5039 | 1.153 | 2.076 | 8.576 | 1.13 | 1.08 | 1.11 |

### The polymorph's means

Each ordering counts by the share that it stands for at 300 K, among those that have the value.

| Ordering | Share | Holes' mass | Electrons' mass |
| --- | --- | --- | --- |
| F2-1 | 0.437 | 0.460 | 0.279 |
| F2-5 | 0.521 | 0.520 | 0.274 |
| Mean | 0.957 | 0.493 | 0.276 |

#### Limits

A mass's error bar is its largest change when a tenth of the k-points is left out of the fit. That covers the sampling alone, and not the functional or the model. Along (0.76, 0.00, −0.65) the holes' mass is over 3, so their motion that way would be by hopping, and band transport's values along it aren't to be believed. Spin–orbit coupling is left out of F2-1 and F2-5, though heavy elements make up much of a band edge in the run that relaxed the cell, so that side's mass is uncertain. No Boltzmann mobility of F2-1 is given. It would need the static permittivity and the elastic constants of this cell from DFT. Whether the crystal can be doped is a question for its defects.

## Thermoelectric transport

The bands are VASP's, in r²SCAN, with a Hubbard U where the polymorph has one.

### Thermoelectric transport in CsAlSnAs2 (F2)

The values are means over the orderings F2-1 (44%) and F2-5 (52%), by the shares that they stand for at 300 K. The other 4% of the polymorph is left out, and may differ. Each is treated as a perfect crystal, so the scattering by disorder among them is left out. The bands, and any rates of scattering, are those of the calculation of the carriers.

### Ordering F2-1

#### From the bands alone

The Seebeck coefficient S is the mean entropy that a carrier takes with it, over its charge. It depends on how the time between collisions changes with energy, and not on its size, so with few carriers, all of one kind, the bands nearly settle it. Rigid bands are filled to each doping. Two simple models show how much it hangs on the scattering: one time for all carriers, and a rate in proportion to the density of states, as sound waves give. σ/τ is the conductivity for each second of that one time. A mean S is tr(σS)/tr σ, in which each direction counts by its conductivity, so off-diagonal terms can put it outside the three entries shown. The second model's rate can turn the sign of S, which is that model's doing and no prediction. Where heat excites about as many carriers as the doping gives, electrons and holes cancel in S, which then hangs on the gap and on the ratio of their times.

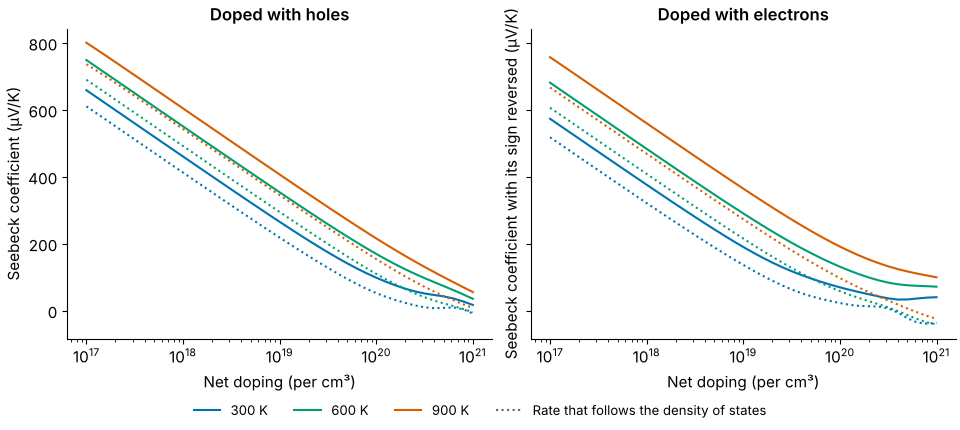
The Seebeck coefficient of ordering F2-1 of CsAlSnAs2 (F2) from its bands alone, for grains side by side. Solid lines give every carrier the same time between collisions, and dotted ones a rate of scattering in proportion to the density of states.

With holes, BoltzTraP2's sums give the following, with S in μV/K:

| T (K) | Net doping per cm³ | Fermi level into the band (eV) | S xx | S yy | S zz | Mean S | Mean S in the second model | σ/τ (S/(m s)) |
| --- | --- | --- | --- | --- | --- | --- | --- | --- |
| 300 | 10¹⁷ | −0.138 | +651 | +673 | +667 | +659 | +611 | 6.13×10¹⁵ |
| 300 | 3×10¹⁷ | −0.109 | +556 | +578 | +573 | +564 | +516 | 1.84×10¹⁶ |
| 300 | 10¹⁸ | −0.078 | +452 | +475 | +469 | +461 | +413 | 6.12×10¹⁶ |
| 300 | 3×10¹⁸ | −0.049 | +358 | +381 | +375 | +367 | +319 | 1.83×10¹⁷ |
| 300 | 10¹⁹ | −0.014 | +256 | +280 | +274 | +265 | +218 | 6.05×10¹⁷ |
| 300 | 3×10¹⁹ | +0.023 | +167 | +193 | +186 | +178 | +132 | 1.77×10¹⁸ |
| 300 | 10²⁰ | +0.082 | +95 | +116 | +100 | +98 | +52 | 5.31×10¹⁸ |
| 300 | 3×10²⁰ | +0.168 | +116 | +72 | +28 | +52 | +11 | 1.23×10¹⁹ |
| 300 | 10²¹ | +0.320 | +24 | +40 | −2 | +17 | −8 | 2.68×10¹⁹ |
| 600 | 10¹⁷ | −0.332 | +778 | +779 | +740 | +749 | +690 | 5.03×10¹⁵ |
| 600 | 3×10¹⁷ | −0.275 | +684 | +684 | +645 | +654 | +596 | 1.51×10¹⁶ |
| 600 | 10¹⁸ | −0.213 | +580 | +580 | +541 | +551 | +492 | 5.03×10¹⁶ |
| 600 | 3×10¹⁸ | −0.156 | +486 | +486 | +447 | +456 | +398 | 1.50×10¹⁷ |
| 600 | 10¹⁹ | −0.091 | +385 | +384 | +344 | +354 | +295 | 4.97×10¹⁷ |
| 600 | 3×10¹⁹ | −0.029 | +297 | +293 | +250 | +262 | +203 | 1.46×10¹⁸ |
| 600 | 10²⁰ | +0.051 | +216 | +201 | +151 | +169 | +110 | 4.49×10¹⁸ |
| 600 | 3×10²⁰ | +0.148 | +159 | +134 | +70 | +100 | +43 | 1.12×10¹⁹ |
| 600 | 10²¹ | +0.308 | +50 | +77 | +3 | +35 | −5 | 2.41×10¹⁹ |
| 900 | 10¹⁷ | −0.554 | +847 | +840 | +779 | +801 | +737 | 4.06×10¹⁵ |
| 900 | 3×10¹⁷ | −0.468 | +754 | +750 | +686 | +708 | +646 | 1.22×10¹⁶ |
| 900 | 10¹⁸ | −0.375 | +650 | +647 | +582 | +604 | +543 | 4.05×10¹⁶ |
| 900 | 3×10¹⁸ | −0.289 | +556 | +553 | +488 | +510 | +448 | 1.21×10¹⁷ |
| 900 | 10¹⁹ | −0.195 | +453 | +450 | +384 | +407 | +345 | 4.02×10¹⁷ |
| 900 | 3×10¹⁹ | −0.106 | +361 | +357 | +290 | +314 | +252 | 1.18×10¹⁸ |
| 900 | 10²⁰ | 0.000 | +264 | +260 | +189 | +216 | +154 | 3.72×10¹⁸ |
| 900 | 3×10²⁰ | +0.116 | +179 | +180 | +102 | +134 | +74 | 9.61×10¹⁸ |
| 900 | 10²¹ | +0.291 | +67 | +107 | +15 | +56 | +8 | 2.15×10¹⁹ |

With four different tenths of the k-points left out of the fit, the mean S at 300 K and 10¹⁹ holes per cm³ is +265.6, +264.6, +265.4 and +265.5.

With electrons, BoltzTraP2's sums give the following, with S in μV/K:

| T (K) | Net doping per cm³ | Fermi level into the band (eV) | S xx | S yy | S zz | Mean S | Mean S in the second model | σ/τ (S/(m s)) |
| --- | --- | --- | --- | --- | --- | --- | --- | --- |
| 300 | 10¹⁷ | −0.109 | −584 | −574 | −582 | −574 | −518 | 1.01×10¹⁶ |
| 300 | 3×10¹⁷ | −0.080 | −490 | −479 | −488 | −479 | −424 | 3.03×10¹⁶ |
| 300 | 10¹⁸ | −0.048 | −387 | −377 | −385 | −376 | −321 | 1.01×10¹⁷ |
| 300 | 3×10¹⁸ | −0.017 | −295 | −285 | −293 | −284 | −230 | 3.01×10¹⁷ |
| 300 | 10¹⁹ | +0.023 | −199 | −191 | −198 | −190 | −137 | 9.87×10¹⁷ |
| 300 | 3×10¹⁹ | +0.075 | −128 | −122 | −127 | −120 | −66 | 2.84×10¹⁸ |
| 300 | 10²⁰ | +0.162 | −69 | −75 | −67 | −70 | −23 | 8.47×10¹⁸ |
| 300 | 3×10²⁰ | +0.283 | −26 | −44 | −32 | −38 | −9 | 2.01×10¹⁹ |
| 300 | 10²¹ | +0.445 | −45 | −35 | −66 | −40 | +37 | 4.33×10¹⁹ |
| 600 | 10¹⁷ | −0.277 | −685 | −687 | −686 | −681 | −607 | 8.98×10¹⁵ |
| 600 | 3×10¹⁷ | −0.221 | −591 | −593 | −592 | −587 | −512 | 2.69×10¹⁶ |
| 600 | 10¹⁸ | −0.158 | −487 | −489 | −488 | −484 | −409 | 8.97×10¹⁶ |
| 600 | 3×10¹⁸ | −0.099 | −394 | −396 | −395 | −390 | −315 | 2.68×10¹⁷ |
| 600 | 10¹⁹ | −0.032 | −293 | −297 | −294 | −291 | −215 | 8.82×10¹⁷ |
| 600 | 3×10¹⁹ | +0.038 | −207 | −214 | −209 | −207 | −131 | 2.56×10¹⁸ |
| 600 | 10²⁰ | +0.137 | −124 | −141 | −129 | −131 | −58 | 7.70×10¹⁸ |
| 600 | 3×10²⁰ | +0.261 | −71 | −93 | −91 | −85 | −12 | 1.86×10¹⁹ |
| 600 | 10²¹ | +0.418 | −78 | −65 | −106 | −72 | +41 | 4.09×10¹⁹ |
| 900 | 10¹⁷ | −0.480 | −754 | −766 | −766 | −757 | −667 | 7.50×10¹⁵ |
| 900 | 3×10¹⁷ | −0.395 | −660 | −672 | −673 | −663 | −573 | 2.25×10¹⁶ |
| 900 | 10¹⁸ | −0.301 | −557 | −569 | −569 | −560 | −469 | 7.48×10¹⁶ |
| 900 | 3×10¹⁸ | −0.215 | −462 | −475 | −475 | −466 | −375 | 2.24×10¹⁷ |
| 900 | 10¹⁹ | −0.119 | −361 | −373 | −374 | −365 | −273 | 7.38×10¹⁷ |
| 900 | 3×10¹⁹ | −0.026 | −271 | −285 | −286 | −276 | −184 | 2.15×10¹⁸ |
| 900 | 10²⁰ | +0.090 | −183 | −200 | −202 | −191 | −97 | 6.56×10¹⁸ |
| 900 | 3×10²⁰ | +0.218 | −126 | −139 | −153 | −134 | −33 | 1.62×10¹⁹ |
| 900 | 10²¹ | +0.382 | −106 | −95 | −128 | −100 | +25 | 3.76×10¹⁹ |

With four different tenths of the k-points left out of the fit, the mean S at 300 K and 10¹⁹ electrons per cm³ is −190.2, −190.1, −190.4 and −190.3.

### Ordering F2-5

#### From the bands alone

The Seebeck coefficient S is the mean entropy that a carrier takes with it, over its charge. It depends on how the time between collisions changes with energy, and not on its size, so with few carriers, all of one kind, the bands nearly settle it. Rigid bands are filled to each doping. Two simple models show how much it hangs on the scattering: one time for all carriers, and a rate in proportion to the density of states, as sound waves give. σ/τ is the conductivity for each second of that one time. A mean S is tr(σS)/tr σ, in which each direction counts by its conductivity, so off-diagonal terms can put it outside the three entries shown. The second model's rate can turn the sign of S, which is that model's doing and no prediction. Where heat excites about as many carriers as the doping gives, electrons and holes cancel in S, which then hangs on the gap and on the ratio of their times.

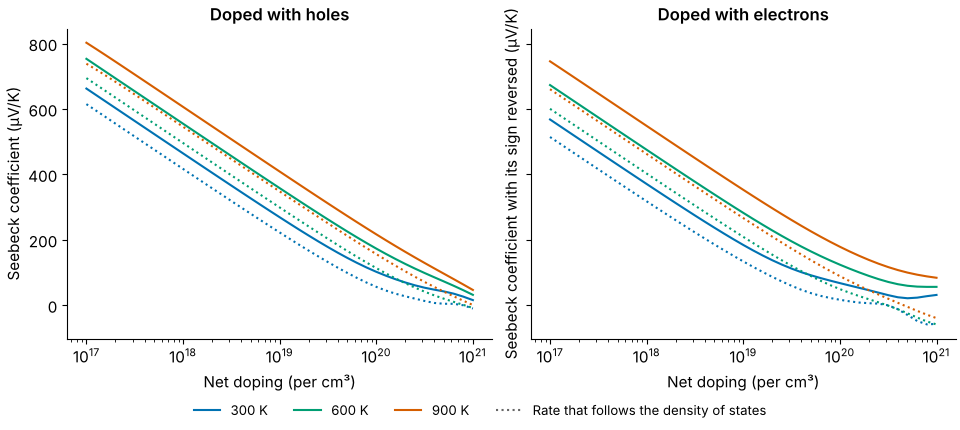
The Seebeck coefficient of ordering F2-5 of CsAlSnAs2 (F2) from its bands alone, for grains side by side. Solid lines give every carrier the same time between collisions, and dotted ones a rate of scattering in proportion to the density of states.

With holes, BoltzTraP2's sums give the following, with S in μV/K:

| T (K) | Net doping per cm³ | Fermi level into the band (eV) | S xx | S yy | S zz | Mean S | Mean S in the second model | σ/τ (S/(m s)) |
| --- | --- | --- | --- | --- | --- | --- | --- | --- |
| 300 | 10¹⁷ | −0.138 | +673 | +659 | +666 | +662 | +615 | 5.42×10¹⁵ |
| 300 | 3×10¹⁷ | −0.110 | +579 | +564 | +571 | +568 | +520 | 1.62×10¹⁶ |
| 300 | 10¹⁸ | −0.078 | +475 | +461 | +468 | +464 | +417 | 5.41×10¹⁶ |
| 300 | 3×10¹⁸ | −0.049 | +381 | +366 | +374 | +370 | +323 | 1.62×10¹⁷ |
| 300 | 10¹⁹ | −0.015 | +280 | +263 | +273 | +269 | +223 | 5.37×10¹⁷ |
| 300 | 3×10¹⁹ | +0.023 | +193 | +173 | +185 | +182 | +136 | 1.58×10¹⁸ |
| 300 | 10²⁰ | +0.082 | +115 | +91 | +103 | +102 | +56 | 4.85×10¹⁸ |
| 300 | 3×10²⁰ | +0.168 | +72 | +93 | +33 | +55 | +15 | 1.19×10¹⁹ |
| 300 | 10²¹ | +0.317 | +47 | +35 | −15 | +16 | −10 | 2.55×10¹⁹ |
| 600 | 10¹⁷ | −0.333 | +780 | +768 | +743 | +753 | +694 | 4.60×10¹⁵ |
| 600 | 3×10¹⁷ | −0.276 | +685 | +673 | +648 | +659 | +600 | 1.38×10¹⁶ |
| 600 | 10¹⁸ | −0.213 | +582 | +569 | +545 | +555 | +496 | 4.60×10¹⁶ |
| 600 | 3×10¹⁸ | −0.156 | +487 | +475 | +450 | +461 | +402 | 1.38×10¹⁷ |
| 600 | 10¹⁹ | −0.092 | +385 | +373 | +347 | +358 | +299 | 4.56×10¹⁷ |
| 600 | 3×10¹⁹ | −0.030 | +294 | +284 | +254 | +267 | +207 | 1.34×10¹⁸ |
| 600 | 10²⁰ | +0.050 | +203 | +200 | +155 | +173 | +114 | 4.19×10¹⁸ |
| 600 | 3×10²⁰ | +0.148 | +136 | +150 | +71 | +102 | +44 | 1.06×10¹⁹ |
| 600 | 10²¹ | +0.306 | +73 | +60 | −12 | +32 | −8 | 2.28×10¹⁹ |
| 900 | 10¹⁷ | −0.554 | +837 | +838 | +781 | +803 | +738 | 3.77×10¹⁵ |
| 900 | 3×10¹⁷ | −0.469 | +748 | +745 | +688 | +710 | +649 | 1.13×10¹⁶ |
| 900 | 10¹⁸ | −0.376 | +645 | +641 | +584 | +607 | +546 | 3.76×10¹⁶ |
| 900 | 3×10¹⁸ | −0.290 | +550 | +547 | +489 | +512 | +451 | 1.13×10¹⁷ |
| 900 | 10¹⁹ | −0.195 | +447 | +444 | +386 | +409 | +348 | 3.73×10¹⁷ |
| 900 | 3×10¹⁹ | −0.107 | +354 | +352 | +292 | +316 | +255 | 1.10×10¹⁸ |
| 900 | 10²⁰ | −0.001 | +256 | +257 | +190 | +217 | +156 | 3.48×10¹⁸ |
| 900 | 3×10²⁰ | +0.114 | +174 | +177 | +100 | +133 | +75 | 9.06×10¹⁸ |
| 900 | 10²¹ | +0.288 | +86 | +77 | +3 | +47 | +1 | 1.99×10¹⁹ |

With four different tenths of the k-points left out of the fit, the mean S at 300 K and 10¹⁹ holes per cm³ is +269.1, +269.2, +269.5 and +269.0.

With electrons, BoltzTraP2's sums give the following, with S in μV/K:

| T (K) | Net doping per cm³ | Fermi level into the band (eV) | S xx | S yy | S zz | Mean S | Mean S in the second model | σ/τ (S/(m s)) |
| --- | --- | --- | --- | --- | --- | --- | --- | --- |
| 300 | 10¹⁷ | −0.108 | −569 | −578 | −572 | −568 | −514 | 1.03×10¹⁶ |
| 300 | 3×10¹⁷ | −0.079 | −475 | −483 | −477 | −474 | −420 | 3.09×10¹⁶ |
| 300 | 10¹⁸ | −0.047 | −372 | −381 | −374 | −371 | −318 | 1.03×10¹⁷ |
| 300 | 3×10¹⁸ | −0.016 | −280 | −288 | −282 | −279 | −227 | 3.06×10¹⁷ |
| 300 | 10¹⁹ | +0.025 | −186 | −193 | −187 | −184 | −134 | 1.00×10¹⁸ |
| 300 | 3×10¹⁹ | +0.078 | −118 | −122 | −117 | −115 | −62 | 2.86×10¹⁸ |
| 300 | 10²⁰ | +0.168 | −75 | −69 | −62 | −68 | −17 | 8.35×10¹⁸ |
| 300 | 3×10²⁰ | +0.286 | −40 | −28 | −18 | −33 | −1 | 1.87×10¹⁹ |
| 300 | 10²¹ | +0.438 | −27 | −55 | −42 | −32 | +57 | 3.12×10¹⁹ |
| 600 | 10¹⁷ | −0.275 | −681 | −682 | −670 | −673 | −601 | 8.97×10¹⁵ |
| 600 | 3×10¹⁷ | −0.218 | −586 | −587 | −576 | −579 | −506 | 2.69×10¹⁶ |
| 600 | 10¹⁸ | −0.155 | −483 | −484 | −472 | −475 | −403 | 8.95×10¹⁶ |
| 600 | 3×10¹⁸ | −0.097 | −390 | −390 | −379 | −382 | −309 | 2.67×10¹⁷ |
| 600 | 10¹⁹ | −0.029 | −291 | −290 | −279 | −282 | −209 | 8.77×10¹⁷ |
| 600 | 3×10¹⁹ | +0.042 | −209 | −205 | −193 | −199 | −124 | 2.52×10¹⁸ |
| 600 | 10²⁰ | +0.141 | −135 | −126 | −112 | −124 | −49 | 7.39×10¹⁸ |
| 600 | 3×10²⁰ | +0.261 | −82 | −79 | −56 | −73 | −1 | 1.66×10¹⁹ |
| 600 | 10²¹ | +0.411 | −56 | −81 | −49 | −56 | +59 | 3.01×10¹⁹ |
| 900 | 10¹⁷ | −0.478 | −758 | −756 | −734 | −746 | −660 | 7.11×10¹⁵ |
| 900 | 3×10¹⁷ | −0.392 | −664 | −663 | −641 | −652 | −566 | 2.13×10¹⁶ |
| 900 | 10¹⁸ | −0.299 | −560 | −559 | −537 | −548 | −462 | 7.09×10¹⁶ |
| 900 | 3×10¹⁸ | −0.213 | −466 | −465 | −443 | −454 | −368 | 2.12×10¹⁷ |
| 900 | 10¹⁹ | −0.116 | −365 | −364 | −341 | −353 | −267 | 6.96×10¹⁷ |
| 900 | 3×10¹⁹ | −0.023 | −277 | −275 | −252 | −265 | −177 | 2.01×10¹⁸ |
| 900 | 10²⁰ | +0.092 | −191 | −189 | −163 | −179 | −89 | 5.96×10¹⁸ |
| 900 | 3×10²⁰ | +0.217 | −129 | −133 | −100 | −119 | −23 | 1.39×10¹⁹ |
| 900 | 10²¹ | +0.375 | −89 | −103 | −64 | −84 | +39 | 2.79×10¹⁹ |

With four different tenths of the k-points left out of the fit, the mean S at 300 K and 10¹⁹ electrons per cm³ is −184.2, −184.2, −184.3 and −184.5.

#### Limits

The error bar on a Seebeck coefficient from the bands alone is its largest change when a tenth of the k-points is left out of the fit. That covers the sampling alone, and not the functional or the model. Along (0.76, 0.00, −0.65) the holes' mass is over 3, so their motion that way would be by hopping, and band transport's values along it aren't to be believed. Spin–orbit coupling is left out of F2-1 and F2-5, though heavy elements make up much of a band edge in the run that relaxed the cell, so that side's mass is uncertain. No power factor of F2-1 is given. It would need the static permittivity and the elastic constants of this cell from DFT. The bands are taken as rigid, and as they are at 0 K. Whether the crystal can be doped so far, or survives these temperatures, isn't decided here.
